# Simulated properties of NaTi3Al3Br4Cl18, polymorph F1 (part 5 of 6)

The nominal charges in NaTi3Al3Br4Cl18 are Na +1, Ti +4, Al +3, Br -1 and Cl -1. A structure search gave the polymorphs and their orderings their names. “The learned potential” is the interatomic potential of that search. PET-MAD and PET-OMat are open learned potentials, and are named wherever they're used. Our DFT code, like VASP, is a plane-wave DFT code. These logs supplement a report on the compound, whose other calculations supply the inputs that aren't derived here.

F1-1070, an ordering of polymorph F1, as relaxed in r²SCAN+rVV10 with no U, in fractional coordinates:
P1; a 9.287, b 12.999, c 14.580, α 95.6, β 94.0, γ 92.3
Na 0.602 0.866 0.016
Na 0.594 0.367 0.006
Ti 0.123 0.464 0.504
Ti 0.627 0.242 0.632
Ti 0.532 0.771 0.298
Ti 0.114 0.973 0.502
Ti 0.636 0.742 0.636
Ti 0.518 0.256 0.283
Al 0.932 0.789 0.100
Al 0.008 0.420 0.882
Al 0.354 0.087 0.892
Al 0.923 0.306 0.103
Al 0.004 0.920 0.883
Al 0.359 0.589 0.901
Br 0.030 0.529 0.371
Br 0.695 0.144 0.502
Br 0.415 0.845 0.175
Br 0.729 0.171 0.760
Br 0.703 0.644 0.505
Br 0.659 0.390 0.363
Br 0.387 0.739 0.635
Br 0.052 0.565 0.632
Cl 0.786 0.445 0.885
Cl 0.416 0.493 0.787
Cl 0.041 0.305 0.505
Cl 0.395 0.249 0.889
Cl 0.099 0.860 0.011
Cl 0.428 0.540 0.031
Cl 0.662 0.891 0.383
Cl 0.784 0.698 0.004
Cl 0.669 0.652 0.244
Cl 0.393 0.235 0.634
Cl 0.357 0.470 0.508
Cl 0.060 0.710 0.189
Cl 0.706 0.401 0.631
Cl 0.362 0.706 0.372
Cl 0.055 0.063 0.627
Cl 0.077 0.331 0.770
Cl 0.825 0.920 0.156
Cl 0.107 0.080 0.895
Cl 0.782 0.945 0.891
Cl 0.020 0.037 0.381
Cl 0.406 0.992 0.776
Cl 0.037 0.813 0.500
Cl 0.400 0.751 0.897
Cl 0.098 0.359 0.011
Cl 0.421 0.311 0.155
Cl 0.431 0.038 0.021
Cl 0.781 0.202 0.015
Cl 0.652 0.128 0.244
Cl 0.348 0.978 0.499
Cl 0.040 0.242 0.209
Cl 0.725 0.675 0.757
Cl 0.717 0.901 0.636
Cl 0.346 0.207 0.364
Cl 0.068 0.829 0.769
Cl 0.813 0.442 0.140
Cl 0.110 0.581 0.898
Na has 6 Br/Cl at 2.74–3.02 Å; Ti has 4 Br/Cl at 2.16–2.35 Å; Al has 4 Cl at 2.07–2.30 Å.
By those neighbours, no two Na share an anion; no two Ti share an anion; the Al polyhedra share corners with one another and form isolated groups. All the bonds between cations and anions together form isolated groups and sheets.

F1-533, an ordering of polymorph F1, as relaxed in r²SCAN+rVV10 with no U, in fractional coordinates:
P1; a 9.303, b 13.025, c 14.519, α 96.1, β 94.7, γ 92.0
Na 0.600 0.868 0.010
Na 0.602 0.366 0.014
Ti 0.110 0.467 0.496
Ti 0.626 0.239 0.630
Ti 0.539 0.770 0.287
Ti 0.109 0.971 0.497
Ti 0.628 0.739 0.630
Ti 0.534 0.268 0.290
Al 0.932 0.800 0.102
Al 0.007 0.420 0.887
Al 0.357 0.089 0.900
Al 0.934 0.297 0.106
Al 0.006 0.922 0.883
Al 0.357 0.587 0.901
Br 0.018 0.299 0.489
Br 0.378 0.234 0.633
Br 0.730 0.169 0.759
Br 0.358 0.697 0.361
Br 0.020 0.801 0.489
Br 0.380 0.737 0.633
Br 0.730 0.671 0.759
Br 0.047 0.562 0.630
Cl 0.785 0.444 0.892
Cl 0.021 0.535 0.374
Cl 0.409 0.490 0.786
Cl 0.685 0.147 0.506
Cl 0.398 0.250 0.897
Cl 0.100 0.863 0.012
Cl 0.435 0.822 0.159
Cl 0.434 0.539 0.031
Cl 0.648 0.900 0.374
Cl 0.786 0.701 0.009
Cl 0.694 0.655 0.250
Cl 0.344 0.469 0.499
Cl 0.061 0.728 0.198
Cl 0.703 0.398 0.631
Cl 0.044 0.059 0.622
Cl 0.071 0.329 0.772
Cl 0.821 0.931 0.151
Cl 0.109 0.082 0.898
Cl 0.784 0.946 0.888
Cl 0.021 0.036 0.374
Cl 0.411 0.991 0.786
Cl 0.688 0.645 0.506
Cl 0.395 0.748 0.896
Cl 0.101 0.361 0.016
Cl 0.431 0.323 0.163
Cl 0.430 0.040 0.031
Cl 0.648 0.397 0.376
Cl 0.788 0.199 0.012
Cl 0.686 0.152 0.251
Cl 0.343 0.972 0.500
Cl 0.062 0.225 0.202
Cl 0.707 0.898 0.629
Cl 0.365 0.203 0.363
Cl 0.071 0.833 0.768
Cl 0.822 0.428 0.155
Cl 0.109 0.580 0.901
Na has 6 Cl at 2.74–2.88 Å; Ti has 4 Br/Cl at 2.16–2.32 Å; Al has 4 Cl at 2.07–2.31 Å.
By those neighbours, no two Na share an anion; no two Ti share an anion; the Al polyhedra share corners with one another and form isolated groups. All the bonds between cations and anions together form isolated groups and sheets.

F1-216, an ordering of polymorph F1, as relaxed in r²SCAN+rVV10 with no U, in fractional coordinates:
P1; a 9.297, b 13.010, c 14.526, α 95.8, β 94.5, γ 92.0
Na 0.598 0.868 0.009
Na 0.601 0.368 0.012
Ti 0.114 0.472 0.503
Ti 0.628 0.235 0.634
Ti 0.533 0.765 0.288
Ti 0.102 0.964 0.507
Ti 0.634 0.738 0.633
Ti 0.536 0.272 0.287
Al 0.930 0.801 0.102
Al 0.006 0.422 0.883
Al 0.357 0.089 0.900
Al 0.932 0.292 0.099
Al 0.007 0.922 0.882
Al 0.357 0.588 0.899
Br 0.021 0.543 0.373
Br 0.025 0.302 0.495
Br 0.380 0.232 0.637
Br 0.708 0.405 0.631
Br 0.009 0.029 0.373
Br 0.386 0.731 0.637
Br 0.351 0.967 0.507
Br 0.358 0.199 0.364
Cl 0.784 0.448 0.890
Cl 0.412 0.492 0.784
Cl 0.689 0.143 0.510
Cl 0.398 0.250 0.896
Cl 0.100 0.865 0.013
Cl 0.430 0.821 0.162
Cl 0.430 0.540 0.029
Cl 0.651 0.891 0.373
Cl 0.788 0.702 0.008
Cl 0.682 0.647 0.247
Cl 0.348 0.472 0.505
Cl 0.057 0.732 0.201
Cl 0.726 0.173 0.756
Cl 0.366 0.700 0.363
Cl 0.041 0.059 0.628
Cl 0.069 0.330 0.770
Cl 0.816 0.932 0.148
Cl 0.109 0.082 0.895
Cl 0.784 0.946 0.887
Cl 0.415 0.992 0.787
Cl 0.694 0.648 0.508
Cl 0.024 0.805 0.506
Cl 0.397 0.750 0.895
Cl 0.100 0.363 0.013
Cl 0.430 0.325 0.160
Cl 0.428 0.040 0.031
Cl 0.646 0.401 0.373
Cl 0.786 0.200 0.002
Cl 0.690 0.156 0.249
Cl 0.062 0.213 0.189
Cl 0.731 0.676 0.756
Cl 0.706 0.899 0.632
Cl 0.051 0.562 0.628
Cl 0.072 0.830 0.769
Cl 0.822 0.422 0.154
Cl 0.109 0.582 0.896
Na has 6 Cl at 2.73–2.91 Å; Ti has 4 Br/Cl at 2.16–2.32 Å; Al has 4 Cl at 2.07–2.30 Å.
By those neighbours, no two Na share an anion; no two Ti share an anion; the Al polyhedra share corners with one another and form isolated groups. All the bonds between cations and anions together form isolated groups and sheets.

F1-804, an ordering of polymorph F1, as relaxed in r²SCAN+rVV10 with no U, in fractional coordinates:
P1; a 9.296, b 13.024, c 14.560, α 95.4, β 94.7, γ 92.1
Na 0.598 0.865 0.009
Na 0.600 0.364 0.014
Ti 0.112 0.470 0.498
Ti 0.631 0.243 0.637
Ti 0.528 0.759 0.284
Ti 0.113 0.970 0.500
Ti 0.629 0.739 0.630
Ti 0.528 0.266 0.288
Al 0.930 0.803 0.104
Al 0.004 0.418 0.885
Al 0.357 0.088 0.900
Al 0.932 0.292 0.102
Al 0.007 0.921 0.884
Al 0.355 0.585 0.898
Br 0.701 0.148 0.507
Br 0.657 0.896 0.369
Br 0.381 0.235 0.633
Br 0.655 0.402 0.376
Br 0.380 0.736 0.631
Br 0.728 0.670 0.761
Br 0.711 0.909 0.632
Br 0.046 0.565 0.630
Cl 0.783 0.444 0.892
Cl 0.023 0.538 0.376
Cl 0.406 0.490 0.783
Cl 0.031 0.310 0.494
Cl 0.398 0.249 0.896
Cl 0.101 0.859 0.012
Cl 0.427 0.812 0.156
Cl 0.432 0.536 0.028
Cl 0.787 0.701 0.015
Cl 0.675 0.640 0.248
Cl 0.346 0.473 0.502
Cl 0.054 0.737 0.208
Cl 0.723 0.178 0.760
Cl 0.705 0.403 0.636
Cl 0.360 0.700 0.362
Cl 0.056 0.060 0.625
Cl 0.066 0.328 0.770
Cl 0.820 0.937 0.145
Cl 0.109 0.081 0.898
Cl 0.785 0.945 0.888
Cl 0.021 0.038 0.379
Cl 0.413 0.992 0.786
Cl 0.692 0.650 0.507
Cl 0.030 0.812 0.496
Cl 0.395 0.746 0.893
Cl 0.101 0.357 0.013
Cl 0.425 0.323 0.162
Cl 0.430 0.038 0.030
Cl 0.785 0.197 0.008
Cl 0.677 0.149 0.248
Cl 0.346 0.972 0.499
Cl 0.059 0.217 0.197
Cl 0.360 0.203 0.364
Cl 0.073 0.832 0.770
Cl 0.824 0.424 0.152
Cl 0.107 0.578 0.898
Na has 6 Cl at 2.74–2.89 Å; Ti has 4 Br/Cl at 2.16–2.33 Å; Al has 4 Cl at 2.08–2.30 Å.
By those neighbours, no two Na share an anion; no two Ti share an anion; the Al polyhedra share corners with one another and form isolated groups. All the bonds between cations and anions together form isolated groups and sheets.

F1-1, one ordering of polymorph F1, as relaxed in r²SCAN+rVV10 with no U, in fractional coordinates:
P1; a 9.283, b 13.055, c 14.500, α 96.0, β 94.7, γ 92.0
Na 0.597 0.865 0.007
Na 0.599 0.364 0.009
Ti 0.117 0.468 0.502
Ti 0.625 0.239 0.635
Ti 0.527 0.763 0.286
Ti 0.117 0.967 0.504
Ti 0.623 0.738 0.634
Ti 0.540 0.274 0.288
Al 0.929 0.804 0.103
Al 0.005 0.421 0.883
Al 0.357 0.087 0.899
Al 0.932 0.296 0.100
Al 0.006 0.920 0.883
Al 0.357 0.586 0.895
Br 0.026 0.535 0.368
Br 0.027 0.300 0.496
Br 0.653 0.902 0.372
Br 0.043 0.066 0.633
Br 0.028 0.033 0.369
Br 0.027 0.799 0.499
Br 0.363 0.200 0.366
Br 0.043 0.565 0.632
Cl 0.783 0.447 0.889
Cl 0.408 0.489 0.780
Cl 0.690 0.147 0.513
Cl 0.396 0.247 0.893
Cl 0.101 0.862 0.013
Cl 0.426 0.813 0.156
Cl 0.435 0.538 0.026
Cl 0.788 0.702 0.011
Cl 0.677 0.644 0.251
Cl 0.391 0.233 0.634
Cl 0.351 0.471 0.509
Cl 0.052 0.739 0.207
Cl 0.720 0.176 0.758
Cl 0.701 0.397 0.633
Cl 0.360 0.704 0.364
Cl 0.068 0.328 0.770
Cl 0.815 0.937 0.144
Cl 0.109 0.080 0.898
Cl 0.784 0.945 0.886
Cl 0.411 0.990 0.784
Cl 0.685 0.646 0.510
Cl 0.397 0.746 0.890
Cl 0.101 0.363 0.013
Cl 0.432 0.326 0.162
Cl 0.433 0.039 0.030
Cl 0.650 0.402 0.376
Cl 0.789 0.199 0.005
Cl 0.695 0.159 0.250
Cl 0.389 0.733 0.634
Cl 0.352 0.970 0.512
Cl 0.063 0.224 0.196
Cl 0.720 0.675 0.756
Cl 0.701 0.897 0.633
Cl 0.070 0.828 0.770
Cl 0.819 0.426 0.150
Cl 0.109 0.580 0.897
Na has 6 Cl at 2.73–2.91 Å; Ti has 4 Br/Cl at 2.16–2.32 Å; Al has 4 Cl at 2.07–2.30 Å.
By those neighbours, no two Na share an anion; no two Ti share an anion; the Al polyhedra share corners with one another and form isolated groups. All the bonds between cations and anions together form isolated groups and sheets.

A calculation below may use another cell or other axes, or relax the structure again.

## Powder patterns and thermal motion of polymorph F1

DFT here is VASP in r²SCAN+rVV10.

The phonons here are calculated in the learned interatomic potential that was used for the structure search.

A powder pattern is how a laboratory would recognise the phase. The lines' places follow from the cell by Bragg's law, λ = 2d sin θ, and their strengths from the structure factor F = Σ f·exp(−2π² g·U·g)·exp(2πi g·r), summed over the atoms. Here g is the reciprocal vector of length 1/d, r an atom's place, U its tensor of mean square displacements, and f its scattering strength. For X-rays f starts at the atomic number and falls with sin θ/λ, and for neutrons it's a fixed length, which doesn't grow with the atomic number. Both come from standard tables for neutral, natural atoms. The wavelength is set to λ = 1.5406 Å (copper Kα₁) throughout.

Polymorph F1 is an ensemble of orderings. Patterns were simulated for ordering F1-1070 (P1, 58 atoms), ordering F1-533 (P1, 58 atoms), ordering F1-216 (P1, 58 atoms) and ordering F1-804 (P1, 58 atoms), which stand for 47%, 15%, 15% and 13% of its weight at 300 K, each for itself and for any uncalculated orderings that are assigned to it. The drawn pattern is their sum with those weights. Each is a periodic ordering, so disorder within a crystal isn't included.

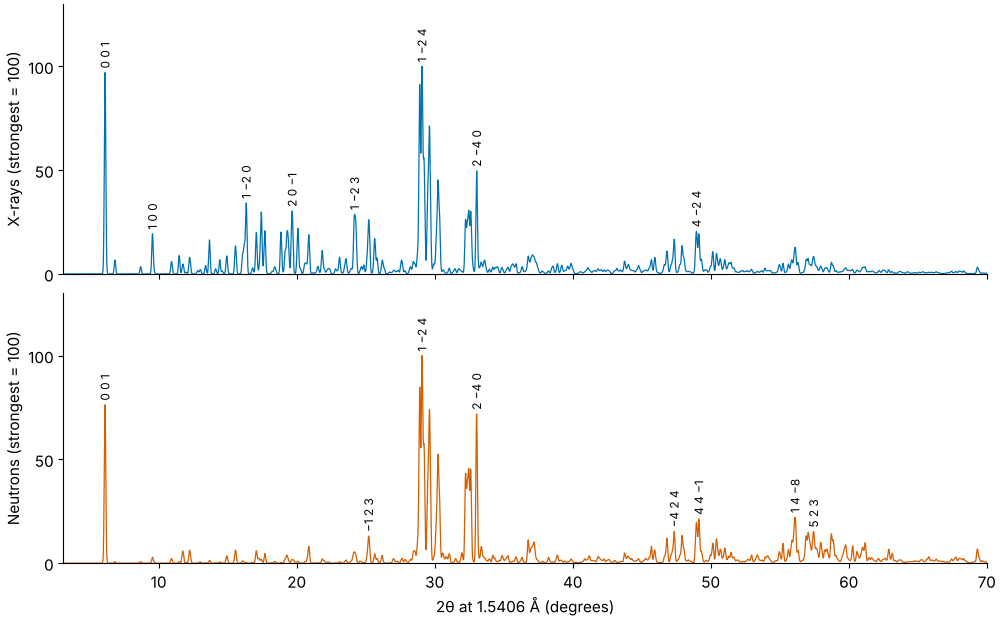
The calculated powder pattern of ordering F1-1070, ordering F1-533, ordering F1-216 and ordering F1-804, added by their weights as separate crystallites, for X-rays (top) and neutrons (bottom). Lines are given a full width of 0.12°, and some strong peaks are labelled, in the conventional cell of ordering F1-1070, by the reflection that adds the most at their top.

### Ordering F1-1070

DFT's static cell, in P1, has a = 9.287, b = 12.999 and c = 14.580 Å, with α = 95.6°, β = 94.0° and γ = 92.3°. No thermal expansion could be calculated for it, so that cell is used, and a warm sample's lines would shift.

#### Thermal motion

An atom of mass m has U = Σ E·e·e*/(m·ω²), averaged over the mesh's wave vectors and summed over the branches, where E is a mode's energy with its zero-point part and e the atom's part of its eigenvector. These come from the learned potential's harmonic phonons, on a mesh of 8×6×6. A finite mesh misses a little of the longest waves' motion. At 300 K the distinct sites have the following, in Å², with B = 8π²U for the mean.

| Element and Wyckoff letter | x | y | z | Least U | Middle | Greatest | Mean U | B |
| --- | --- | --- | --- | --- | --- | --- | --- | --- |
| Na a | 0.6021 | 0.8659 | 0.0155 | 0.0387 | 0.0634 | 0.0662 | 0.0561 | 4.43 |
| Al a | 0.9317 | 0.7895 | 0.0996 | 0.0303 | 0.0353 | 0.0782 | 0.0479 | 3.79 |
| Al a | 0.0080 | 0.4203 | 0.8823 | 0.0275 | 0.0303 | 0.0381 | 0.0320 | 2.52 |
| Al a | 0.3545 | 0.0874 | 0.8918 | 0.0259 | 0.0327 | 0.0440 | 0.0342 | 2.70 |
| Ti a | 0.1230 | 0.4640 | 0.5043 | 0.0305 | 0.0407 | 0.0480 | 0.0397 | 3.14 |
| Ti a | 0.6270 | 0.2416 | 0.6324 | 0.0294 | 0.0330 | 0.0381 | 0.0335 | 2.65 |
| Ti a | 0.5317 | 0.7711 | 0.2982 | 0.0314 | 0.0406 | 0.0550 | 0.0423 | 3.34 |
| Cl a | 0.7855 | 0.4448 | 0.8848 | 0.0273 | 0.0436 | 0.0512 | 0.0407 | 3.22 |
| Br a | 0.0303 | 0.5293 | 0.3710 | 0.0428 | 0.0653 | 0.1071 | 0.0717 | 5.66 |
| Cl a | 0.4165 | 0.4934 | 0.7873 | 0.0371 | 0.0457 | 0.0976 | 0.0601 | 4.75 |
| Br a | 0.6950 | 0.1440 | 0.5018 | 0.0364 | 0.0543 | 0.0582 | 0.0496 | 3.92 |
| Cl a | 0.0411 | 0.3052 | 0.5051 | 0.0328 | 0.0730 | 0.1171 | 0.0743 | 5.87 |
| Cl a | 0.3950 | 0.2489 | 0.8894 | 0.0261 | 0.0408 | 0.0551 | 0.0406 | 3.21 |
| Cl a | 0.0987 | 0.8602 | 0.0113 | 0.0285 | 0.0332 | 0.0938 | 0.0518 | 4.09 |
| Br a | 0.4146 | 0.8452 | 0.1748 | 0.0335 | 0.0503 | 0.2333 | 0.1057 | 8.35 |
| Cl a | 0.4281 | 0.5396 | 0.0310 | 0.0354 | 0.0621 | 0.0853 | 0.0609 | 4.81 |
| Cl a | 0.6621 | 0.8909 | 0.3830 | 0.0418 | 0.0617 | 0.0846 | 0.0627 | 4.95 |
| Cl a | 0.7836 | 0.6983 | 0.0044 | 0.0388 | 0.0521 | 0.0760 | 0.0557 | 4.39 |
| Cl a | 0.6688 | 0.6519 | 0.2436 | 0.0424 | 0.0995 | 0.1273 | 0.0898 | 7.09 |
| Cl a | 0.3932 | 0.2353 | 0.6337 | 0.0374 | 0.0639 | 0.0662 | 0.0558 | 4.41 |
| Cl a | 0.3574 | 0.4695 | 0.5077 | 0.0370 | 0.0577 | 0.1034 | 0.0660 | 5.21 |
| Cl a | 0.0595 | 0.7095 | 0.1893 | 0.0297 | 0.0600 | 0.3305 | 0.1401 | 11.06 |
| Br a | 0.7294 | 0.1714 | 0.7603 | 0.0334 | 0.0456 | 0.0640 | 0.0477 | 3.76 |
| Cl a | 0.7061 | 0.4009 | 0.6308 | 0.0306 | 0.0583 | 0.0717 | 0.0535 | 4.23 |
| Cl a | 0.3620 | 0.7057 | 0.3724 | 0.0349 | 0.0551 | 0.1157 | 0.0686 | 5.41 |
| Cl a | 0.0552 | 0.0631 | 0.6267 | 0.0555 | 0.0691 | 0.0747 | 0.0664 | 5.24 |
| Cl a | 0.0765 | 0.3305 | 0.7695 | 0.0376 | 0.0479 | 0.0556 | 0.0470 | 3.71 |
| Cl a | 0.8254 | 0.9200 | 0.1558 | 0.0357 | 0.0652 | 0.1536 | 0.0848 | 6.70 |
| Cl a | 0.1066 | 0.0801 | 0.8950 | 0.0279 | 0.0335 | 0.0663 | 0.0425 | 3.36 |
| Na a | 0.5941 | 0.3669 | 0.0058 | 0.0358 | 0.0621 | 0.0702 | 0.0560 | 4.42 |
| Al a | 0.9235 | 0.3056 | 0.1033 | 0.0315 | 0.0345 | 0.0650 | 0.0437 | 3.45 |
| Al a | 0.0039 | 0.9199 | 0.8830 | 0.0276 | 0.0295 | 0.0400 | 0.0323 | 2.55 |
| Al a | 0.3585 | 0.5892 | 0.9007 | 0.0276 | 0.0315 | 0.0511 | 0.0367 | 2.90 |
| Ti a | 0.1143 | 0.9728 | 0.5025 | 0.0327 | 0.0436 | 0.0639 | 0.0467 | 3.69 |
| Ti a | 0.6359 | 0.7415 | 0.6361 | 0.0291 | 0.0322 | 0.0383 | 0.0332 | 2.62 |
| Ti a | 0.5180 | 0.2561 | 0.2825 | 0.0338 | 0.0426 | 0.0507 | 0.0424 | 3.34 |
| Cl a | 0.7821 | 0.9450 | 0.8913 | 0.0283 | 0.0396 | 0.0593 | 0.0424 | 3.35 |
| Cl a | 0.0202 | 0.0369 | 0.3809 | 0.0571 | 0.0804 | 0.1070 | 0.0815 | 6.43 |
| Cl a | 0.4056 | 0.9922 | 0.7764 | 0.0360 | 0.0455 | 0.0969 | 0.0595 | 4.70 |
| Br a | 0.7033 | 0.6443 | 0.5047 | 0.0357 | 0.0494 | 0.0536 | 0.0462 | 3.65 |
| Cl a | 0.0366 | 0.8127 | 0.5004 | 0.0348 | 0.0734 | 0.1379 | 0.0820 | 6.48 |
| Cl a | 0.3998 | 0.7506 | 0.8970 | 0.0280 | 0.0422 | 0.0634 | 0.0445 | 3.52 |
| Cl a | 0.0977 | 0.3588 | 0.0114 | 0.0285 | 0.0329 | 0.0861 | 0.0492 | 3.89 |
| Cl a | 0.4213 | 0.3107 | 0.1549 | 0.0359 | 0.0579 | 0.1290 | 0.0743 | 5.86 |
| Cl a | 0.4309 | 0.0378 | 0.0206 | 0.0324 | 0.0592 | 0.0778 | 0.0565 | 4.46 |
| Br a | 0.6591 | 0.3899 | 0.3633 | 0.0422 | 0.0643 | 0.1190 | 0.0752 | 5.93 |
| Cl a | 0.7811 | 0.2017 | 0.0146 | 0.0405 | 0.0586 | 0.0794 | 0.0595 | 4.70 |
| Cl a | 0.6522 | 0.1284 | 0.2444 | 0.0477 | 0.0713 | 0.1530 | 0.0906 | 7.16 |
| Br a | 0.3868 | 0.7385 | 0.6347 | 0.0364 | 0.0512 | 0.0674 | 0.0517 | 4.08 |
| Cl a | 0.3480 | 0.9776 | 0.4994 | 0.0375 | 0.0612 | 0.1261 | 0.0750 | 5.92 |
| Cl a | 0.0403 | 0.2415 | 0.2091 | 0.0317 | 0.0687 | 0.2163 | 0.1055 | 8.33 |
| Cl a | 0.7254 | 0.6747 | 0.7573 | 0.0337 | 0.0520 | 0.0757 | 0.0538 | 4.25 |
| Cl a | 0.7167 | 0.9005 | 0.6356 | 0.0309 | 0.0541 | 0.0741 | 0.0530 | 4.18 |
| Cl a | 0.3462 | 0.2072 | 0.3639 | 0.0352 | 0.0565 | 0.1156 | 0.0691 | 5.45 |
| Br a | 0.0521 | 0.5651 | 0.6320 | 0.0454 | 0.0554 | 0.0556 | 0.0521 | 4.12 |
| Cl a | 0.0679 | 0.8292 | 0.7693 | 0.0385 | 0.0475 | 0.0680 | 0.0513 | 4.05 |
| Cl a | 0.8130 | 0.4417 | 0.1395 | 0.0341 | 0.0572 | 0.1139 | 0.0684 | 5.40 |
| Cl a | 0.1104 | 0.5810 | 0.8984 | 0.0289 | 0.0329 | 0.0620 | 0.0412 | 3.26 |

| T (K) | Mean U of Na | Mean U of Al | Mean U of Ti | Mean U of Cl | Mean U of Br |
| --- | --- | --- | --- | --- | --- |
| 0 | 0.0072 | 0.0039 | 0.0033 | 0.0061 | 0.0044 |
| 100 | 0.0201 | 0.0135 | 0.0138 | 0.0224 | 0.0213 |
| 200 | 0.0379 | 0.0256 | 0.0266 | 0.0432 | 0.0418 |
| 300 | 0.0561 | 0.0378 | 0.0396 | 0.0644 | 0.0625 |
| 400 | 0.0744 | 0.0501 | 0.0527 | 0.0857 | 0.0832 |
| 600 | 0.1113 | 0.0749 | 0.0789 | 0.1283 | 0.1247 |
| 900 | 0.1667 | 0.1122 | 0.1182 | 0.1922 | 0.1870 |

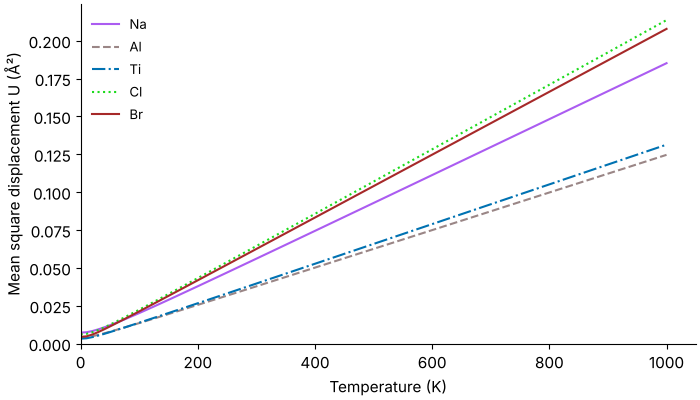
The harmonic mean square displacement along one direction in ordering F1-1070, averaged over directions and over each element's atoms. What remains at 0 K is zero-point motion.

#### The strongest X-ray line, worked through

For 1 −2 4, d = 3.0681 Å, so 2θ = 29.08° and sin θ/λ = 0.1630 per Å. Each element's sum is over its atoms in the calculated cell of 58, and holds their phases and thermal factors.

| Element | f (electrons) | Sum, real part | Imaginary part |
| --- | --- | --- | --- |
| Na | 8.84 | 1.463 | −0.954 |
| Al | 9.80 | −0.586 | −5.449 |
| Ti | 17.21 | 0.852 | 1.517 |
| Cl | 13.16 | −28.219 | 9.447 |
| Br | 29.47 | −6.221 | 3.202 |

Adding f times each sum gives |F| = 563.5 electrons. The line's strength is |F|² times the number of equivalent reflections, 2, times the Lorentz and polarisation factor (1 + cos²2θ)/(sin²θ·cos θ) = 28.9. Neutrons have the same form without the factor 1 + cos²2θ.

#### Lines

From 2θ = 3.1° to 70°, 251 distinct reflections reach 1% of the strongest for X-rays or for neutrons. These are the 150 strongest. Reflections that overlap are listed apart.

| h k l | d (Å) | 2θ (°) | Equivalents | X-ray F (electrons) | X-ray strength (strongest = 100) | Neutron F (fm) | Neutron strength (strongest = 100) |
| --- | --- | --- | --- | --- | --- | --- | --- |
| 0 0 1 | 14.4716 | 6.10 | 2 | 87.1 | 58.0 | 55.3 | 63.1 |
| 0 1 0 | 12.9227 | 6.83 | 2 | 31.0 | 5.9 | 5.6 | 0.5 |
| 0 1 −1 | 10.1603 | 8.70 | 2 | 29.2 | 3.2 | 9.3 | 0.9 |
| 1 0 0 | 9.2542 | 9.55 | 2 | 75.0 | 17.5 | 12.7 | 1.4 |
| 0 1 1 | 9.1905 | 9.62 | 2 | 31.6 | 3.1 | 9.9 | 0.8 |
| 1 0 −1 | 8.0705 | 10.95 | 2 | 51.1 | 6.2 | 17.3 | 1.9 |
| 1 −1 0 | 7.6980 | 11.49 | 2 | 76.4 | 12.5 | 12.7 | 0.9 |
| 1 0 1 | 7.5485 | 11.71 | 2 | 36.6 | 2.8 | 32.1 | 5.8 |
| 0 0 2 | 7.2358 | 12.22 | 2 | 59.9 | 6.8 | 33.0 | 5.6 |
| 1 1 −1 | 6.8916 | 12.84 | 2 | 36.2 | 2.2 | 5.4 | 0.1 |
| −1 1 1 | 6.7998 | 13.01 | 2 | 36.2 | 2.2 | 14.0 | 0.9 |
| 0 1 −2 | 6.6030 | 13.40 | 2 | 59.1 | 5.5 | 8.9 | 0.3 |
| 0 2 0 | 6.4614 | 13.69 | 2 | 72.5 | 7.9 | 18.3 | 1.4 |
| 0 2 −1 | 6.1342 | 14.43 | 2 | 81.1 | 8.9 | 13.9 | 0.7 |
| 1 0 −2 | 5.9152 | 14.97 | 2 | 53.7 | 3.6 | 29.9 | 3.1 |
| 0 2 1 | 5.6907 | 15.56 | 2 | 113.5 | 14.9 | 36.6 | 4.3 |
| 1 0 2 | 5.5071 | 16.08 | 2 | 109.0 | 12.9 | 23.1 | 1.6 |
| 1 −2 0 | 5.4193 | 16.34 | 2 | 150.0 | 23.5 | 6.7 | 0.1 |
| 1 −1 2 | 5.2691 | 16.81 | 2 | 56.9 | 3.2 | 11.4 | 0.4 |
| 1 2 0 | 5.1841 | 17.09 | 2 | 158.0 | 23.8 | 50.6 | 6.8 |
| 1 2 −1 | 5.0811 | 17.44 | 2 | 151.3 | 21.0 | 8.9 | 0.2 |
| 0 2 −2 | 5.0801 | 17.44 | 2 | 130.2 | 15.5 | 22.2 | 1.3 |
| −1 2 1 | 5.0076 | 17.70 | 2 | 149.7 | 19.9 | 43.6 | 4.7 |
| 0 0 3 | 4.8239 | 18.38 | 2 | 58.9 | 2.8 | 17.3 | 0.7 |
| 1 2 1 | 4.7018 | 18.86 | 2 | 163.0 | 20.7 | 9.3 | 0.2 |
| 2 0 0 | 4.6271 | 19.17 | 2 | 104.3 | 8.2 | 28.9 | 1.8 |
| 0 2 2 | 4.5952 | 19.30 | 2 | 165.3 | 20.3 | 45.4 | 4.3 |
| 2 0 −1 | 4.5045 | 19.69 | 2 | 221.8 | 35.1 | 19.5 | 0.8 |
| 1 −2 2 | 4.4263 | 20.04 | 2 | 54.6 | 2.1 | 14.8 | 0.4 |
| 1 0 −3 | 4.4127 | 20.11 | 2 | 132.7 | 12.0 | 13.9 | 0.4 |
| 0 1 3 | 4.3773 | 20.27 | 2 | 74.1 | 3.7 | 10.3 | 0.2 |
| 2 0 1 | 4.3162 | 20.56 | 2 | 89.6 | 5.2 | 10.9 | 0.2 |
| 2 1 0 | 4.2924 | 20.68 | 2 | 84.0 | 4.6 | 11.7 | 0.3 |
| −1 2 2 | 4.2541 | 20.86 | 2 | 175.8 | 19.5 | 66.2 | 7.9 |
| 0 2 −3 | 4.0666 | 21.84 | 2 | 113.7 | 7.4 | 30.0 | 1.5 |
| 2 0 −2 | 4.0352 | 22.01 | 2 | 71.5 | 2.9 | 29.3 | 1.4 |
| 1 −3 1 | 3.8971 | 22.80 | 2 | 73.1 | 2.8 | 11.5 | 0.2 |
| 2 −2 0 | 3.8490 | 23.09 | 2 | 91.4 | 4.3 | 11.5 | 0.2 |
| 1 2 −3 | 3.7680 | 23.59 | 2 | 126.7 | 7.9 | 30.3 | 1.3 |
| 0 2 3 | 3.6915 | 24.09 | 2 | 50.1 | 1.2 | 44.9 | 2.8 |
| 1 −2 3 | 3.6795 | 24.17 | 2 | 264.0 | 32.5 | 58.9 | 4.7 |
| 1 3 1 | 3.6028 | 24.69 | 2 | 79.1 | 2.8 | 1.5 | 0.0 |
| 0 1 −4 | 3.5787 | 24.86 | 2 | 114.7 | 5.8 | 11.0 | 0.2 |
| −1 2 3 | 3.5314 | 25.20 | 2 | 264.4 | 29.8 | 111.0 | 15.5 |
| 2 2 1 | 3.4722 | 25.63 | 2 | 140.5 | 8.1 | 40.9 | 2.0 |
| 2 0 −3 | 3.4691 | 25.66 | 2 | 93.4 | 3.6 | 30.7 | 1.1 |
| 2 2 −2 | 3.4458 | 25.83 | 2 | 165.4 | 11.1 | 52.1 | 3.3 |
| −2 2 2 | 3.3999 | 26.19 | 2 | 60.7 | 1.4 | 53.8 | 3.4 |
| 2 −2 2 | 3.3964 | 26.22 | 2 | 101.9 | 4.1 | 12.7 | 0.2 |
| 2 0 3 | 3.2229 | 27.66 | 2 | 77.1 | 2.1 | 44.4 | 2.1 |
| 0 4 −1 | 3.2228 | 27.66 | 2 | 80.0 | 2.2 | 19.6 | 0.4 |
| 1 2 −4 | 3.1527 | 28.28 | 2 | 88.8 | 2.6 | 43.1 | 1.9 |
| 2 2 2 | 3.1370 | 28.43 | 2 | 128.5 | 5.5 | 66.6 | 4.4 |
| 2 2 −3 | 3.1047 | 28.73 | 2 | 161.7 | 8.4 | 91.4 | 8.2 |
| 1 −4 0 | 3.0960 | 28.81 | 2 | 148.1 | 7.0 | 79.9 | 6.2 |
| 2 3 −1 | 3.0906 | 28.86 | 2 | 91.5 | 2.7 | 8.3 | 0.1 |
| 3 0 0 | 3.0847 | 28.92 | 2 | 464.4 | 68.7 | 263.6 | 67.1 |
| 1 −4 1 | 3.0730 | 29.03 | 2 | 57.4 | 1.0 | 55.0 | 2.9 |
| 1 −2 4 | 3.0681 | 29.08 | 2 | 563.5 | 100.0 | 323.5 | 100.0 |
| 0 4 −2 | 3.0671 | 29.09 | 2 | 20.1 | 0.1 | 49.8 | 2.4 |
| 3 0 −1 | 3.0632 | 29.13 | 2 | 310.9 | 30.3 | 181.9 | 31.5 |
| 0 2 4 | 3.0295 | 29.46 | 2 | 73.2 | 1.6 | 61.0 | 3.5 |
| 1 4 −1 | 3.0149 | 29.61 | 2 | 445.7 | 60.2 | 253.0 | 59.1 |
| −2 2 3 | 3.0104 | 29.65 | 2 | 80.6 | 2.0 | 65.6 | 4.0 |
| 2 −2 3 | 3.0068 | 29.69 | 2 | 92.8 | 2.6 | 26.3 | 0.6 |
| 1 4 0 | 3.0063 | 29.69 | 2 | 325.0 | 31.8 | 196.3 | 35.4 |
| −1 4 1 | 2.9840 | 29.92 | 2 | 104.8 | 3.3 | 49.9 | 2.3 |
| 3 0 1 | 2.9727 | 30.04 | 2 | 70.9 | 1.5 | 69.1 | 4.3 |
| 2 0 −4 | 2.9576 | 30.19 | 2 | 102.7 | 3.1 | 55.0 | 2.7 |
| −1 2 4 | 2.9532 | 30.24 | 2 | 458.0 | 60.8 | 283.9 | 71.6 |
| 1 −4 2 | 2.9233 | 30.56 | 2 | 30.2 | 0.3 | 55.4 | 2.7 |
| 1 4 −2 | 2.8996 | 30.81 | 2 | 42.2 | 0.5 | 59.1 | 3.0 |
| 0 0 5 | 2.8943 | 30.87 | 2 | 9.4 | 0.0 | 52.5 | 2.4 |
| 1 4 1 | 2.8769 | 31.06 | 2 | 83.0 | 1.9 | 55.5 | 2.6 |
| 0 4 −3 | 2.8186 | 31.72 | 2 | 92.2 | 2.2 | 22.8 | 0.4 |
| −3 2 1 | 2.7958 | 31.99 | 2 | 27.7 | 0.2 | 66.1 | 3.5 |
| 2 2 3 | 2.7752 | 32.23 | 2 | 376.5 | 35.8 | 274.5 | 59.4 |
| 2 0 4 | 2.7535 | 32.49 | 2 | 154.0 | 5.9 | 52.7 | 2.2 |
| 2 2 −4 | 2.7439 | 32.61 | 2 | 394.0 | 38.2 | 284.9 | 62.6 |
| 3 2 −1 | 2.7409 | 32.64 | 2 | 113.9 | 3.2 | 49.5 | 1.9 |
| 3 2 0 | 2.7340 | 32.73 | 2 | 122.8 | 3.7 | 30.1 | 0.7 |
| 2 −4 0 | 2.7097 | 33.03 | 2 | 408.2 | 39.9 | 286.7 | 61.9 |
| 2 −4 1 | 2.6835 | 33.36 | 2 | 141.6 | 4.7 | 101.6 | 7.6 |
| −3 2 2 | 2.6620 | 33.64 | 2 | 129.7 | 3.9 | 50.4 | 1.8 |
| 3 −2 2 | 2.6199 | 34.20 | 2 | 77.0 | 1.3 | 78.4 | 4.3 |
| 2 4 −1 | 2.6072 | 34.37 | 2 | 135.8 | 4.0 | 30.6 | 0.7 |
| 2 4 0 | 2.5921 | 34.58 | 2 | 128.0 | 3.5 | 21.5 | 0.3 |
| 2 −4 2 | 2.5727 | 34.84 | 2 | 126.5 | 3.4 | 70.2 | 3.4 |
| 0 4 −4 | 2.5401 | 35.31 | 2 | 99.0 | 2.0 | 17.3 | 0.2 |
| 2 0 −5 | 2.5392 | 35.32 | 2 | 73.2 | 1.1 | 60.5 | 2.4 |
| −1 4 3 | 2.5244 | 35.53 | 2 | 144.7 | 4.3 | 25.3 | 0.4 |
| −1 2 5 | 2.5103 | 35.74 | 2 | 134.9 | 3.7 | 11.9 | 0.1 |
| 2 4 1 | 2.4991 | 35.90 | 2 | 100.0 | 2.0 | 41.9 | 1.1 |
| −3 2 3 | 2.4705 | 36.34 | 2 | 125.2 | 3.0 | 60.4 | 2.3 |
| 2 2 4 | 2.4426 | 36.77 | 2 | 226.0 | 9.7 | 157.1 | 15.3 |
| 3 0 −4 | 2.4375 | 36.84 | 2 | 132.7 | 3.3 | 12.0 | 0.1 |
| 1 4 3 | 2.4266 | 37.02 | 2 | 114.7 | 2.5 | 22.3 | 0.3 |
| 3 −2 3 | 2.4203 | 37.12 | 2 | 125.8 | 2.9 | 40.4 | 1.0 |
| 2 2 −5 | 2.4151 | 37.20 | 2 | 197.1 | 7.2 | 141.4 | 12.1 |
| 0 0 6 | 2.4119 | 37.25 | 2 | 120.4 | 2.7 | 65.3 | 2.6 |
| 2 −4 3 | 2.4053 | 37.36 | 2 | 147.6 | 4.0 | 40.1 | 1.0 |
| 2 4 2 | 2.3509 | 38.25 | 2 | 83.0 | 1.2 | 69.4 | 2.8 |
| 0 2 −6 | 2.3380 | 38.47 | 2 | 149.3 | 3.8 | 29.9 | 0.5 |
| 4 0 0 | 2.3136 | 38.90 | 2 | 107.1 | 1.9 | 60.3 | 2.0 |
| −1 4 4 | 2.2730 | 39.62 | 2 | 132.9 | 2.8 | 27.1 | 0.4 |
| −3 2 4 | 2.2580 | 39.89 | 2 | 142.5 | 3.2 | 47.4 | 1.2 |
| 4 0 −2 | 2.2522 | 40.00 | 2 | 110.8 | 1.9 | 13.5 | 0.1 |
| 1 −4 5 | 2.1944 | 41.10 | 2 | 131.5 | 2.6 | 25.6 | 0.3 |
| 0 0 7 | 2.0674 | 43.75 | 2 | 242.1 | 7.5 | 117.0 | 6.2 |
| 1 6 −3 | 1.9909 | 45.53 | 2 | 90.4 | 1.0 | 73.6 | 2.3 |
| 4 −2 3 | 1.9836 | 45.70 | 2 | 276.4 | 8.9 | 167.4 | 11.8 |
| 1 −4 6 | 1.9726 | 45.97 | 2 | 163.2 | 3.1 | 36.4 | 0.6 |
| 3 −4 4 | 1.9470 | 46.61 | 2 | 136.0 | 2.1 | 4.3 | 0.0 |
| 0 6 −4 | 1.9384 | 46.83 | 2 | 289.1 | 9.2 | 175.7 | 12.4 |
| −4 2 4 | 1.9178 | 47.36 | 2 | 408.8 | 18.0 | 215.2 | 18.3 |
| 0 6 3 | 1.8969 | 47.92 | 2 | 401.5 | 16.9 | 214.6 | 17.8 |
| 4 −2 4 | 1.8575 | 49.00 | 2 | 364.8 | 13.3 | 182.8 | 12.4 |
| 5 0 −1 | 1.8531 | 49.12 | 2 | 113.3 | 1.3 | 74.8 | 2.1 |
| 4 4 −1 | 1.8526 | 49.14 | 2 | 504.9 | 25.2 | 273.1 | 27.7 |
| 0 6 −5 | 1.8177 | 50.15 | 2 | 349.4 | 11.5 | 173.3 | 10.8 |
| 0 0 8 | 1.8089 | 50.41 | 2 | 363.9 | 12.4 | 209.0 | 15.5 |
| 2 −6 4 | 1.7898 | 50.98 | 2 | 150.3 | 2.1 | 39.6 | 0.5 |
| −4 2 5 | 1.7885 | 51.02 | 2 | 235.2 | 5.0 | 131.3 | 6.0 |
| 0 6 4 | 1.7739 | 51.47 | 2 | 247.5 | 5.5 | 138.7 | 6.6 |
| 4 −2 5 | 1.7276 | 52.96 | 2 | 91.9 | 0.7 | 104.5 | 3.6 |
| 0 6 −6 | 1.6934 | 54.12 | 2 | 88.8 | 0.6 | 97.5 | 3.0 |
| −3 6 3 | 1.6692 | 54.96 | 2 | 182.0 | 2.5 | 113.0 | 3.9 |
| 3 0 7 | 1.6618 | 55.23 | 2 | 305.4 | 7.1 | 204.0 | 12.7 |
| 5 2 −4 | 1.6449 | 55.85 | 2 | 150.8 | 1.7 | 89.3 | 2.4 |
| 3 −6 4 | 1.6435 | 55.90 | 2 | 264.2 | 5.2 | 190.7 | 10.9 |
| 5 −4 0 | 1.6397 | 56.04 | 2 | 173.2 | 2.2 | 152.0 | 6.9 |
| 3 6 −4 | 1.6390 | 56.07 | 2 | 183.1 | 2.5 | 63.9 | 1.2 |
| 1 4 −8 | 1.6373 | 56.13 | 2 | 307.2 | 6.9 | 204.1 | 12.4 |
| −5 4 1 | 1.6319 | 56.33 | 2 | 249.3 | 4.5 | 135.2 | 5.4 |
| 1 4 7 | 1.6170 | 56.90 | 2 | 294.4 | 6.1 | 201.6 | 11.9 |
| 3 0 −8 | 1.6131 | 57.05 | 2 | 290.4 | 5.9 | 196.5 | 11.2 |
| −2 4 7 | 1.6118 | 57.10 | 2 | 108.0 | 0.8 | 114.4 | 3.8 |
| 1 −8 1 | 1.6098 | 57.17 | 2 | 178.6 | 2.2 | 155.5 | 7.0 |
| 1 −8 0 | 1.6042 | 57.40 | 2 | 245.4 | 4.2 | 134.1 | 5.2 |
| 5 2 3 | 1.6019 | 57.48 | 2 | 292.8 | 5.9 | 224.9 | 14.6 |
| −3 6 4 | 1.5901 | 57.95 | 2 | 219.4 | 3.3 | 194.0 | 10.7 |
| 5 2 −5 | 1.5715 | 58.70 | 2 | 213.8 | 3.0 | 180.2 | 9.0 |
| 3 6 −5 | 1.5704 | 58.75 | 2 | 271.8 | 4.9 | 209.5 | 12.2 |
| 3 6 3 | 1.5673 | 58.88 | 2 | 250.1 | 4.1 | 200.1 | 11.1 |
| 6 0 −1 | 1.5457 | 59.78 | 2 | 195.8 | 2.4 | 188.9 | 9.7 |
| 2 −4 8 | 1.5341 | 60.28 | 2 | 200.2 | 2.5 | 207.4 | 11.5 |
| 2 8 −1 | 1.5135 | 61.19 | 2 | 211.0 | 2.7 | 198.0 | 10.3 |
| 3 0 8 | 1.5126 | 61.23 | 2 | 113.7 | 0.8 | 86.0 | 1.9 |
| −2 4 8 | 1.4766 | 62.89 | 2 | 191.8 | 2.1 | 172.4 | 7.5 |
| 4 −8 0 | 1.3548 | 69.30 | 2 | 217.2 | 2.2 | 153.1 | 5.1 |

### Ordering F1-533

DFT's static cell, in P1, has a = 9.303, b = 13.025 and c = 14.519 Å, with α = 96.1°, β = 94.7° and γ = 92.0°. No thermal expansion could be calculated for it, so that cell is used, and a warm sample's lines would shift.

#### Thermal motion

An atom of mass m has U = Σ E·e·e*/(m·ω²), averaged over the mesh's wave vectors and summed over the branches, where E is a mode's energy with its zero-point part and e the atom's part of its eigenvector. These come from the learned potential's harmonic phonons, on a mesh of 8×6×6. A finite mesh misses a little of the longest waves' motion. At 300 K the distinct sites have the following, in Å², with B = 8π²U for the mean.

| Element and Wyckoff letter | x | y | z | Least U | Middle | Greatest | Mean U | B |
| --- | --- | --- | --- | --- | --- | --- | --- | --- |
| Na a | 0.5997 | 0.8684 | 0.0102 | 0.0351 | 0.0592 | 0.0654 | 0.0533 | 4.20 |
| Al a | 0.9320 | 0.7995 | 0.1021 | 0.0283 | 0.0350 | 0.0922 | 0.0518 | 4.09 |
| Al a | 0.0067 | 0.4200 | 0.8867 | 0.0270 | 0.0300 | 0.0431 | 0.0333 | 2.63 |
| Al a | 0.3566 | 0.0888 | 0.9005 | 0.0271 | 0.0312 | 0.0544 | 0.0376 | 2.97 |
| Ti a | 0.1100 | 0.4675 | 0.4962 | 0.0303 | 0.0392 | 0.0525 | 0.0407 | 3.21 |
| Ti a | 0.6261 | 0.2389 | 0.6300 | 0.0297 | 0.0324 | 0.0392 | 0.0337 | 2.66 |
| Ti a | 0.5394 | 0.7702 | 0.2867 | 0.0321 | 0.0379 | 0.0523 | 0.0408 | 3.22 |
| Cl a | 0.7846 | 0.4442 | 0.8917 | 0.0271 | 0.0403 | 0.0600 | 0.0424 | 3.35 |
| Cl a | 0.0206 | 0.5352 | 0.3745 | 0.0462 | 0.0704 | 0.1137 | 0.0768 | 6.06 |
| Cl a | 0.4094 | 0.4905 | 0.7857 | 0.0375 | 0.0449 | 0.1054 | 0.0626 | 4.94 |
| Cl a | 0.6854 | 0.1465 | 0.5057 | 0.0364 | 0.0583 | 0.0623 | 0.0524 | 4.14 |
| Br a | 0.0179 | 0.2991 | 0.4890 | 0.0316 | 0.0647 | 0.1285 | 0.0749 | 5.92 |
| Cl a | 0.3980 | 0.2496 | 0.8968 | 0.0274 | 0.0411 | 0.0589 | 0.0425 | 3.35 |
| Cl a | 0.1004 | 0.8628 | 0.0125 | 0.0281 | 0.0345 | 0.0995 | 0.0540 | 4.27 |
| Cl a | 0.4346 | 0.8223 | 0.1591 | 0.0323 | 0.0531 | 0.1436 | 0.0763 | 6.03 |
| Cl a | 0.4337 | 0.5391 | 0.0312 | 0.0338 | 0.0627 | 0.0850 | 0.0605 | 4.77 |
| Cl a | 0.6476 | 0.9001 | 0.3736 | 0.0490 | 0.0664 | 0.1174 | 0.0776 | 6.13 |
| Cl a | 0.7860 | 0.7015 | 0.0090 | 0.0440 | 0.0558 | 0.0707 | 0.0568 | 4.49 |
| Cl a | 0.6940 | 0.6552 | 0.2501 | 0.0454 | 0.0816 | 0.1236 | 0.0835 | 6.59 |
| Br a | 0.3777 | 0.2343 | 0.6328 | 0.0367 | 0.0567 | 0.0653 | 0.0529 | 4.18 |
| Cl a | 0.3440 | 0.4688 | 0.4990 | 0.0375 | 0.0561 | 0.1110 | 0.0682 | 5.39 |
| Cl a | 0.0614 | 0.7276 | 0.1980 | 0.0297 | 0.0604 | 0.3721 | 0.1540 | 12.16 |
| Br a | 0.7301 | 0.1694 | 0.7587 | 0.0346 | 0.0476 | 0.0686 | 0.0503 | 3.97 |
| Cl a | 0.7029 | 0.3983 | 0.6305 | 0.0314 | 0.0595 | 0.0756 | 0.0555 | 4.38 |
| Br a | 0.3582 | 0.6974 | 0.3613 | 0.0335 | 0.0458 | 0.1249 | 0.0680 | 5.37 |
| Cl a | 0.0442 | 0.0595 | 0.6215 | 0.0500 | 0.0633 | 0.0830 | 0.0654 | 5.16 |
| Cl a | 0.0712 | 0.3293 | 0.7725 | 0.0416 | 0.0467 | 0.0633 | 0.0505 | 3.99 |
| Cl a | 0.8213 | 0.9315 | 0.1510 | 0.0347 | 0.0623 | 0.1715 | 0.0895 | 7.07 |
| Cl a | 0.1086 | 0.0823 | 0.8977 | 0.0285 | 0.0325 | 0.0724 | 0.0445 | 3.51 |
| Na a | 0.6018 | 0.3658 | 0.0142 | 0.0354 | 0.0611 | 0.0651 | 0.0539 | 4.25 |
| Al a | 0.9335 | 0.2966 | 0.1057 | 0.0295 | 0.0348 | 0.0833 | 0.0492 | 3.89 |
| Al a | 0.0065 | 0.9223 | 0.8830 | 0.0269 | 0.0306 | 0.0411 | 0.0329 | 2.60 |
| Al a | 0.3571 | 0.5871 | 0.9008 | 0.0274 | 0.0310 | 0.0512 | 0.0365 | 2.89 |
| Ti a | 0.1086 | 0.9708 | 0.4970 | 0.0309 | 0.0427 | 0.0589 | 0.0442 | 3.49 |
| Ti a | 0.6283 | 0.7391 | 0.6296 | 0.0301 | 0.0316 | 0.0372 | 0.0330 | 2.60 |
| Ti a | 0.5341 | 0.2684 | 0.2904 | 0.0340 | 0.0401 | 0.0566 | 0.0436 | 3.44 |
| Cl a | 0.7842 | 0.9456 | 0.8884 | 0.0269 | 0.0396 | 0.0571 | 0.0412 | 3.26 |
| Cl a | 0.0213 | 0.0360 | 0.3736 | 0.0501 | 0.0732 | 0.1447 | 0.0893 | 7.05 |
| Cl a | 0.4110 | 0.9912 | 0.7864 | 0.0380 | 0.0447 | 0.1142 | 0.0657 | 5.18 |
| Cl a | 0.6877 | 0.6451 | 0.5064 | 0.0356 | 0.0517 | 0.0630 | 0.0501 | 3.96 |
| Br a | 0.0201 | 0.8013 | 0.4888 | 0.0322 | 0.0619 | 0.1283 | 0.0741 | 5.85 |
| Cl a | 0.3955 | 0.7481 | 0.8960 | 0.0277 | 0.0405 | 0.0571 | 0.0418 | 3.30 |
| Cl a | 0.1013 | 0.3613 | 0.0164 | 0.0284 | 0.0335 | 0.0990 | 0.0536 | 4.24 |
| Cl a | 0.4308 | 0.3226 | 0.1634 | 0.0351 | 0.0533 | 0.1511 | 0.0798 | 6.30 |
| Cl a | 0.4301 | 0.0405 | 0.0314 | 0.0347 | 0.0628 | 0.0884 | 0.0620 | 4.89 |
| Cl a | 0.6480 | 0.3972 | 0.3756 | 0.0528 | 0.0654 | 0.1171 | 0.0785 | 6.19 |
| Cl a | 0.7882 | 0.1990 | 0.0116 | 0.0428 | 0.0557 | 0.0741 | 0.0575 | 4.54 |
| Cl a | 0.6857 | 0.1523 | 0.2514 | 0.0469 | 0.0784 | 0.1363 | 0.0872 | 6.89 |
| Br a | 0.3800 | 0.7367 | 0.6330 | 0.0348 | 0.0551 | 0.0694 | 0.0531 | 4.19 |
| Cl a | 0.3426 | 0.9724 | 0.5005 | 0.0399 | 0.0602 | 0.1409 | 0.0804 | 6.34 |
| Cl a | 0.0625 | 0.2245 | 0.2017 | 0.0303 | 0.0605 | 0.3212 | 0.1373 | 10.84 |
| Br a | 0.7304 | 0.6707 | 0.7594 | 0.0335 | 0.0480 | 0.0609 | 0.0475 | 3.75 |
| Cl a | 0.7071 | 0.8980 | 0.6288 | 0.0323 | 0.0591 | 0.0758 | 0.0557 | 4.40 |
| Cl a | 0.3652 | 0.2026 | 0.3629 | 0.0377 | 0.0529 | 0.1185 | 0.0697 | 5.50 |
| Br a | 0.0473 | 0.5624 | 0.6305 | 0.0449 | 0.0557 | 0.0650 | 0.0552 | 4.36 |
| Cl a | 0.0714 | 0.8326 | 0.7684 | 0.0395 | 0.0461 | 0.0721 | 0.0526 | 4.15 |
| Cl a | 0.8218 | 0.4279 | 0.1549 | 0.0346 | 0.0612 | 0.1592 | 0.0850 | 6.71 |
| Cl a | 0.1092 | 0.5801 | 0.9013 | 0.0282 | 0.0339 | 0.0654 | 0.0425 | 3.35 |

| T (K) | Mean U of Na | Mean U of Al | Mean U of Ti | Mean U of Cl | Mean U of Br |
| --- | --- | --- | --- | --- | --- |
| 0 | 0.0071 | 0.0040 | 0.0032 | 0.0062 | 0.0044 |
| 100 | 0.0193 | 0.0143 | 0.0137 | 0.0235 | 0.0203 |
| 200 | 0.0362 | 0.0272 | 0.0264 | 0.0455 | 0.0398 |
| 300 | 0.0536 | 0.0402 | 0.0393 | 0.0679 | 0.0595 |
| 400 | 0.0711 | 0.0534 | 0.0523 | 0.0903 | 0.0792 |
| 600 | 0.1062 | 0.0798 | 0.0782 | 0.1352 | 0.1188 |
| 900 | 0.1591 | 0.1195 | 0.1172 | 0.2026 | 0.1781 |

#### The strongest X-ray line, worked through

For 0 0 1, d = 14.3831 Å, so 2θ = 6.14° and sin θ/λ = 0.0348 per Å. Each element's sum is over its atoms in the calculated cell of 58, and holds their phases and thermal factors.

| Element | f (electrons) | Sum, real part | Imaginary part |
| --- | --- | --- | --- |
| Na | 10.78 | 1.983 | 0.152 |
| Al | 12.72 | 4.691 | −1.272 |
| Ti | 21.58 | −3.834 | 0.525 |
| Cl | 16.76 | 4.627 | 1.693 |
| Br | 34.65 | −4.512 | −3.291 |

Adding f times each sum gives |F| = 119.9 electrons. The line's strength is |F|² times the number of equivalent reflections, 2, times the Lorentz and polarisation factor (1 + cos²2θ)/(sin²θ·cos θ) = 694.3. Neutrons have the same form without the factor 1 + cos²2θ.

#### Lines

From 2θ = 3.1° to 70°, 249 distinct reflections reach 1% of the strongest for X-rays or for neutrons. These are the 150 strongest. Reflections that overlap are listed apart.

| h k l | d (Å) | 2θ (°) | Equivalents | X-ray F (electrons) | X-ray strength (strongest = 100) | Neutron F (fm) | Neutron strength (strongest = 100) |
| --- | --- | --- | --- | --- | --- | --- | --- |
| 0 0 1 | 14.3831 | 6.14 | 2 | 119.9 | 100.0 | 51.6 | 56.6 |
| 0 1 0 | 12.9396 | 6.83 | 2 | 28.6 | 4.6 | 6.2 | 0.7 |
| 1 0 0 | 9.2623 | 9.54 | 2 | 24.4 | 1.7 | 15.6 | 2.2 |
| 0 1 1 | 9.1373 | 9.67 | 2 | 27.9 | 2.2 | 6.3 | 0.3 |
| 1 0 1 | 7.4967 | 11.80 | 2 | 48.1 | 4.3 | 38.9 | 8.8 |
| 0 0 2 | 7.1915 | 12.30 | 2 | 55.9 | 5.4 | 38.1 | 7.8 |
| 0 2 0 | 6.4698 | 13.68 | 2 | 144.1 | 28.8 | 16.7 | 1.2 |
| 1 0 −2 | 5.9354 | 14.91 | 2 | 102.6 | 12.2 | 35.9 | 4.7 |
| 0 2 1 | 5.6736 | 15.61 | 2 | 118.0 | 14.7 | 50.3 | 8.5 |
| 1 0 2 | 5.4556 | 16.23 | 2 | 174.3 | 29.6 | 6.7 | 0.1 |
| 1 −2 0 | 5.4172 | 16.35 | 2 | 160.7 | 24.8 | 2.5 | 0.0 |
| 1 2 0 | 5.1976 | 17.05 | 2 | 113.7 | 11.4 | 33.0 | 3.1 |
| 1 −2 1 | 5.1386 | 17.24 | 2 | 13.1 | 0.1 | 27.3 | 2.1 |
| 1 2 −1 | 5.1161 | 17.32 | 2 | 118.5 | 12.0 | 20.8 | 1.2 |
| 0 2 −2 | 5.0938 | 17.40 | 2 | 69.9 | 4.1 | 31.0 | 2.6 |
| −1 2 1 | 5.0032 | 17.71 | 2 | 126.0 | 13.0 | 38.3 | 3.8 |
| 0 0 3 | 4.7944 | 18.49 | 2 | 51.5 | 2.0 | 17.9 | 0.8 |
| 1 2 1 | 4.6883 | 18.91 | 2 | 103.9 | 7.7 | 14.1 | 0.5 |
| 2 0 0 | 4.6311 | 19.15 | 2 | 98.2 | 6.7 | 24.2 | 1.3 |
| 0 2 2 | 4.5686 | 19.41 | 2 | 205.5 | 28.5 | 43.7 | 4.2 |
| 2 0 −1 | 4.5243 | 19.61 | 2 | 173.4 | 19.9 | 31.7 | 2.1 |
| 1 2 −2 | 4.5147 | 19.65 | 2 | 52.3 | 1.8 | 30.5 | 2.0 |
| 1 0 −3 | 4.4172 | 20.09 | 2 | 196.6 | 24.3 | 13.6 | 0.4 |
| 1 −2 2 | 4.4137 | 20.10 | 2 | 58.8 | 2.2 | 7.5 | 0.1 |
| −1 2 2 | 4.2452 | 20.91 | 2 | 120.9 | 8.5 | 68.9 | 9.0 |
| 1 0 3 | 4.1145 | 21.58 | 2 | 114.2 | 7.1 | 13.2 | 0.3 |
| 0 2 −3 | 4.0700 | 21.82 | 2 | 131.9 | 9.2 | 24.9 | 1.1 |
| 1 2 2 | 3.9639 | 22.41 | 2 | 122.3 | 7.5 | 15.3 | 0.4 |
| 2 −2 0 | 3.8469 | 23.10 | 2 | 135.7 | 8.7 | 16.6 | 0.4 |
| 1 2 −3 | 3.7909 | 23.45 | 2 | 126.2 | 7.3 | 29.0 | 1.3 |
| 2 −2 1 | 3.7095 | 23.97 | 2 | 103.3 | 4.7 | 26.1 | 1.0 |
| 2 2 0 | 3.6897 | 24.10 | 2 | 76.2 | 2.5 | 19.3 | 0.5 |
| 0 2 3 | 3.6657 | 24.26 | 2 | 106.0 | 4.8 | 55.7 | 4.4 |
| 1 −2 3 | 3.6646 | 24.27 | 2 | 308.3 | 40.4 | 65.3 | 6.0 |
| −1 2 3 | 3.5202 | 25.28 | 2 | 298.5 | 34.7 | 111.4 | 16.2 |
| 2 2 −2 | 3.4732 | 25.63 | 2 | 162.8 | 10.0 | 49.1 | 3.1 |
| 2 2 1 | 3.4661 | 25.68 | 2 | 140.8 | 7.5 | 43.1 | 2.4 |
| −2 2 2 | 3.4024 | 26.17 | 2 | 124.3 | 5.6 | 41.3 | 2.1 |
| 2 −2 2 | 3.3818 | 26.33 | 2 | 86.0 | 2.6 | 4.5 | 0.0 |
| 1 0 4 | 3.2580 | 27.35 | 2 | 140.9 | 6.5 | 37.2 | 1.6 |
| 0 4 0 | 3.2349 | 27.55 | 2 | 112.0 | 4.1 | 30.7 | 1.0 |
| 0 4 −1 | 3.2324 | 27.57 | 2 | 80.2 | 2.1 | 24.9 | 0.7 |
| 2 0 3 | 3.1952 | 27.90 | 2 | 13.3 | 0.1 | 67.1 | 4.9 |
| 1 2 −4 | 3.1658 | 28.17 | 2 | 83.2 | 2.1 | 40.0 | 1.7 |
| 2 2 −3 | 3.1293 | 28.50 | 2 | 144.2 | 6.3 | 111.9 | 13.0 |
| 2 2 2 | 3.1206 | 28.58 | 2 | 20.0 | 0.1 | 43.9 | 2.0 |
| 1 −4 0 | 3.0968 | 28.81 | 2 | 88.8 | 2.3 | 92.1 | 8.6 |
| 3 0 0 | 3.0874 | 28.90 | 2 | 458.3 | 61.7 | 252.9 | 64.7 |
| 0 4 1 | 3.0849 | 28.92 | 2 | 121.1 | 4.3 | 31.5 | 1.0 |
| 0 4 −2 | 3.0784 | 28.98 | 2 | 53.9 | 0.8 | 46.2 | 2.1 |
| 1 −4 1 | 3.0754 | 29.01 | 2 | 66.9 | 1.3 | 67.3 | 4.5 |
| 3 0 −1 | 3.0739 | 29.03 | 2 | 363.9 | 38.5 | 180.8 | 32.8 |
| 1 −2 4 | 3.0534 | 29.22 | 2 | 542.6 | 84.4 | 317.8 | 100.0 |
| 1 4 −1 | 3.0289 | 29.47 | 2 | 457.5 | 58.9 | 243.0 | 57.5 |
| 1 4 0 | 3.0130 | 29.63 | 2 | 336.4 | 31.5 | 188.9 | 34.4 |
| −2 2 3 | 3.0112 | 29.64 | 2 | 9.1 | 0.0 | 78.3 | 5.9 |
| 0 2 4 | 3.0069 | 29.69 | 2 | 35.9 | 0.4 | 84.7 | 6.9 |
| −1 4 1 | 2.9815 | 29.95 | 2 | 99.0 | 2.7 | 38.8 | 1.4 |
| 2 0 −4 | 2.9677 | 30.09 | 2 | 138.8 | 5.2 | 53.4 | 2.7 |
| 3 0 1 | 2.9663 | 30.10 | 2 | 86.6 | 2.0 | 96.2 | 8.7 |
| −1 2 4 | 2.9415 | 30.36 | 2 | 460.7 | 56.0 | 277.0 | 70.7 |
| 1 −4 2 | 2.9254 | 30.53 | 2 | 35.6 | 0.3 | 65.5 | 3.9 |
| 1 4 −2 | 2.9171 | 30.62 | 2 | 87.4 | 2.0 | 60.5 | 3.3 |
| 0 0 5 | 2.8766 | 31.06 | 2 | 31.9 | 0.3 | 52.0 | 2.4 |
| 1 4 1 | 2.8751 | 31.08 | 2 | 83.4 | 1.7 | 78.8 | 5.5 |
| 0 4 2 | 2.8368 | 31.51 | 2 | 93.0 | 2.1 | 13.4 | 0.2 |
| −3 2 1 | 2.7989 | 31.95 | 2 | 38.8 | 0.4 | 85.3 | 6.1 |
| 2 2 −4 | 2.7628 | 32.38 | 2 | 406.6 | 38.0 | 282.9 | 65.4 |
| 3 2 −1 | 2.7546 | 32.48 | 2 | 70.0 | 1.1 | 48.2 | 1.9 |
| 2 2 3 | 2.7544 | 32.48 | 2 | 378.7 | 32.7 | 278.3 | 62.9 |
| 3 0 2 | 2.7518 | 32.51 | 2 | 31.6 | 0.2 | 57.2 | 2.7 |
| 3 2 0 | 2.7399 | 32.66 | 2 | 163.6 | 6.0 | 33.2 | 0.9 |
| 2 0 4 | 2.7278 | 32.81 | 2 | 154.7 | 5.4 | 50.5 | 2.0 |
| 2 −4 0 | 2.7086 | 33.04 | 2 | 429.7 | 40.6 | 284.1 | 63.5 |
| 1 −4 3 | 2.6955 | 33.21 | 2 | 60.9 | 0.8 | 58.8 | 2.7 |
| 2 −4 1 | 2.6816 | 33.39 | 2 | 151.4 | 4.9 | 84.6 | 5.5 |
| −3 2 2 | 2.6670 | 33.58 | 2 | 176.6 | 6.6 | 54.7 | 2.3 |
| 2 4 −1 | 2.6206 | 34.19 | 2 | 125.5 | 3.2 | 39.3 | 1.1 |
| 3 −2 2 | 2.6095 | 34.34 | 2 | 45.4 | 0.4 | 71.8 | 3.8 |
| 2 4 0 | 2.5988 | 34.48 | 2 | 131.1 | 3.4 | 3.5 | 0.0 |
| 1 −2 5 | 2.5843 | 34.68 | 2 | 51.5 | 0.5 | 54.5 | 2.1 |
| 2 −4 2 | 2.5693 | 34.89 | 2 | 90.9 | 1.6 | 80.5 | 4.6 |
| 2 0 −5 | 2.5446 | 35.24 | 2 | 46.6 | 0.4 | 71.7 | 3.6 |
| −1 4 3 | 2.5164 | 35.65 | 2 | 137.4 | 3.5 | 16.4 | 0.2 |
| −1 2 5 | 2.4991 | 35.91 | 2 | 126.5 | 2.9 | 8.2 | 0.0 |
| 2 4 1 | 2.4985 | 35.91 | 2 | 81.7 | 1.2 | 69.9 | 3.3 |
| −3 2 3 | 2.4754 | 36.26 | 2 | 102.9 | 1.9 | 73.3 | 3.6 |
| 3 0 −4 | 2.4499 | 36.65 | 2 | 121.2 | 2.6 | 15.2 | 0.2 |
| 2 2 −5 | 2.4285 | 36.99 | 2 | 212.8 | 7.8 | 131.1 | 11.0 |
| 2 2 4 | 2.4211 | 37.10 | 2 | 220.8 | 8.3 | 127.0 | 10.3 |
| 1 4 3 | 2.4139 | 37.22 | 2 | 120.1 | 2.4 | 29.2 | 0.5 |
| 2 −4 3 | 2.4003 | 37.44 | 2 | 140.2 | 3.3 | 34.0 | 0.7 |
| 0 0 6 | 2.3972 | 37.49 | 2 | 89.5 | 1.3 | 64.4 | 2.6 |
| 2 4 2 | 2.3441 | 38.37 | 2 | 74.5 | 0.9 | 58.5 | 2.0 |
| 0 2 −6 | 2.3322 | 38.57 | 2 | 179.5 | 5.1 | 32.3 | 0.6 |
| 4 0 0 | 2.3156 | 38.86 | 2 | 119.6 | 2.2 | 49.3 | 1.4 |
| 2 −2 5 | 2.2957 | 39.21 | 2 | 119.7 | 2.2 | 22.2 | 0.3 |
| −1 4 4 | 2.2637 | 39.79 | 2 | 118.2 | 2.0 | 35.2 | 0.7 |
| 4 0 −2 | 2.2622 | 39.82 | 2 | 119.6 | 2.1 | 24.6 | 0.3 |
| 2 2 5 | 2.1367 | 42.26 | 2 | 109.2 | 1.5 | 84.1 | 3.6 |
| 0 0 7 | 2.0547 | 44.04 | 2 | 276.8 | 8.9 | 127.4 | 7.6 |
| 4 2 −3 | 2.0536 | 44.06 | 2 | 141.0 | 2.3 | 14.2 | 0.1 |
| 1 6 1 | 2.0234 | 44.75 | 2 | 136.2 | 2.1 | 51.0 | 1.2 |
| 3 4 2 | 2.0170 | 44.90 | 2 | 141.3 | 2.2 | 9.2 | 0.0 |
| 1 6 −3 | 2.0016 | 45.27 | 2 | 29.3 | 0.1 | 90.0 | 3.6 |
| 4 −2 3 | 1.9740 | 45.94 | 2 | 319.4 | 10.8 | 171.3 | 12.8 |
| 0 6 −4 | 1.9453 | 46.65 | 2 | 322.9 | 10.7 | 175.8 | 13.1 |
| −4 2 4 | 1.9232 | 47.22 | 2 | 431.3 | 18.5 | 209.1 | 18.1 |
| 0 6 3 | 1.8912 | 48.07 | 2 | 408.2 | 15.9 | 206.6 | 17.2 |
| 4 4 −1 | 1.8609 | 48.90 | 2 | 489.0 | 22.0 | 257.1 | 25.8 |
| 5 0 −1 | 1.8578 | 48.99 | 2 | 43.2 | 0.2 | 75.7 | 2.2 |
| 4 −4 2 | 1.8547 | 49.08 | 2 | 143.8 | 1.9 | 28.3 | 0.3 |
| 4 −2 4 | 1.8464 | 49.32 | 2 | 331.7 | 9.9 | 163.7 | 10.3 |
| 4 4 −2 | 1.8463 | 49.32 | 2 | 126.8 | 1.5 | 81.0 | 2.5 |
| 0 6 −5 | 1.8235 | 49.97 | 2 | 341.0 | 10.2 | 156.6 | 9.2 |
| 0 0 8 | 1.7979 | 50.74 | 2 | 344.1 | 10.0 | 192.9 | 13.7 |
| −4 2 5 | 1.7931 | 50.88 | 2 | 229.3 | 4.4 | 131.5 | 6.3 |
| 4 −4 3 | 1.7806 | 51.26 | 2 | 82.5 | 0.6 | 92.3 | 3.1 |
| 0 6 4 | 1.7665 | 51.71 | 2 | 225.1 | 4.1 | 121.5 | 5.3 |
| 5 2 −3 | 1.7160 | 53.34 | 2 | 95.2 | 0.7 | 83.8 | 2.4 |
| 4 −2 5 | 1.7157 | 53.35 | 2 | 113.0 | 1.0 | 126.7 | 5.4 |
| 0 6 −6 | 1.6979 | 53.96 | 2 | 75.9 | 0.4 | 100.7 | 3.4 |
| −3 6 3 | 1.6677 | 55.02 | 2 | 207.9 | 3.0 | 108.3 | 3.8 |
| 5 2 2 | 1.6674 | 55.03 | 2 | 186.0 | 2.4 | 87.2 | 2.4 |
| 5 2 −4 | 1.6562 | 55.43 | 2 | 148.1 | 1.5 | 78.2 | 1.9 |
| 3 6 −4 | 1.6513 | 55.61 | 2 | 202.4 | 2.8 | 67.7 | 1.5 |
| 3 0 7 | 1.6459 | 55.81 | 2 | 310.0 | 6.5 | 205.0 | 13.2 |
| 3 −6 4 | 1.6405 | 56.01 | 2 | 287.0 | 5.6 | 183.7 | 10.6 |
| 1 4 −8 | 1.6404 | 56.01 | 2 | 314.9 | 6.7 | 206.1 | 13.3 |
| 5 −4 0 | 1.6390 | 56.07 | 2 | 183.8 | 2.3 | 141.9 | 6.3 |
| 3 6 2 | 1.6344 | 56.24 | 2 | 188.1 | 2.4 | 104.5 | 3.4 |
| −5 4 1 | 1.6324 | 56.31 | 2 | 254.0 | 4.3 | 135.0 | 5.7 |
| 3 0 −8 | 1.6158 | 56.94 | 2 | 282.6 | 5.2 | 195.5 | 11.7 |
| 1 −8 1 | 1.6121 | 57.09 | 2 | 188.7 | 2.3 | 146.6 | 6.5 |
| −2 4 7 | 1.6060 | 57.32 | 2 | 113.0 | 0.8 | 114.9 | 4.0 |
| 1 −8 0 | 1.6054 | 57.35 | 2 | 239.5 | 3.7 | 129.1 | 5.0 |
| 1 4 7 | 1.6035 | 57.42 | 2 | 277.8 | 4.9 | 189.5 | 10.8 |
| 5 2 3 | 1.5957 | 57.73 | 2 | 268.1 | 4.5 | 199.9 | 11.9 |
| 1 6 5 | 1.5940 | 57.80 | 2 | 83.0 | 0.4 | 80.9 | 2.0 |
| −3 6 4 | 1.5881 | 58.03 | 2 | 213.2 | 2.8 | 182.0 | 9.8 |
| 5 2 −5 | 1.5827 | 58.25 | 2 | 223.3 | 3.1 | 171.8 | 8.7 |
| 3 6 −5 | 1.5825 | 58.26 | 2 | 253.8 | 4.0 | 196.5 | 11.4 |
| 3 6 3 | 1.5628 | 59.06 | 2 | 235.4 | 3.3 | 175.4 | 8.9 |
| 6 0 −1 | 1.5492 | 59.63 | 2 | 203.9 | 2.4 | 184.4 | 9.7 |
| 2 −4 8 | 1.5267 | 60.60 | 2 | 191.8 | 2.1 | 200.5 | 11.1 |
| 2 8 −1 | 1.5188 | 60.95 | 2 | 210.4 | 2.5 | 176.6 | 8.6 |
| 2 8 −2 | 1.5144 | 61.15 | 2 | 101.8 | 0.6 | 90.8 | 2.3 |
| −2 4 8 | 1.4708 | 63.17 | 2 | 175.7 | 1.6 | 155.4 | 6.3 |
| 4 4 6 | 1.3772 | 68.02 | 2 | 193.0 | 1.6 | 102.4 | 2.5 |
| 4 −8 0 | 1.3543 | 69.33 | 2 | 224.9 | 2.1 | 146.3 | 4.9 |

### Ordering F1-216

DFT's static cell, in P1, has a = 9.297, b = 13.010 and c = 14.526 Å, with α = 95.8°, β = 94.5° and γ = 92.0°. No thermal expansion could be calculated for it, so that cell is used, and a warm sample's lines would shift.

#### Thermal motion

An atom of mass m has U = Σ E·e·e*/(m·ω²), averaged over the mesh's wave vectors and summed over the branches, where E is a mode's energy with its zero-point part and e the atom's part of its eigenvector. These come from the learned potential's harmonic phonons, on a mesh of 8×6×6. A finite mesh misses a little of the longest waves' motion. At 300 K the distinct sites have the following, in Å², with B = 8π²U for the mean.

| Element and Wyckoff letter | x | y | z | Least U | Middle | Greatest | Mean U | B |
| --- | --- | --- | --- | --- | --- | --- | --- | --- |
| Na a | 0.5981 | 0.8681 | 0.0094 | 0.0351 | 0.0594 | 0.0691 | 0.0545 | 4.30 |
| Al a | 0.9303 | 0.8013 | 0.1016 | 0.0308 | 0.0346 | 0.0892 | 0.0515 | 4.07 |
| Al a | 0.0055 | 0.4221 | 0.8833 | 0.0269 | 0.0305 | 0.0395 | 0.0323 | 2.55 |
| Al a | 0.3573 | 0.0890 | 0.9001 | 0.0273 | 0.0313 | 0.0480 | 0.0355 | 2.81 |
| Ti a | 0.1138 | 0.4717 | 0.5033 | 0.0301 | 0.0364 | 0.0491 | 0.0385 | 3.04 |
| Ti a | 0.6284 | 0.2354 | 0.6340 | 0.0300 | 0.0308 | 0.0359 | 0.0322 | 2.54 |
| Ti a | 0.5332 | 0.7646 | 0.2876 | 0.0358 | 0.0408 | 0.0562 | 0.0443 | 3.50 |
| Cl a | 0.7840 | 0.4483 | 0.8901 | 0.0268 | 0.0423 | 0.0576 | 0.0422 | 3.33 |
| Br a | 0.0210 | 0.5430 | 0.3726 | 0.0436 | 0.0695 | 0.1045 | 0.0725 | 5.72 |
| Cl a | 0.4123 | 0.4921 | 0.7843 | 0.0348 | 0.0483 | 0.0969 | 0.0600 | 4.74 |
| Cl a | 0.6889 | 0.1430 | 0.5101 | 0.0351 | 0.0503 | 0.0642 | 0.0499 | 3.94 |
| Br a | 0.0246 | 0.3022 | 0.4954 | 0.0315 | 0.0572 | 0.1163 | 0.0683 | 5.39 |
| Cl a | 0.3978 | 0.2500 | 0.8961 | 0.0277 | 0.0407 | 0.0560 | 0.0415 | 3.27 |
| Cl a | 0.1002 | 0.8647 | 0.0129 | 0.0286 | 0.0330 | 0.0979 | 0.0532 | 4.20 |
| Cl a | 0.4297 | 0.8213 | 0.1621 | 0.0364 | 0.0548 | 0.1458 | 0.0790 | 6.24 |
| Cl a | 0.4303 | 0.5400 | 0.0293 | 0.0334 | 0.0624 | 0.0776 | 0.0578 | 4.56 |
| Cl a | 0.6505 | 0.8913 | 0.3727 | 0.0464 | 0.0650 | 0.1406 | 0.0840 | 6.63 |
| Cl a | 0.7879 | 0.7020 | 0.0080 | 0.0425 | 0.0584 | 0.0966 | 0.0658 | 5.20 |
| Cl a | 0.6818 | 0.6469 | 0.2466 | 0.0514 | 0.0820 | 0.1483 | 0.0939 | 7.41 |
| Br a | 0.3798 | 0.2324 | 0.6368 | 0.0343 | 0.0496 | 0.0602 | 0.0480 | 3.79 |
| Cl a | 0.3476 | 0.4720 | 0.5046 | 0.0358 | 0.0567 | 0.1041 | 0.0655 | 5.17 |
| Cl a | 0.0575 | 0.7322 | 0.2007 | 0.0309 | 0.0612 | 0.3543 | 0.1488 | 11.75 |
| Cl a | 0.7257 | 0.1733 | 0.7564 | 0.0325 | 0.0542 | 0.0793 | 0.0553 | 4.37 |
| Br a | 0.7079 | 0.4055 | 0.6313 | 0.0314 | 0.0519 | 0.0593 | 0.0475 | 3.75 |
| Cl a | 0.3659 | 0.6996 | 0.3626 | 0.0365 | 0.0556 | 0.1246 | 0.0722 | 5.70 |
| Cl a | 0.0411 | 0.0595 | 0.6282 | 0.0451 | 0.0594 | 0.0716 | 0.0587 | 4.63 |
| Cl a | 0.0686 | 0.3300 | 0.7696 | 0.0385 | 0.0481 | 0.0647 | 0.0504 | 3.98 |
| Cl a | 0.8156 | 0.9325 | 0.1481 | 0.0330 | 0.0593 | 0.1629 | 0.0851 | 6.72 |
| Cl a | 0.1090 | 0.0820 | 0.8954 | 0.0298 | 0.0321 | 0.0650 | 0.0423 | 3.34 |
| Na a | 0.6013 | 0.3680 | 0.0116 | 0.0350 | 0.0590 | 0.0618 | 0.0519 | 4.10 |
| Al a | 0.9321 | 0.2922 | 0.0986 | 0.0278 | 0.0344 | 0.0983 | 0.0535 | 4.22 |
| Al a | 0.0066 | 0.9220 | 0.8822 | 0.0280 | 0.0305 | 0.0401 | 0.0328 | 2.59 |
| Al a | 0.3569 | 0.5885 | 0.8986 | 0.0269 | 0.0308 | 0.0475 | 0.0351 | 2.77 |
| Ti a | 0.1018 | 0.9638 | 0.5065 | 0.0295 | 0.0383 | 0.0475 | 0.0384 | 3.03 |
| Ti a | 0.6342 | 0.7385 | 0.6333 | 0.0296 | 0.0334 | 0.0389 | 0.0340 | 2.68 |
| Ti a | 0.5362 | 0.2720 | 0.2866 | 0.0311 | 0.0377 | 0.0509 | 0.0399 | 3.15 |
| Cl a | 0.7842 | 0.9455 | 0.8865 | 0.0273 | 0.0444 | 0.0558 | 0.0425 | 3.35 |
| Br a | 0.0087 | 0.0289 | 0.3725 | 0.0402 | 0.0658 | 0.0922 | 0.0661 | 5.22 |
| Cl a | 0.4146 | 0.9919 | 0.7867 | 0.0352 | 0.0472 | 0.0982 | 0.0602 | 4.75 |
| Cl a | 0.6941 | 0.6478 | 0.5085 | 0.0370 | 0.0584 | 0.0610 | 0.0521 | 4.12 |
| Cl a | 0.0235 | 0.8045 | 0.5060 | 0.0305 | 0.0740 | 0.1169 | 0.0738 | 5.83 |
| Cl a | 0.3974 | 0.7495 | 0.8948 | 0.0271 | 0.0407 | 0.0591 | 0.0423 | 3.34 |
| Cl a | 0.1002 | 0.3634 | 0.0129 | 0.0277 | 0.0332 | 0.0961 | 0.0523 | 4.13 |
| Cl a | 0.4298 | 0.3252 | 0.1601 | 0.0318 | 0.0509 | 0.1477 | 0.0768 | 6.06 |
| Cl a | 0.4284 | 0.0404 | 0.0312 | 0.0330 | 0.0622 | 0.0803 | 0.0585 | 4.62 |
| Cl a | 0.6457 | 0.4010 | 0.3732 | 0.0471 | 0.0579 | 0.1414 | 0.0822 | 6.49 |
| Cl a | 0.7857 | 0.2000 | 0.0021 | 0.0418 | 0.0538 | 0.0859 | 0.0605 | 4.78 |
| Cl a | 0.6896 | 0.1562 | 0.2489 | 0.0445 | 0.0859 | 0.1307 | 0.0870 | 6.87 |
| Br a | 0.3860 | 0.7313 | 0.6367 | 0.0372 | 0.0556 | 0.0585 | 0.0504 | 3.98 |
| Br a | 0.3510 | 0.9673 | 0.5067 | 0.0377 | 0.0498 | 0.0893 | 0.0590 | 4.66 |
| Cl a | 0.0617 | 0.2135 | 0.1892 | 0.0290 | 0.0583 | 0.4225 | 0.1699 | 13.42 |
| Cl a | 0.7309 | 0.6756 | 0.7555 | 0.0349 | 0.0522 | 0.0773 | 0.0548 | 4.33 |
| Cl a | 0.7063 | 0.8989 | 0.6321 | 0.0310 | 0.0596 | 0.0630 | 0.0512 | 4.04 |
| Br a | 0.3576 | 0.1995 | 0.3641 | 0.0333 | 0.0493 | 0.1104 | 0.0643 | 5.08 |
| Cl a | 0.0514 | 0.5617 | 0.6277 | 0.0464 | 0.0552 | 0.0746 | 0.0587 | 4.63 |
| Cl a | 0.0723 | 0.8298 | 0.7693 | 0.0388 | 0.0505 | 0.0635 | 0.0509 | 4.02 |
| Cl a | 0.8216 | 0.4219 | 0.1538 | 0.0322 | 0.0610 | 0.1840 | 0.0924 | 7.30 |
| Cl a | 0.1089 | 0.5818 | 0.8963 | 0.0291 | 0.0323 | 0.0673 | 0.0429 | 3.39 |

| T (K) | Mean U of Na | Mean U of Al | Mean U of Ti | Mean U of Cl | Mean U of Br |
| --- | --- | --- | --- | --- | --- |
| 0 | 0.0071 | 0.0040 | 0.0032 | 0.0062 | 0.0044 |
| 100 | 0.0192 | 0.0143 | 0.0132 | 0.0233 | 0.0203 |
| 200 | 0.0360 | 0.0271 | 0.0255 | 0.0450 | 0.0398 |
| 300 | 0.0532 | 0.0401 | 0.0379 | 0.0671 | 0.0595 |
| 400 | 0.0706 | 0.0532 | 0.0504 | 0.0892 | 0.0793 |
| 600 | 0.1056 | 0.0796 | 0.0754 | 0.1336 | 0.1188 |
| 900 | 0.1581 | 0.1191 | 0.1130 | 0.2002 | 0.1781 |

#### The strongest X-ray line, worked through

For 0 0 1, d = 14.4027 Å, so 2θ = 6.13° and sin θ/λ = 0.0347 per Å. Each element's sum is over its atoms in the calculated cell of 58, and holds their phases and thermal factors.

| Element | f (electrons) | Sum, real part | Imaginary part |
| --- | --- | --- | --- |
| Na | 10.78 | 1.984 | 0.131 |
| Al | 12.72 | 4.693 | −1.344 |
| Ti | 21.58 | −3.781 | 0.393 |
| Cl | 16.76 | 6.203 | −2.044 |
| Br | 34.65 | −5.992 | −0.072 |

Adding f times each sum gives |F| = 113.1 electrons. The line's strength is |F|² times the number of equivalent reflections, 2, times the Lorentz and polarisation factor (1 + cos²2θ)/(sin²θ·cos θ) = 696.2. Neutrons have the same form without the factor 1 + cos²2θ.

#### Lines

From 2θ = 3.1° to 70°, 257 distinct reflections reach 1% of the strongest for X-rays or for neutrons. These are the 150 strongest. Reflections that overlap are listed apart.

| h k l | d (Å) | 2θ (°) | Equivalents | X-ray F (electrons) | X-ray strength (strongest = 100) | Neutron F (fm) | Neutron strength (strongest = 100) |
| --- | --- | --- | --- | --- | --- | --- | --- |
| 0 0 1 | 14.4027 | 6.13 | 2 | 113.1 | 100.0 | 60.7 | 76.9 |
| 0 1 0 | 12.9302 | 6.83 | 2 | 34.7 | 7.6 | 7.5 | 1.0 |
| 0 1 −1 | 10.1661 | 8.69 | 2 | 37.0 | 5.3 | 8.9 | 0.8 |
| 1 0 0 | 9.2607 | 9.54 | 2 | 21.0 | 1.4 | 20.8 | 3.7 |
| 1 0 −1 | 8.0959 | 10.92 | 2 | 54.0 | 7.2 | 19.5 | 2.5 |
| 1 0 1 | 7.5153 | 11.77 | 2 | 38.1 | 3.0 | 32.9 | 6.2 |
| 1 1 0 | 7.3817 | 11.98 | 2 | 32.9 | 2.2 | 7.2 | 0.3 |
| 0 0 2 | 7.2014 | 12.28 | 2 | 83.1 | 13.3 | 27.6 | 4.0 |
| 0 2 0 | 6.4651 | 13.69 | 2 | 87.2 | 11.8 | 10.2 | 0.4 |
| 1 1 1 | 6.2594 | 14.14 | 2 | 52.2 | 4.0 | 12.1 | 0.6 |
| 1 0 −2 | 5.9240 | 14.94 | 2 | 117.1 | 17.8 | 26.0 | 2.4 |
| 0 2 1 | 5.6798 | 15.59 | 2 | 50.4 | 3.0 | 47.6 | 7.4 |
| 1 0 2 | 5.4724 | 16.18 | 2 | 156.9 | 27.1 | 18.9 | 1.1 |
| 1 −2 0 | 5.4102 | 16.37 | 2 | 187.0 | 37.6 | 11.4 | 0.4 |
| 1 2 0 | 5.1983 | 17.04 | 2 | 94.6 | 8.9 | 33.3 | 3.0 |
| 1 −2 1 | 5.1328 | 17.26 | 2 | 18.0 | 0.3 | 33.1 | 2.9 |
| 1 2 −1 | 5.1064 | 17.35 | 2 | 106.7 | 10.9 | 8.8 | 0.2 |
| 0 2 −2 | 5.0831 | 17.43 | 2 | 84.9 | 6.8 | 19.1 | 1.0 |
| −1 2 1 | 4.9992 | 17.73 | 2 | 135.6 | 16.8 | 36.1 | 3.3 |
| 1 1 2 | 4.8601 | 18.24 | 2 | 63.9 | 3.5 | 8.7 | 0.2 |
| 0 0 3 | 4.8009 | 18.47 | 2 | 85.9 | 6.2 | 22.5 | 1.2 |
| 1 2 1 | 4.6982 | 18.87 | 2 | 135.8 | 14.8 | 15.6 | 0.5 |
| 2 0 0 | 4.6303 | 19.15 | 2 | 110.4 | 9.5 | 21.8 | 1.0 |
| 0 2 2 | 4.5781 | 19.37 | 2 | 242.0 | 44.6 | 36.9 | 2.9 |
| 2 0 −1 | 4.5169 | 19.64 | 2 | 160.3 | 19.0 | 26.6 | 1.5 |
| 1 2 −2 | 4.5021 | 19.70 | 2 | 63.4 | 3.0 | 18.2 | 0.7 |
| 1 0 −3 | 4.4119 | 20.11 | 2 | 170.8 | 20.5 | 21.5 | 0.9 |
| 1 −2 2 | 4.4112 | 20.11 | 2 | 82.3 | 4.8 | 9.3 | 0.2 |
| −2 1 1 | 4.2757 | 20.76 | 2 | 59.3 | 2.3 | 7.2 | 0.1 |
| −1 2 2 | 4.2446 | 20.91 | 2 | 182.2 | 21.6 | 64.4 | 7.6 |
| 1 0 3 | 4.1267 | 21.52 | 2 | 126.3 | 9.8 | 15.4 | 0.4 |
| 0 2 −3 | 4.0637 | 21.85 | 2 | 130.8 | 10.1 | 28.9 | 1.4 |
| 0 3 −2 | 3.8820 | 22.89 | 2 | 66.0 | 2.3 | 5.7 | 0.1 |
| 2 −2 0 | 3.8426 | 23.13 | 2 | 85.6 | 3.9 | 23.9 | 0.9 |
| −2 1 2 | 3.8393 | 23.15 | 2 | 67.5 | 2.4 | 6.7 | 0.1 |
| 1 2 −3 | 3.7806 | 23.51 | 2 | 107.6 | 5.9 | 32.6 | 1.6 |
| 0 2 3 | 3.6744 | 24.20 | 2 | 135.6 | 8.8 | 56.9 | 4.5 |
| 1 −2 3 | 3.6645 | 24.27 | 2 | 284.2 | 38.5 | 60.9 | 5.1 |
| 0 0 4 | 3.6007 | 24.71 | 2 | 98.2 | 4.4 | 26.4 | 0.9 |
| −1 2 3 | 3.5216 | 25.27 | 2 | 257.6 | 29.0 | 111.5 | 15.9 |
| 2 2 1 | 3.4725 | 25.63 | 2 | 115.8 | 5.7 | 38.4 | 1.8 |
| 2 2 −2 | 3.4650 | 25.69 | 2 | 151.5 | 9.7 | 51.9 | 3.3 |
| −2 2 2 | 3.3978 | 26.21 | 2 | 92.7 | 3.5 | 49.8 | 3.0 |
| 0 2 −4 | 3.2960 | 27.03 | 2 | 44.4 | 0.7 | 44.5 | 2.2 |
| 0 4 0 | 3.2326 | 27.57 | 2 | 136.0 | 6.7 | 33.8 | 1.2 |
| 0 4 −1 | 3.2272 | 27.62 | 2 | 93.9 | 3.2 | 27.5 | 0.8 |
| 2 0 3 | 3.2046 | 27.82 | 2 | 81.8 | 2.4 | 52.4 | 2.9 |
| 1 2 −4 | 3.1586 | 28.23 | 2 | 86.7 | 2.6 | 44.8 | 2.1 |
| 2 2 2 | 3.1297 | 28.50 | 2 | 100.1 | 3.4 | 48.1 | 2.3 |
| 2 2 −3 | 3.1205 | 28.58 | 2 | 207.4 | 14.5 | 108.5 | 11.9 |
| 1 −4 0 | 3.0932 | 28.84 | 2 | 61.9 | 1.3 | 90.6 | 8.1 |
| 3 0 0 | 3.0869 | 28.90 | 2 | 461.5 | 70.1 | 258.3 | 65.9 |
| 0 4 1 | 3.0857 | 28.91 | 2 | 146.0 | 7.0 | 35.3 | 1.2 |
| 0 4 −2 | 3.0719 | 29.05 | 2 | 28.0 | 0.3 | 50.6 | 2.5 |
| 1 −4 1 | 3.0706 | 29.06 | 2 | 88.3 | 2.5 | 64.5 | 4.1 |
| 3 0 −1 | 3.0701 | 29.06 | 2 | 347.7 | 39.3 | 182.9 | 32.7 |
| 1 −2 4 | 3.0545 | 29.21 | 2 | 554.4 | 98.9 | 321.4 | 100.0 |
| 1 4 −1 | 3.0248 | 29.51 | 2 | 454.3 | 65.0 | 248.5 | 58.7 |
| 0 2 4 | 3.0142 | 29.61 | 2 | 6.3 | 0.0 | 82.4 | 6.4 |
| 1 4 0 | 3.0124 | 29.63 | 2 | 318.3 | 31.6 | 189.9 | 34.0 |
| −2 2 3 | 3.0080 | 29.68 | 2 | 40.7 | 0.5 | 74.9 | 5.3 |
| −1 4 1 | 2.9798 | 29.96 | 2 | 84.2 | 2.2 | 41.2 | 1.6 |
| 3 0 1 | 2.9691 | 30.07 | 2 | 113.6 | 3.9 | 82.1 | 6.2 |
| 2 0 −4 | 2.9620 | 30.15 | 2 | 83.1 | 2.1 | 53.3 | 2.6 |
| −1 2 4 | 2.9436 | 30.34 | 2 | 463.4 | 63.7 | 283.1 | 72.2 |
| 1 −4 2 | 2.9205 | 30.59 | 2 | 38.8 | 0.4 | 59.7 | 3.2 |
| 1 4 −2 | 2.9108 | 30.69 | 2 | 77.6 | 1.7 | 50.7 | 2.3 |
| 0 0 5 | 2.8805 | 31.02 | 2 | 14.2 | 0.1 | 51.5 | 2.3 |
| 1 4 1 | 2.8778 | 31.05 | 2 | 125.2 | 4.4 | 67.1 | 3.9 |
| 3 −2 0 | 2.8329 | 31.56 | 2 | 16.9 | 0.1 | 50.4 | 2.1 |
| −3 2 1 | 2.7950 | 32.00 | 2 | 89.5 | 2.1 | 78.0 | 5.0 |
| 3 −2 1 | 2.7645 | 32.36 | 2 | 104.6 | 2.8 | 16.8 | 0.2 |
| 2 2 3 | 2.7640 | 32.36 | 2 | 373.6 | 36.0 | 277.6 | 61.6 |
| 2 2 −4 | 2.7552 | 32.47 | 2 | 389.6 | 38.9 | 277.0 | 60.9 |
| 0 2 −5 | 2.7402 | 32.65 | 2 | 66.1 | 1.1 | 60.8 | 2.9 |
| 2 0 4 | 2.7362 | 32.70 | 2 | 152.2 | 5.8 | 56.7 | 2.5 |
| 2 −4 0 | 2.7051 | 33.09 | 2 | 424.5 | 44.3 | 283.7 | 61.7 |
| 1 0 5 | 2.6890 | 33.29 | 2 | 104.1 | 2.6 | 15.6 | 0.2 |
| 2 −4 1 | 2.6781 | 33.43 | 2 | 141.5 | 4.8 | 102.8 | 8.0 |
| −3 2 2 | 2.6627 | 33.63 | 2 | 191.7 | 8.7 | 49.3 | 1.8 |
| 2 4 −1 | 2.6181 | 34.22 | 2 | 135.0 | 4.2 | 42.2 | 1.3 |
| 3 −2 2 | 2.6106 | 34.32 | 2 | 23.6 | 0.1 | 74.5 | 4.0 |
| 2 4 0 | 2.5992 | 34.48 | 2 | 103.3 | 2.4 | 1.7 | 0.0 |
| 2 −4 2 | 2.5664 | 34.93 | 2 | 132.1 | 3.8 | 66.4 | 3.1 |
| 2 0 −5 | 2.5407 | 35.30 | 2 | 57.5 | 0.7 | 59.9 | 2.4 |
| −1 4 3 | 2.5178 | 35.63 | 2 | 118.9 | 3.0 | 13.5 | 0.1 |
| 2 4 1 | 2.5016 | 35.87 | 2 | 109.4 | 2.5 | 51.8 | 1.8 |
| −1 2 5 | 2.5014 | 35.87 | 2 | 126.5 | 3.3 | 10.8 | 0.1 |
| −3 2 3 | 2.4713 | 36.32 | 2 | 96.7 | 1.9 | 75.9 | 3.7 |
| 3 0 −4 | 2.4442 | 36.74 | 2 | 143.6 | 4.0 | 14.6 | 0.1 |
| 2 2 4 | 2.4301 | 36.96 | 2 | 226.1 | 9.9 | 147.2 | 13.6 |
| 2 2 −5 | 2.4223 | 37.08 | 2 | 211.1 | 8.5 | 147.7 | 13.6 |
| 1 4 3 | 2.4199 | 37.12 | 2 | 137.1 | 3.6 | 30.0 | 0.6 |
| 0 0 6 | 2.4005 | 37.43 | 2 | 127.3 | 3.0 | 68.0 | 2.8 |
| 2 −4 3 | 2.3982 | 37.47 | 2 | 137.0 | 3.5 | 36.7 | 0.8 |
| 2 4 2 | 2.3491 | 38.28 | 2 | 63.9 | 0.7 | 67.0 | 2.6 |
| 0 2 −6 | 2.3315 | 38.58 | 2 | 191.2 | 6.4 | 30.4 | 0.5 |
| 4 0 −1 | 2.3156 | 38.86 | 2 | 68.8 | 0.8 | 62.8 | 2.3 |
| 4 0 0 | 2.3152 | 38.87 | 2 | 128.9 | 2.9 | 42.6 | 1.0 |
| 2 −2 5 | 2.2988 | 39.15 | 2 | 113.4 | 2.2 | 20.7 | 0.2 |
| 1 0 6 | 2.2789 | 39.51 | 2 | 133.8 | 3.0 | 22.3 | 0.3 |
| −1 4 4 | 2.2659 | 39.75 | 2 | 112.6 | 2.1 | 28.9 | 0.5 |
| 4 0 −2 | 2.2584 | 39.88 | 2 | 155.4 | 3.9 | 18.9 | 0.2 |
| 1 4 −5 | 2.2245 | 40.52 | 2 | 115.2 | 2.1 | 9.7 | 0.0 |
| 2 2 5 | 2.1446 | 42.10 | 2 | 142.9 | 3.0 | 64.3 | 2.0 |
| 0 0 7 | 2.0575 | 43.97 | 2 | 235.6 | 7.3 | 122.1 | 6.8 |
| 4 2 −3 | 2.0493 | 44.16 | 2 | 143.8 | 2.7 | 19.0 | 0.2 |
| 1 6 1 | 2.0242 | 44.73 | 2 | 158.2 | 3.2 | 43.5 | 0.8 |
| 1 6 −3 | 1.9972 | 45.37 | 2 | 69.4 | 0.6 | 75.7 | 2.5 |
| 4 −2 3 | 1.9759 | 45.89 | 2 | 300.5 | 10.8 | 169.0 | 12.2 |
| 0 6 −4 | 1.9410 | 46.76 | 2 | 294.1 | 9.9 | 167.6 | 11.6 |
| −4 2 4 | 1.9197 | 47.31 | 2 | 422.5 | 19.8 | 209.4 | 17.7 |
| 0 6 3 | 1.8933 | 48.02 | 2 | 410.4 | 18.1 | 207.8 | 17.0 |
| 4 4 −1 | 1.8600 | 48.93 | 2 | 490.8 | 24.8 | 261.7 | 26.1 |
| 4 −2 4 | 1.8489 | 49.24 | 2 | 354.4 | 12.8 | 179.3 | 12.1 |
| 4 4 −2 | 1.8439 | 49.39 | 2 | 104.3 | 1.1 | 76.1 | 2.2 |
| 0 6 −5 | 1.8195 | 50.09 | 2 | 357.3 | 12.5 | 168.9 | 10.5 |
| 0 0 8 | 1.8003 | 50.66 | 2 | 366.0 | 12.8 | 202.2 | 14.7 |
| −4 2 5 | 1.7900 | 50.98 | 2 | 229.8 | 5.0 | 137.8 | 6.8 |
| 4 −4 3 | 1.7804 | 51.27 | 2 | 136.1 | 1.7 | 86.4 | 2.6 |
| 0 6 4 | 1.7692 | 51.62 | 2 | 228.2 | 4.7 | 132.9 | 6.2 |
| 4 −2 5 | 1.7186 | 53.26 | 2 | 126.2 | 1.4 | 111.0 | 4.1 |
| 5 2 −3 | 1.7130 | 53.45 | 2 | 121.4 | 1.2 | 80.2 | 2.1 |
| 0 6 −6 | 1.6944 | 54.08 | 2 | 75.5 | 0.5 | 87.4 | 2.5 |
| 5 2 2 | 1.6700 | 54.94 | 2 | 164.8 | 2.2 | 76.8 | 1.9 |
| −3 6 3 | 1.6664 | 55.07 | 2 | 204.3 | 3.3 | 112.8 | 4.0 |
| 3 0 7 | 1.6510 | 55.62 | 2 | 309.0 | 7.3 | 206.6 | 13.2 |
| 3 6 −4 | 1.6474 | 55.76 | 2 | 193.0 | 2.8 | 60.6 | 1.1 |
| 3 −6 4 | 1.6390 | 56.07 | 2 | 285.4 | 6.2 | 185.0 | 10.5 |
| 1 4 −8 | 1.6376 | 56.12 | 2 | 292.1 | 6.4 | 199.0 | 12.1 |
| 5 −4 0 | 1.6374 | 56.13 | 2 | 184.8 | 2.6 | 151.5 | 7.0 |
| 3 6 2 | 1.6369 | 56.14 | 2 | 169.3 | 2.2 | 102.4 | 3.2 |
| −5 4 1 | 1.6304 | 56.39 | 2 | 241.1 | 4.3 | 135.7 | 5.6 |
| 3 0 −8 | 1.6136 | 57.03 | 2 | 289.7 | 6.1 | 195.5 | 11.4 |
| 1 −8 1 | 1.6099 | 57.17 | 2 | 191.9 | 2.7 | 152.5 | 6.9 |
| 1 4 7 | 1.6085 | 57.23 | 2 | 292.2 | 6.2 | 195.2 | 11.3 |
| −2 4 7 | 1.6069 | 57.29 | 2 | 111.2 | 0.9 | 114.0 | 3.8 |
| 1 −8 0 | 1.6038 | 57.41 | 2 | 227.2 | 3.7 | 127.2 | 4.8 |
| 5 2 3 | 1.5991 | 57.59 | 2 | 282.4 | 5.7 | 214.5 | 13.5 |
| −3 6 4 | 1.5872 | 58.07 | 2 | 214.7 | 3.2 | 183.4 | 9.7 |
| 5 2 −5 | 1.5788 | 58.41 | 2 | 214.6 | 3.2 | 175.8 | 8.9 |
| 3 6 −5 | 1.5783 | 58.42 | 2 | 258.5 | 4.6 | 196.9 | 11.1 |
| 3 6 3 | 1.5661 | 58.93 | 2 | 246.4 | 4.1 | 185.6 | 9.7 |
| 6 0 −1 | 1.5481 | 59.68 | 2 | 205.4 | 2.8 | 188.2 | 9.8 |
| 2 −4 8 | 1.5272 | 60.58 | 2 | 195.8 | 2.4 | 204.5 | 11.3 |
| 2 8 −1 | 1.5176 | 61.00 | 2 | 208.4 | 2.7 | 177.0 | 8.4 |
| 2 8 −2 | 1.5124 | 61.24 | 2 | 93.2 | 0.5 | 99.9 | 2.7 |
| −2 4 8 | 1.4718 | 63.12 | 2 | 176.1 | 1.8 | 164.3 | 6.9 |
| 4 4 6 | 1.3820 | 67.75 | 2 | 169.7 | 1.4 | 98.9 | 2.3 |
| 4 −8 0 | 1.3525 | 69.43 | 2 | 222.0 | 2.3 | 146.8 | 4.8 |

### Ordering F1-804

DFT's static cell, in P1, has a = 9.296, b = 13.024 and c = 14.560 Å, with α = 95.4°, β = 94.7° and γ = 92.1°. No thermal expansion could be calculated for it, so that cell is used, and a warm sample's lines would shift.

#### Thermal motion

An atom of mass m has U = Σ E·e·e*/(m·ω²), averaged over the mesh's wave vectors and summed over the branches, where E is a mode's energy with its zero-point part and e the atom's part of its eigenvector. These come from the learned potential's harmonic phonons, on a mesh of 8×6×6. A finite mesh misses a little of the longest waves' motion. At 300 K the distinct sites have the following, in Å², with B = 8π²U for the mean.

| Element and Wyckoff letter | x | y | z | Least U | Middle | Greatest | Mean U | B |
| --- | --- | --- | --- | --- | --- | --- | --- | --- |
| Na a | 0.5981 | 0.8655 | 0.0086 | 0.0352 | 0.0618 | 0.0686 | 0.0552 | 4.36 |
| Al a | 0.9303 | 0.8029 | 0.1044 | 0.0321 | 0.0332 | 0.0826 | 0.0493 | 3.89 |
| Al a | 0.0044 | 0.4182 | 0.8845 | 0.0267 | 0.0303 | 0.0408 | 0.0326 | 2.57 |
| Al a | 0.3575 | 0.0879 | 0.9000 | 0.0281 | 0.0307 | 0.0533 | 0.0373 | 2.95 |
| Ti a | 0.1117 | 0.4696 | 0.4980 | 0.0326 | 0.0463 | 0.0604 | 0.0464 | 3.67 |
| Ti a | 0.6307 | 0.2435 | 0.6374 | 0.0283 | 0.0325 | 0.0405 | 0.0338 | 2.67 |
| Ti a | 0.5279 | 0.7590 | 0.2841 | 0.0306 | 0.0416 | 0.0497 | 0.0406 | 3.21 |
| Cl a | 0.7830 | 0.4440 | 0.8919 | 0.0269 | 0.0384 | 0.0603 | 0.0419 | 3.31 |
| Cl a | 0.0235 | 0.5376 | 0.3758 | 0.0537 | 0.0819 | 0.1449 | 0.0935 | 7.38 |
| Cl a | 0.4065 | 0.4899 | 0.7830 | 0.0354 | 0.0447 | 0.0963 | 0.0588 | 4.64 |
| Br a | 0.7010 | 0.1484 | 0.5067 | 0.0359 | 0.0457 | 0.0576 | 0.0464 | 3.67 |
| Cl a | 0.0309 | 0.3105 | 0.4943 | 0.0358 | 0.0818 | 0.1495 | 0.0890 | 7.03 |
| Cl a | 0.3981 | 0.2488 | 0.8956 | 0.0283 | 0.0421 | 0.0580 | 0.0428 | 3.38 |
| Cl a | 0.1009 | 0.8592 | 0.0124 | 0.0277 | 0.0334 | 0.0949 | 0.0520 | 4.10 |
| Cl a | 0.4269 | 0.8118 | 0.1557 | 0.0323 | 0.0537 | 0.1227 | 0.0695 | 5.49 |
| Cl a | 0.4319 | 0.5360 | 0.0276 | 0.0339 | 0.0613 | 0.0775 | 0.0576 | 4.55 |
| Br a | 0.6565 | 0.8960 | 0.3686 | 0.0442 | 0.0597 | 0.1190 | 0.0743 | 5.87 |
| Cl a | 0.7866 | 0.7007 | 0.0147 | 0.0441 | 0.0600 | 0.0817 | 0.0620 | 4.89 |
| Cl a | 0.6753 | 0.6397 | 0.2479 | 0.0482 | 0.0722 | 0.1593 | 0.0932 | 7.36 |
| Br a | 0.3813 | 0.2346 | 0.6333 | 0.0378 | 0.0563 | 0.0697 | 0.0546 | 4.31 |
| Cl a | 0.3458 | 0.4731 | 0.5016 | 0.0368 | 0.0601 | 0.1247 | 0.0738 | 5.83 |
| Cl a | 0.0538 | 0.7370 | 0.2077 | 0.0324 | 0.0642 | 0.3106 | 0.1357 | 10.72 |
| Cl a | 0.7230 | 0.1778 | 0.7598 | 0.0345 | 0.0510 | 0.0799 | 0.0551 | 4.35 |
| Cl a | 0.7054 | 0.4032 | 0.6363 | 0.0301 | 0.0562 | 0.0755 | 0.0539 | 4.26 |
| Cl a | 0.3598 | 0.7003 | 0.3622 | 0.0340 | 0.0526 | 0.1462 | 0.0776 | 6.13 |
| Cl a | 0.0562 | 0.0604 | 0.6245 | 0.0543 | 0.0626 | 0.0810 | 0.0660 | 5.21 |
| Cl a | 0.0659 | 0.3280 | 0.7704 | 0.0396 | 0.0490 | 0.0640 | 0.0509 | 4.02 |
| Cl a | 0.8197 | 0.9372 | 0.1446 | 0.0339 | 0.0621 | 0.1438 | 0.0799 | 6.31 |
| Cl a | 0.1095 | 0.0809 | 0.8976 | 0.0286 | 0.0324 | 0.0704 | 0.0438 | 3.46 |
| Na a | 0.5997 | 0.3636 | 0.0142 | 0.0356 | 0.0600 | 0.0640 | 0.0532 | 4.20 |
| Al a | 0.9322 | 0.2922 | 0.1020 | 0.0303 | 0.0335 | 0.0917 | 0.0518 | 4.09 |
| Al a | 0.0072 | 0.9210 | 0.8835 | 0.0261 | 0.0317 | 0.0376 | 0.0318 | 2.51 |
| Al a | 0.3553 | 0.5855 | 0.8977 | 0.0272 | 0.0308 | 0.0467 | 0.0349 | 2.76 |
| Ti a | 0.1130 | 0.9705 | 0.5000 | 0.0334 | 0.0411 | 0.0631 | 0.0459 | 3.62 |
| Ti a | 0.6290 | 0.7388 | 0.6305 | 0.0281 | 0.0310 | 0.0341 | 0.0311 | 2.46 |
| Ti a | 0.5281 | 0.2661 | 0.2884 | 0.0308 | 0.0429 | 0.0506 | 0.0414 | 3.27 |
| Cl a | 0.7852 | 0.9453 | 0.8883 | 0.0262 | 0.0441 | 0.0503 | 0.0402 | 3.17 |
| Cl a | 0.0214 | 0.0382 | 0.3786 | 0.0515 | 0.0782 | 0.1080 | 0.0792 | 6.26 |
| Cl a | 0.4131 | 0.9924 | 0.7863 | 0.0355 | 0.0466 | 0.1135 | 0.0652 | 5.15 |
| Cl a | 0.6924 | 0.6500 | 0.5069 | 0.0328 | 0.0560 | 0.0662 | 0.0517 | 4.08 |
| Cl a | 0.0305 | 0.8117 | 0.4959 | 0.0367 | 0.0743 | 0.1217 | 0.0776 | 6.12 |
| Cl a | 0.3952 | 0.7465 | 0.8933 | 0.0276 | 0.0410 | 0.0542 | 0.0409 | 3.23 |
| Cl a | 0.1009 | 0.3574 | 0.0131 | 0.0278 | 0.0327 | 0.0909 | 0.0504 | 3.98 |
| Cl a | 0.4251 | 0.3225 | 0.1621 | 0.0331 | 0.0516 | 0.1560 | 0.0802 | 6.34 |
| Cl a | 0.4304 | 0.0379 | 0.0304 | 0.0364 | 0.0617 | 0.0880 | 0.0620 | 4.90 |
| Br a | 0.6550 | 0.4016 | 0.3764 | 0.0449 | 0.0573 | 0.0908 | 0.0643 | 5.08 |
| Cl a | 0.7855 | 0.1975 | 0.0079 | 0.0409 | 0.0533 | 0.0854 | 0.0599 | 4.73 |
| Cl a | 0.6766 | 0.1489 | 0.2477 | 0.0428 | 0.0736 | 0.1367 | 0.0844 | 6.66 |
| Br a | 0.3801 | 0.7361 | 0.6308 | 0.0335 | 0.0593 | 0.0629 | 0.0519 | 4.10 |
| Cl a | 0.3465 | 0.9725 | 0.4988 | 0.0382 | 0.0623 | 0.1240 | 0.0749 | 5.91 |
| Cl a | 0.0589 | 0.2172 | 0.1975 | 0.0303 | 0.0605 | 0.3875 | 0.1595 | 12.59 |
| Br a | 0.7284 | 0.6699 | 0.7612 | 0.0311 | 0.0469 | 0.0565 | 0.0448 | 3.54 |
| Br a | 0.7113 | 0.9088 | 0.6318 | 0.0285 | 0.0494 | 0.0618 | 0.0466 | 3.68 |
| Cl a | 0.3596 | 0.2032 | 0.3637 | 0.0343 | 0.0526 | 0.1342 | 0.0737 | 5.82 |
| Br a | 0.0459 | 0.5646 | 0.6297 | 0.0434 | 0.0633 | 0.0742 | 0.0603 | 4.76 |
| Cl a | 0.0730 | 0.8324 | 0.7697 | 0.0355 | 0.0457 | 0.0674 | 0.0495 | 3.91 |
| Cl a | 0.8241 | 0.4243 | 0.1516 | 0.0334 | 0.0625 | 0.1743 | 0.0901 | 7.11 |
| Cl a | 0.1074 | 0.5781 | 0.8984 | 0.0280 | 0.0336 | 0.0645 | 0.0420 | 3.32 |

| T (K) | Mean U of Na | Mean U of Al | Mean U of Ti | Mean U of Cl | Mean U of Br |
| --- | --- | --- | --- | --- | --- |
| 0 | 0.0072 | 0.0040 | 0.0033 | 0.0063 | 0.0042 |
| 100 | 0.0195 | 0.0141 | 0.0138 | 0.0239 | 0.0189 |
| 200 | 0.0366 | 0.0268 | 0.0268 | 0.0462 | 0.0371 |
| 300 | 0.0542 | 0.0396 | 0.0399 | 0.0688 | 0.0554 |
| 400 | 0.0719 | 0.0526 | 0.0530 | 0.0916 | 0.0738 |
| 600 | 0.1075 | 0.0786 | 0.0793 | 0.1371 | 0.1106 |
| 900 | 0.1611 | 0.1177 | 0.1189 | 0.2055 | 0.1658 |

#### The strongest X-ray line, worked through

For 0 0 1, d = 14.4433 Å, so 2θ = 6.11° and sin θ/λ = 0.0346 per Å. Each element's sum is over its atoms in the calculated cell of 58, and holds their phases and thermal factors.

| Element | f (electrons) | Sum, real part | Imaginary part |
| --- | --- | --- | --- |
| Na | 10.78 | 1.983 | 0.142 |
| Al | 12.72 | 4.677 | −1.306 |
| Ti | 21.58 | −3.767 | 0.468 |
| Cl | 16.76 | 5.201 | 0.669 |
| Br | 34.65 | −5.006 | −2.531 |

Adding f times each sum gives |F| = 119.0 electrons. The line's strength is |F|² times the number of equivalent reflections, 2, times the Lorentz and polarisation factor (1 + cos²2θ)/(sin²θ·cos θ) = 700.2. Neutrons have the same form without the factor 1 + cos²2θ.

#### Lines

From 2θ = 3.1° to 70°, 260 distinct reflections reach 1% of the strongest for X-rays or for neutrons. These are the 150 strongest. Reflections that overlap are listed apart.

| h k l | d (Å) | 2θ (°) | Equivalents | X-ray F (electrons) | X-ray strength (strongest = 100) | Neutron F (fm) | Neutron strength (strongest = 100) |
| --- | --- | --- | --- | --- | --- | --- | --- |
| 0 0 1 | 14.4433 | 6.11 | 2 | 119.0 | 100.0 | 54.6 | 62.6 |
| 1 0 0 | 9.2556 | 9.55 | 2 | 100.8 | 29.3 | 17.4 | 2.6 |
| 0 1 1 | 9.2109 | 9.59 | 2 | 32.0 | 2.9 | 6.6 | 0.4 |
| 1 0 −1 | 8.1155 | 10.89 | 2 | 39.7 | 3.5 | 19.7 | 2.6 |
| 1 0 1 | 7.5058 | 11.78 | 2 | 78.9 | 11.7 | 23.6 | 3.2 |
| 1 1 0 | 7.3773 | 11.99 | 2 | 33.0 | 2.0 | 9.1 | 0.5 |
| 0 0 2 | 7.2217 | 12.25 | 2 | 56.8 | 5.6 | 38.1 | 7.7 |
| 0 2 0 | 6.4771 | 13.66 | 2 | 94.0 | 12.3 | 10.7 | 0.5 |
| 1 1 1 | 6.2640 | 14.13 | 2 | 61.7 | 5.0 | 8.5 | 0.3 |
| 0 2 −1 | 6.1358 | 14.42 | 2 | 60.4 | 4.6 | 7.8 | 0.2 |
| 0 1 2 | 6.0632 | 14.60 | 2 | 47.4 | 2.7 | 4.8 | 0.1 |
| 1 0 −2 | 5.9464 | 14.89 | 2 | 61.3 | 4.4 | 31.3 | 3.5 |
| 0 2 1 | 5.7075 | 15.51 | 2 | 76.1 | 6.2 | 49.6 | 8.1 |
| 1 0 2 | 5.4705 | 16.19 | 2 | 116.9 | 13.5 | 19.2 | 1.1 |
| 1 −2 0 | 5.4212 | 16.34 | 2 | 171.5 | 28.5 | 12.8 | 0.5 |
| −1 1 2 | 5.3025 | 16.71 | 2 | 45.1 | 1.9 | 9.5 | 0.3 |
| 1 2 0 | 5.1992 | 17.04 | 2 | 91.0 | 7.4 | 40.3 | 4.5 |
| 1 −2 1 | 5.1275 | 17.28 | 2 | 23.7 | 0.5 | 29.2 | 2.3 |
| 1 2 −1 | 5.1008 | 17.37 | 2 | 104.0 | 9.2 | 16.8 | 0.7 |
| 0 2 −2 | 5.0719 | 17.47 | 2 | 132.6 | 14.9 | 25.6 | 1.7 |
| −1 2 1 | 5.0249 | 17.64 | 2 | 158.0 | 20.7 | 31.5 | 2.6 |
| 1 1 2 | 4.8689 | 18.21 | 2 | 59.1 | 2.7 | 12.2 | 0.4 |
| 0 0 3 | 4.8144 | 18.41 | 2 | 85.5 | 5.6 | 24.9 | 1.5 |
| 1 2 1 | 4.7068 | 18.84 | 2 | 140.2 | 14.2 | 4.9 | 0.1 |
| 2 0 0 | 4.6278 | 19.16 | 2 | 93.1 | 6.1 | 32.5 | 2.3 |
| 0 2 2 | 4.6054 | 19.26 | 2 | 177.0 | 21.7 | 48.8 | 5.2 |
| 2 0 −1 | 4.5212 | 19.62 | 2 | 202.8 | 27.4 | 22.2 | 1.0 |
| 1 0 −3 | 4.4296 | 20.03 | 2 | 184.8 | 21.8 | 13.6 | 0.4 |
| 1 −2 2 | 4.4009 | 20.16 | 2 | 65.4 | 2.7 | 12.1 | 0.3 |
| 2 0 1 | 4.3012 | 20.63 | 2 | 74.9 | 3.4 | 11.7 | 0.3 |
| −1 2 2 | 4.2729 | 20.77 | 2 | 116.4 | 8.0 | 71.2 | 9.5 |
| 1 0 3 | 4.1286 | 21.51 | 2 | 84.4 | 3.9 | 8.2 | 0.1 |
| 0 2 −3 | 4.0564 | 21.89 | 2 | 154.3 | 12.6 | 32.7 | 1.8 |
| 1 2 2 | 3.9882 | 22.27 | 2 | 71.3 | 2.6 | 19.2 | 0.6 |
| 2 −2 0 | 3.8472 | 23.10 | 2 | 103.3 | 5.1 | 21.3 | 0.7 |
| 1 2 −3 | 3.7775 | 23.53 | 2 | 128.6 | 7.5 | 27.1 | 1.1 |
| 2 −2 1 | 3.7048 | 24.00 | 2 | 75.8 | 2.5 | 19.9 | 0.6 |
| 0 2 3 | 3.6965 | 24.06 | 2 | 43.5 | 0.8 | 56.0 | 4.4 |
| 1 −2 3 | 3.6560 | 24.33 | 2 | 309.3 | 40.7 | 62.4 | 5.4 |
| 0 0 4 | 3.6108 | 24.64 | 2 | 94.7 | 3.7 | 26.2 | 0.9 |
| −1 2 3 | 3.5461 | 25.09 | 2 | 253.6 | 25.6 | 107.1 | 14.9 |
| 2 0 −3 | 3.4893 | 25.51 | 2 | 80.8 | 2.5 | 25.5 | 0.8 |
| 2 2 1 | 3.4726 | 25.63 | 2 | 161.1 | 9.9 | 37.5 | 1.8 |
| 2 2 −2 | 3.4627 | 25.71 | 2 | 180.8 | 12.4 | 46.7 | 2.7 |
| −2 2 2 | 3.4151 | 26.07 | 2 | 57.5 | 1.2 | 45.6 | 2.5 |
| 2 −2 2 | 3.3761 | 26.38 | 2 | 104.2 | 3.9 | 15.1 | 0.3 |
| 0 2 −4 | 3.2922 | 27.06 | 2 | 79.6 | 2.2 | 38.8 | 1.7 |
| 1 0 4 | 3.2703 | 27.25 | 2 | 71.1 | 1.7 | 42.8 | 2.0 |
| 0 4 0 | 3.2385 | 27.52 | 2 | 104.8 | 3.6 | 18.0 | 0.4 |
| 0 4 −1 | 3.2274 | 27.62 | 2 | 111.8 | 4.1 | 20.0 | 0.4 |
| 2 0 3 | 3.2020 | 27.84 | 2 | 42.1 | 0.6 | 56.2 | 3.4 |
| 1 2 −4 | 3.1578 | 28.24 | 2 | 132.9 | 5.5 | 39.8 | 1.6 |
| 2 2 2 | 3.1320 | 28.48 | 2 | 75.7 | 1.7 | 58.8 | 3.5 |
| 2 2 −3 | 3.1199 | 28.59 | 2 | 134.9 | 5.5 | 100.3 | 10.2 |
| 1 −4 0 | 3.1001 | 28.77 | 2 | 133.9 | 5.4 | 81.6 | 6.6 |
| 3 0 0 | 3.0852 | 28.92 | 2 | 456.5 | 61.5 | 261.0 | 67.3 |
| 1 −4 1 | 3.0716 | 29.05 | 2 | 57.4 | 1.0 | 66.2 | 4.3 |
| 3 0 −1 | 3.0714 | 29.05 | 2 | 359.6 | 37.8 | 176.6 | 30.5 |
| 0 4 −2 | 3.0679 | 29.08 | 2 | 43.0 | 0.5 | 49.8 | 2.4 |
| 1 −2 4 | 3.0488 | 29.27 | 2 | 544.3 | 85.2 | 321.8 | 100.0 |
| 0 2 4 | 3.0316 | 29.44 | 2 | 73.6 | 1.5 | 69.2 | 4.6 |
| −2 2 3 | 3.0260 | 29.50 | 2 | 81.6 | 1.9 | 65.0 | 4.0 |
| 1 4 −1 | 3.0239 | 29.52 | 2 | 427.7 | 51.7 | 241.1 | 55.2 |
| 1 4 0 | 3.0153 | 29.60 | 2 | 375.8 | 39.6 | 197.8 | 37.0 |
| −1 4 1 | 2.9921 | 29.84 | 2 | 86.1 | 2.0 | 44.5 | 1.8 |
| 2 −2 3 | 2.9854 | 29.91 | 2 | 103.9 | 3.0 | 20.4 | 0.4 |
| 2 0 −4 | 2.9732 | 30.03 | 2 | 86.1 | 2.0 | 64.4 | 3.8 |
| 3 0 1 | 2.9656 | 30.11 | 2 | 83.2 | 1.9 | 83.8 | 6.4 |
| −1 2 4 | 2.9635 | 30.13 | 2 | 483.8 | 63.3 | 280.8 | 72.1 |
| 1 −4 2 | 2.9170 | 30.62 | 2 | 22.3 | 0.1 | 66.1 | 3.9 |
| 1 4 −2 | 2.9072 | 30.73 | 2 | 49.2 | 0.6 | 68.4 | 4.1 |
| 0 0 5 | 2.8887 | 30.93 | 2 | 49.8 | 0.6 | 46.4 | 1.9 |
| 1 4 1 | 2.8844 | 30.98 | 2 | 86.2 | 1.9 | 62.3 | 3.4 |
| 3 −2 0 | 2.8347 | 31.54 | 2 | 11.2 | 0.0 | 47.9 | 1.9 |
| 1 2 4 | 2.8050 | 31.88 | 2 | 99.8 | 2.4 | 14.9 | 0.2 |
| −3 2 1 | 2.8010 | 31.92 | 2 | 60.0 | 0.9 | 80.9 | 5.4 |
| 2 2 3 | 2.7677 | 32.32 | 2 | 374.1 | 32.5 | 271.5 | 59.1 |
| 2 2 −4 | 2.7560 | 32.46 | 2 | 404.1 | 37.6 | 288.4 | 66.1 |
| 3 2 0 | 2.7385 | 32.67 | 2 | 107.6 | 2.6 | 35.0 | 1.0 |
| 2 0 4 | 2.7353 | 32.71 | 2 | 125.1 | 3.5 | 56.5 | 2.5 |
| 2 −4 0 | 2.7106 | 33.02 | 2 | 432.4 | 41.5 | 287.5 | 63.7 |
| 1 −4 3 | 2.6857 | 33.33 | 2 | 42.2 | 0.4 | 53.7 | 2.2 |
| 2 −4 1 | 2.6790 | 33.42 | 2 | 111.2 | 2.7 | 81.2 | 5.0 |
| −3 2 2 | 2.6721 | 33.51 | 2 | 153.4 | 5.1 | 53.3 | 2.1 |
| 2 4 −1 | 2.6166 | 34.24 | 2 | 142.4 | 4.2 | 46.8 | 1.6 |
| 3 −2 2 | 2.6066 | 34.38 | 2 | 55.3 | 0.6 | 72.6 | 3.8 |
| 2 4 0 | 2.5996 | 34.47 | 2 | 120.8 | 2.9 | 18.6 | 0.2 |
| 2 −4 2 | 2.5638 | 34.97 | 2 | 73.9 | 1.1 | 80.9 | 4.5 |
| 2 0 −5 | 2.5507 | 35.15 | 2 | 29.0 | 0.2 | 71.8 | 3.5 |
| −1 4 3 | 2.5338 | 35.40 | 2 | 126.6 | 3.1 | 21.4 | 0.3 |
| −1 2 5 | 2.5174 | 35.64 | 2 | 154.6 | 4.5 | 12.7 | 0.1 |
| 3 0 3 | 2.5019 | 35.86 | 2 | 103.9 | 2.0 | 20.2 | 0.3 |
| −3 2 3 | 2.4827 | 36.15 | 2 | 109.3 | 2.2 | 65.5 | 2.8 |
| 3 0 −4 | 2.4518 | 36.62 | 2 | 149.6 | 4.0 | 14.7 | 0.1 |
| 2 2 4 | 2.4344 | 36.89 | 2 | 251.5 | 11.0 | 146.9 | 13.6 |
| 1 4 3 | 2.4297 | 36.97 | 2 | 134.4 | 3.1 | 26.9 | 0.5 |
| 2 2 −5 | 2.4242 | 37.05 | 2 | 216.3 | 8.1 | 127.8 | 10.2 |
| 0 0 6 | 2.4072 | 37.33 | 2 | 86.7 | 1.3 | 62.8 | 2.4 |
| 2 −4 3 | 2.3936 | 37.55 | 2 | 159.8 | 4.3 | 31.0 | 0.6 |
| 2 4 2 | 2.3534 | 38.21 | 2 | 100.3 | 1.6 | 68.6 | 2.8 |
| 0 2 −6 | 2.3313 | 38.59 | 2 | 156.0 | 3.8 | 36.6 | 0.8 |
| 4 0 0 | 2.3139 | 38.89 | 2 | 122.3 | 2.3 | 54.0 | 1.7 |
| −3 2 4 | 2.2703 | 39.67 | 2 | 126.8 | 2.4 | 44.5 | 1.1 |
| 0 2 6 | 2.1884 | 41.22 | 2 | 22.5 | 0.1 | 63.8 | 2.1 |
| 2 2 5 | 2.1491 | 42.01 | 2 | 107.2 | 1.5 | 70.9 | 2.5 |
| 0 0 7 | 2.0633 | 43.84 | 2 | 248.9 | 7.3 | 122.1 | 6.9 |
| 1 6 1 | 2.0289 | 44.63 | 2 | 136.0 | 2.1 | 55.9 | 1.4 |
| 3 4 2 | 2.0226 | 44.77 | 2 | 128.3 | 1.9 | 11.3 | 0.1 |
| 1 6 −3 | 1.9947 | 45.43 | 2 | 74.9 | 0.6 | 73.6 | 2.3 |
| 4 −2 3 | 1.9725 | 45.97 | 2 | 318.8 | 10.8 | 168.3 | 12.0 |
| 1 −4 6 | 1.9630 | 46.21 | 2 | 154.3 | 2.5 | 38.2 | 0.6 |
| 0 6 −4 | 1.9374 | 46.85 | 2 | 337.2 | 11.6 | 182.7 | 13.7 |
| −4 2 4 | 1.9277 | 47.11 | 2 | 417.0 | 17.5 | 213.5 | 18.6 |
| 0 6 3 | 1.9025 | 47.77 | 2 | 396.1 | 15.3 | 205.0 | 16.7 |
| 4 4 −1 | 1.8585 | 48.97 | 2 | 504.0 | 23.5 | 266.4 | 27.1 |
| 5 0 −1 | 1.8563 | 49.03 | 2 | 105.9 | 1.0 | 74.4 | 2.1 |
| 4 −2 4 | 1.8454 | 49.34 | 2 | 333.6 | 10.1 | 172.8 | 11.2 |
| 0 6 −5 | 1.8157 | 50.21 | 2 | 312.5 | 8.5 | 152.2 | 8.5 |
| 0 0 8 | 1.8054 | 50.51 | 2 | 377.8 | 12.3 | 201.7 | 14.7 |
| −4 2 5 | 1.7984 | 50.72 | 2 | 256.5 | 5.6 | 129.8 | 6.1 |
| 0 6 4 | 1.7788 | 51.32 | 2 | 270.3 | 6.1 | 136.0 | 6.5 |
| 4 −4 3 | 1.7778 | 51.35 | 2 | 114.6 | 1.1 | 86.4 | 2.6 |
| 4 −2 5 | 1.7154 | 53.37 | 2 | 94.5 | 0.7 | 117.3 | 4.6 |
| 5 2 −3 | 1.7130 | 53.44 | 2 | 80.2 | 0.5 | 75.7 | 1.9 |
| 0 6 −6 | 1.6906 | 54.21 | 2 | 79.7 | 0.5 | 106.9 | 3.7 |
| −3 6 3 | 1.6750 | 54.76 | 2 | 164.9 | 1.9 | 105.7 | 3.6 |
| 5 2 2 | 1.6685 | 54.99 | 2 | 171.4 | 2.1 | 59.5 | 1.1 |
| 5 2 −4 | 1.6533 | 55.54 | 2 | 150.9 | 1.6 | 90.8 | 2.6 |
| 3 0 7 | 1.6509 | 55.63 | 2 | 315.9 | 6.9 | 202.4 | 12.7 |
| 3 6 −4 | 1.6453 | 55.83 | 2 | 218.5 | 3.3 | 70.4 | 1.5 |
| 5 −4 0 | 1.6388 | 56.07 | 2 | 165.5 | 1.9 | 146.3 | 6.5 |
| 1 4 −8 | 1.6364 | 56.16 | 2 | 324.2 | 7.1 | 210.0 | 13.5 |
| 3 −6 4 | 1.6362 | 56.17 | 2 | 282.5 | 5.4 | 186.9 | 10.7 |
| −5 4 1 | 1.6333 | 56.28 | 2 | 265.5 | 4.7 | 132.6 | 5.3 |
| 3 0 −8 | 1.6200 | 56.78 | 2 | 291.5 | 5.6 | 198.4 | 11.8 |
| −2 4 7 | 1.6180 | 56.86 | 2 | 97.8 | 0.6 | 112.7 | 3.8 |
| 1 4 7 | 1.6162 | 56.93 | 2 | 288.0 | 5.4 | 196.4 | 11.5 |
| 1 −8 1 | 1.6118 | 57.10 | 2 | 159.3 | 1.7 | 141.6 | 6.0 |
| 1 −8 0 | 1.6072 | 57.28 | 2 | 265.9 | 4.6 | 133.3 | 5.3 |
| 5 2 3 | 1.5978 | 57.64 | 2 | 277.5 | 4.9 | 217.3 | 13.8 |
| −3 6 4 | 1.5965 | 57.70 | 2 | 238.9 | 3.6 | 185.9 | 10.1 |
| 5 2 −5 | 1.5802 | 58.35 | 2 | 230.9 | 3.3 | 173.8 | 8.7 |
| 3 6 −5 | 1.5762 | 58.51 | 2 | 258.9 | 4.1 | 200.9 | 11.6 |
| 3 6 3 | 1.5689 | 58.81 | 2 | 257.4 | 4.0 | 191.7 | 10.4 |
| 6 0 −1 | 1.5480 | 59.69 | 2 | 210.0 | 2.6 | 186.1 | 9.6 |
| 2 −4 8 | 1.5244 | 60.71 | 2 | 191.1 | 2.1 | 204.9 | 11.4 |
| 2 8 −1 | 1.5181 | 60.98 | 2 | 221.0 | 2.7 | 190.7 | 9.8 |
| −2 4 8 | 1.4818 | 62.65 | 2 | 208.5 | 2.3 | 161.1 | 6.7 |
| 4 4 −8 | 1.3780 | 67.97 | 2 | 164.1 | 1.2 | 98.4 | 2.2 |
| 4 −8 0 | 1.3553 | 69.27 | 2 | 223.4 | 2.1 | 150.0 | 5.0 |

### Limits

As a test, six supercells were drawn from the harmonic phonons' own distribution of displacements, with zero-point motion. This is the rms force that the harmonic constants miss in them, as a share of the whole, at the first of 100, 300 and 600 K where it passes 40%. The test's supercell is smaller than the phonons', and has harmonic constants of its own. A large share need not shift an element's mean frequency much.

| T (K) | All atoms of ordering F1-1070 | Na | Al | Ti | Cl | Br |
| --- | --- | --- | --- | --- | --- | --- |
| 300 | 47% | 48% | 30% | 35% | 55% | 52% |

| T (K) | All atoms of ordering F1-533 | Na | Al | Ti | Cl | Br |
| --- | --- | --- | --- | --- | --- | --- |
| 300 | 50% | 51% | 33% | 39% | 58% | 55% |

| T (K) | All atoms of ordering F1-216 | Na | Al | Ti | Cl | Br |
| --- | --- | --- | --- | --- | --- | --- |
| 300 | 51% | 46% | 34% | 36% | 59% | 60% |

| T (K) | All atoms of ordering F1-804 | Na | Al | Ti | Cl | Br |
| --- | --- | --- | --- | --- | --- | --- |
| 100 | 26% | 47% | 22% | 20% | 29% | 34% |
| 300 | 50% | 56% | 33% | 40% | 58% | 58% |

Texture, absorption, anomalous scattering and diffuse scattering are left out. No thermal expansion could be calculated for ordering F1-1070, so its cell is the static one, and a warm sample's lines would shift. No thermal expansion could be calculated for ordering F1-533, so its cell is the static one, and a warm sample's lines would shift. No thermal expansion could be calculated for ordering F1-216, so its cell is the static one, and a warm sample's lines would shift. No thermal expansion could be calculated for ordering F1-804, so its cell is the static one, and a warm sample's lines would shift. Each ordering is periodic, so lines that come only from its order would be weaker, broader or absent in a disordered sample. With the force constants interpolated between the supercell's own wave vectors, ordering F1-1070 has imaginary modes down to 0.14i THz, which are left out of any sum that meets them. At q = (1/6, 0, 0) in the conventional cell's reciprocal axes, interpolation gives 0.14i THz, and a supercell that holds that wave vector gives 0.22 THz. So that mode is an artefact of the interpolation. With the force constants interpolated between the supercell's own wave vectors, ordering F1-533 has imaginary modes down to 0.14i THz, which are left out of any sum that meets them. At q = (1/6, 0, 0) in the conventional cell's reciprocal axes, interpolation gives 0.14i THz, and a supercell that holds that wave vector gives 0.23 THz. So that mode is an artefact of the interpolation. With the force constants interpolated between the supercell's own wave vectors, ordering F1-216 has imaginary modes down to 0.11i THz, which are left out of any sum that meets them. At q = (1/6, 0, 0) in the conventional cell's reciprocal axes, interpolation gives 0.11i THz, and a supercell that holds that wave vector gives 0.23 THz. So that mode is an artefact of the interpolation. With the force constants interpolated between the supercell's own wave vectors, ordering F1-804 has imaginary modes down to 0.13i THz, which are left out of any sum that meets them. At q = (−1/13, 1/13, −3/13) in the conventional cell's reciprocal axes, interpolation gives 0.13i THz, and a supercell that holds that wave vector gives 0.22 THz. So that mode is an artefact of the interpolation. In ordering F1-1070 47% of the rms force at 300 K isn't harmonic, so its values at that temperature and above are rough. In ordering F1-533 50% of the rms force at 300 K isn't harmonic, so its values at that temperature and above are rough. In ordering F1-216 51% of the rms force at 300 K isn't harmonic, so its values at that temperature and above are rough. In ordering F1-804 50% of the rms force at 300 K isn't harmonic, so its values at that temperature and above are rough. For Na in ordering F1-804 47% of the rms force isn't harmonic at 100 K, so that element's motion is rough from there. No separate long-range electric term is added to the phonons, so the splitting of longitudinal from transverse optical modes is missing at Γ and rough near it.

## Local structure and the atoms' vibrations of polymorph F1

The phonons here are calculated in the learned interatomic potential that was used for the structure search.

Total scattering and X-ray absorption fine structure see distances between atoms, blurred by vibration. Neighbours tend to move together, so the blur is less than their separate motions would give. For two atoms joined by the unit vector d, the mean square relative displacement is σ² = d·U₁·d + d·U₂·d − 2⟨(d·u₁)(d·u₂)⟩, where U is an atom's own mean square displacement and the last term is summed over all the phonons with their phases.

Polymorph F1 is an ensemble of orderings. This covers ordering F1-1070 (P1, 58 atoms), ordering F1-533 (P1, 58 atoms), ordering F1-216 (P1, 58 atoms) and ordering F1-804 (P1, 58 atoms), which stand for 47%, 15%, 15% and 13% of its weight at 300 K, each for itself and for any uncalculated orderings that are assigned to it.

### Ordering F1-1070

The phonons are the learned potential's, from a supercell of 1508 atoms and a mesh of 8×6×6 wave vectors. Distances are those of its static structure, with no thermal expansion.

#### Near contacts

Each row is a set of contacts that symmetry makes equal, in the first shell of its two elements. Two elements are listed if their shortest distance is within 1.25 times the larger of their nearest-neighbour distances. A shell ends at the widest gap in their distances that begins within 1.35 times the shortest. σ² is in Å². The last column is the share of the two atoms' separate motion at 300 K that their moving together removes.

| Pair | Length (Å) | In the primitive cell | σ² at 20 K | σ² at 100 K | σ² at 200 K | σ² at 300 K | σ² at 450 K | σ² at 600 K | Correlation |
| --- | --- | --- | --- | --- | --- | --- | --- | --- | --- |
| Na–Cl | 2.742 | 1 | 0.0069 | 0.0089 | 0.0142 | 0.0201 | 0.0294 | 0.0388 | 77% |
| Na–Cl | 2.750 | 1 | 0.0071 | 0.0095 | 0.0151 | 0.0216 | 0.0316 | 0.0417 | 78% |
| Na–Cl | 2.784 | 1 | 0.0076 | 0.0104 | 0.0170 | 0.0243 | 0.0357 | 0.0472 | 80% |
| Na–Cl | 2.796 | 1 | 0.0076 | 0.0106 | 0.0173 | 0.0249 | 0.0365 | 0.0483 | 76% |
| Na–Cl | 2.799 | 1 | 0.0079 | 0.0112 | 0.0185 | 0.0266 | 0.0392 | 0.0518 | 73% |
| Na–Cl | 2.807 | 1 | 0.0079 | 0.0109 | 0.0180 | 0.0259 | 0.0380 | 0.0503 | 73% |
| Na–Cl | 2.820 | 1 | 0.0081 | 0.0116 | 0.0192 | 0.0277 | 0.0407 | 0.0539 | 72% |
| Na–Cl | 2.824 | 1 | 0.0083 | 0.0120 | 0.0201 | 0.0290 | 0.0426 | 0.0565 | 75% |
| Na–Cl | 2.831 | 1 | 0.0084 | 0.0125 | 0.0210 | 0.0304 | 0.0448 | 0.0593 | 73% |
| Na–Cl | 2.832 | 1 | 0.0084 | 0.0119 | 0.0199 | 0.0287 | 0.0422 | 0.0560 | 71% |
| Na–Cl | 2.919 | 1 | 0.0100 | 0.0161 | 0.0282 | 0.0412 | 0.0610 | 0.0809 | 61% |
| Na–Br | 3.059 | 1 | 0.0090 | 0.0169 | 0.0306 | 0.0449 | 0.0668 | 0.0887 | 65% |
| Al–Cl | 2.067 | 1 | 0.0020 | 0.0020 | 0.0021 | 0.0023 | 0.0028 | 0.0035 | 97% |
| Al–Cl | 2.067 | 1 | 0.0020 | 0.0020 | 0.0021 | 0.0023 | 0.0028 | 0.0035 | 97% |
| Al–Cl | 2.076 | 1 | 0.0020 | 0.0020 | 0.0021 | 0.0024 | 0.0029 | 0.0036 | 97% |
| Al–Cl | 2.077 | 1 | 0.0020 | 0.0020 | 0.0021 | 0.0024 | 0.0029 | 0.0036 | 97% |
| Al–Cl | 2.077 | 1 | 0.0020 | 0.0020 | 0.0021 | 0.0023 | 0.0029 | 0.0035 | 96% |
| Al–Cl | 2.079 | 1 | 0.0020 | 0.0020 | 0.0021 | 0.0024 | 0.0029 | 0.0036 | 97% |
| Al–Cl | 2.097 | 1 | 0.0021 | 0.0021 | 0.0022 | 0.0025 | 0.0032 | 0.0039 | 96% |
| Al–Cl | 2.099 | 1 | 0.0021 | 0.0021 | 0.0023 | 0.0026 | 0.0032 | 0.0039 | 96% |
| Al–Cl | 2.114 | 1 | 0.0022 | 0.0022 | 0.0023 | 0.0027 | 0.0034 | 0.0042 | 98% |
| Al–Cl | 2.114 | 1 | 0.0022 | 0.0022 | 0.0023 | 0.0027 | 0.0033 | 0.0041 | 95% |
| Al–Cl | 2.114 | 1 | 0.0022 | 0.0022 | 0.0023 | 0.0027 | 0.0034 | 0.0042 | 98% |
| Al–Cl | 2.116 | 1 | 0.0022 | 0.0022 | 0.0024 | 0.0027 | 0.0034 | 0.0042 | 97% |
| Al–Cl | 2.117 | 1 | 0.0022 | 0.0022 | 0.0023 | 0.0027 | 0.0034 | 0.0042 | 95% |
| Al–Cl | 2.119 | 1 | 0.0022 | 0.0022 | 0.0024 | 0.0027 | 0.0034 | 0.0043 | 97% |
| Al–Cl | 2.123 | 1 | 0.0022 | 0.0022 | 0.0024 | 0.0027 | 0.0035 | 0.0043 | 96% |
| Al–Cl | 2.123 | 1 | 0.0022 | 0.0022 | 0.0024 | 0.0027 | 0.0035 | 0.0043 | 97% |
| Al–Cl | 2.227 | 1 | 0.0028 | 0.0029 | 0.0033 | 0.0040 | 0.0053 | 0.0068 | 94% |
| Al–Cl | 2.231 | 1 | 0.0028 | 0.0029 | 0.0033 | 0.0041 | 0.0054 | 0.0069 | 94% |
| Al–Cl | 2.232 | 1 | 0.0028 | 0.0029 | 0.0033 | 0.0041 | 0.0054 | 0.0069 | 93% |
| Al–Cl | 2.235 | 1 | 0.0029 | 0.0029 | 0.0034 | 0.0041 | 0.0055 | 0.0070 | 93% |
| Al–Cl | 2.292 | 1 | 0.0033 | 0.0034 | 0.0041 | 0.0052 | 0.0071 | 0.0091 | 92% |
| Al–Cl | 2.293 | 1 | 0.0033 | 0.0034 | 0.0041 | 0.0052 | 0.0071 | 0.0091 | 92% |
| Al–Cl | 2.297 | 1 | 0.0033 | 0.0034 | 0.0041 | 0.0052 | 0.0072 | 0.0092 | 92% |
| Al–Cl | 2.299 | 1 | 0.0033 | 0.0035 | 0.0042 | 0.0054 | 0.0073 | 0.0095 | 92% |
| Ti–Cl | 2.157 | 1 | 0.0017 | 0.0017 | 0.0018 | 0.0021 | 0.0027 | 0.0034 | 97% |
| Ti–Cl | 2.158 | 1 | 0.0017 | 0.0017 | 0.0019 | 0.0021 | 0.0027 | 0.0034 | 97% |
| Ti–Cl | 2.159 | 1 | 0.0017 | 0.0017 | 0.0019 | 0.0021 | 0.0027 | 0.0034 | 98% |
| Ti–Cl | 2.163 | 1 | 0.0017 | 0.0017 | 0.0019 | 0.0022 | 0.0028 | 0.0035 | 98% |
| Ti–Cl | 2.166 | 1 | 0.0017 | 0.0018 | 0.0019 | 0.0022 | 0.0028 | 0.0035 | 97% |
| Ti–Cl | 2.166 | 1 | 0.0017 | 0.0018 | 0.0019 | 0.0022 | 0.0028 | 0.0035 | 98% |
| Ti–Cl | 2.167 | 1 | 0.0017 | 0.0017 | 0.0019 | 0.0022 | 0.0028 | 0.0035 | 97% |
| Ti–Cl | 2.167 | 1 | 0.0017 | 0.0018 | 0.0019 | 0.0022 | 0.0028 | 0.0035 | 97% |
| Ti–Cl | 2.168 | 1 | 0.0017 | 0.0018 | 0.0019 | 0.0022 | 0.0028 | 0.0035 | 97% |
| Ti–Cl | 2.168 | 1 | 0.0017 | 0.0018 | 0.0019 | 0.0022 | 0.0028 | 0.0035 | 96% |
| Ti–Cl | 2.168 | 1 | 0.0017 | 0.0018 | 0.0019 | 0.0022 | 0.0028 | 0.0035 | 98% |
| Ti–Cl | 2.168 | 1 | 0.0017 | 0.0018 | 0.0019 | 0.0022 | 0.0028 | 0.0035 | 96% |
| Ti–Cl | 2.169 | 1 | 0.0017 | 0.0018 | 0.0019 | 0.0022 | 0.0028 | 0.0035 | 97% |
| Ti–Cl | 2.170 | 1 | 0.0017 | 0.0018 | 0.0019 | 0.0022 | 0.0028 | 0.0035 | 98% |
| Ti–Cl | 2.170 | 1 | 0.0018 | 0.0018 | 0.0019 | 0.0022 | 0.0029 | 0.0036 | 97% |
| Ti–Cl | 2.200 | 1 | 0.0019 | 0.0019 | 0.0021 | 0.0024 | 0.0032 | 0.0040 | 97% |
| Ti–Br | 2.300 | 1 | 0.0015 | 0.0015 | 0.0018 | 0.0022 | 0.0030 | 0.0038 | 98% |
| Ti–Br | 2.304 | 1 | 0.0015 | 0.0015 | 0.0018 | 0.0022 | 0.0030 | 0.0038 | 97% |
| Ti–Br | 2.311 | 1 | 0.0015 | 0.0016 | 0.0019 | 0.0023 | 0.0031 | 0.0040 | 97% |
| Ti–Br | 2.315 | 1 | 0.0015 | 0.0016 | 0.0018 | 0.0023 | 0.0031 | 0.0040 | 98% |
| Ti–Br | 2.315 | 1 | 0.0015 | 0.0016 | 0.0019 | 0.0023 | 0.0031 | 0.0040 | 97% |
| Ti–Br | 2.315 | 1 | 0.0015 | 0.0016 | 0.0019 | 0.0023 | 0.0031 | 0.0040 | 97% |
| Ti–Br | 2.320 | 1 | 0.0016 | 0.0016 | 0.0019 | 0.0024 | 0.0032 | 0.0041 | 97% |
| Ti–Br | 2.337 | 1 | 0.0016 | 0.0017 | 0.0020 | 0.0025 | 0.0034 | 0.0043 | 97% |

Where a shell is narrow, a measurement sees its thermal σ² and the static variance of its lengths added together. By kind, and split at any gap of over 0.2 Å, these are:

| Pair | Contacts in the primitive cell | Mean length (Å) | Static variance (Å²) | Thermal σ² at 20 K (Å²) | At 300 K | Range of lengths (Å) | Range of σ² at 300 K |
| --- | --- | --- | --- | --- | --- | --- | --- |
| Na–Cl | 11 | 2.809 | 0.0020 | 0.0080 | 0.0273 | 2.742 to 2.919 | 0.0201 to 0.0412 |
| Na–Br | 1 | 3.059 | 0.0000 | 0.0090 | 0.0449 | 3.059 to 3.059 | 0.0449 to 0.0449 |
| Al–Cl | 24 | 2.154 | 0.0066 | 0.0024 | 0.0032 | 2.067 to 2.299 | 0.0023 to 0.0054 |
| Ti–Cl | 16 | 2.168 | 0.0001 | 0.0017 | 0.0022 | 2.157 to 2.200 | 0.0021 to 0.0024 |
| Ti–Br | 8 | 2.315 | 0.0001 | 0.0015 | 0.0023 | 2.300 to 2.337 | 0.0022 to 0.0025 |

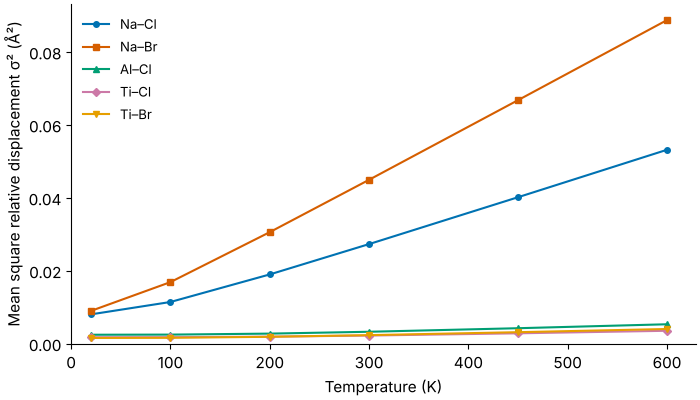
The mean σ² of each kind of near contact in ordering F1-1070. A stiff bond has a small value that rises slowly.

#### Pair distribution

Every pair within 13.5 Å adds a Gaussian of variance σ² at its distance. With ρᵢⱼ(r) the pairs of two elements per Å and per atom, each counted from both of its atoms, ρ the atoms per Å³ and w an element's weight, G(r) = Σ wᵢ·wⱼ·ρᵢⱼ(r)/(⟨w⟩²·r) − 4πr·ρ. Here ρ = 1/29.923. For X-rays w is taken as the atomic number, and for neutrons it is the natural element's scattering length in pymatgen's table. That length is negative for Ti, whose pairs with the other elements give negative peaks. At 300 K, in 1/Å²:

| r (Å) | X-rays | neutrons |
| --- | --- | --- |
| 1.20 | −0.50 | −0.50 |
| 1.30 | −0.55 | −0.55 |
| 1.40 | −0.59 | −0.59 |
| 1.50 | −0.63 | −0.63 |
| 1.60 | −0.67 | −0.67 |
| 1.70 | −0.71 | −0.71 |
| 1.80 | −0.76 | −0.76 |
| 1.90 | −0.80 | −0.80 |
| 2.00 | −0.61 | −0.58 |
| 2.10 | 1.08 | −0.10 |
| 2.20 | 1.34 | −1.51 |
| 2.30 | 1.32 | −1.08 |
| 2.40 | −0.50 | −1.01 |
| 2.50 | −1.01 | −1.00 |
| 2.60 | −1.01 | −0.97 |
| 2.70 | −0.99 | −0.93 |
| 2.80 | −0.99 | −0.92 |
| 2.90 | −1.04 | −0.98 |
| 3.00 | −1.10 | −1.02 |
| 3.10 | −1.08 | −0.95 |
| 3.20 | −0.91 | −0.59 |
| 3.30 | −0.42 | 0.38 |
| 3.40 | 0.53 | 2.16 |
| 3.50 | 1.67 | 3.93 |
| 3.60 | 2.35 | 4.32 |
| 3.70 | 2.24 | 3.39 |
| 3.80 | 1.64 | 2.31 |
| 3.90 | 0.98 | 1.53 |
| 4.00 | 0.51 | 0.91 |
| 4.10 | 0.21 | 0.35 |
| 4.20 | 0.04 | −0.16 |
| 4.30 | −0.05 | −0.59 |
| 4.40 | −0.15 | −0.93 |
| 4.50 | −0.30 | −1.16 |
| 4.60 | −0.50 | −1.29 |
| 4.70 | −0.72 | −1.32 |
| 4.80 | −0.88 | −1.28 |
| 4.90 | −0.94 | −1.17 |
| 5.00 | −0.91 | −1.03 |
| 5.10 | −0.79 | −0.88 |
| 5.20 | −0.63 | −0.75 |
| 5.30 | −0.44 | −0.66 |
| 5.40 | −0.24 | −0.62 |
| 5.50 | −0.08 | −0.64 |
| 5.60 | 0.00 | −0.73 |
| 5.70 | 0.01 | −0.78 |
| 5.80 | −0.02 | −0.71 |
| 5.90 | −0.02 | −0.46 |
| 6.00 | 0.05 | −0.03 |
| 6.10 | 0.23 | 0.53 |
| 6.20 | 0.49 | 1.11 |
| 6.30 | 0.78 | 1.62 |
| 6.40 | 1.00 | 1.95 |
| 6.50 | 1.08 | 2.04 |
| 6.60 | 1.00 | 1.86 |
| 6.70 | 0.78 | 1.48 |
| 6.80 | 0.49 | 1.00 |
| 6.90 | 0.19 | 0.53 |
| 7.00 | −0.04 | 0.17 |
| 7.10 | −0.19 | −0.07 |
| 7.20 | −0.27 | −0.21 |
| 7.30 | −0.29 | −0.31 |
| 7.40 | −0.27 | −0.41 |
| 7.50 | −0.22 | −0.55 |
| 7.60 | −0.16 | −0.70 |
| 7.70 | −0.14 | −0.84 |
| 7.80 | −0.15 | −0.92 |
| 7.90 | −0.18 | −0.90 |
| 8.00 | −0.21 | −0.79 |

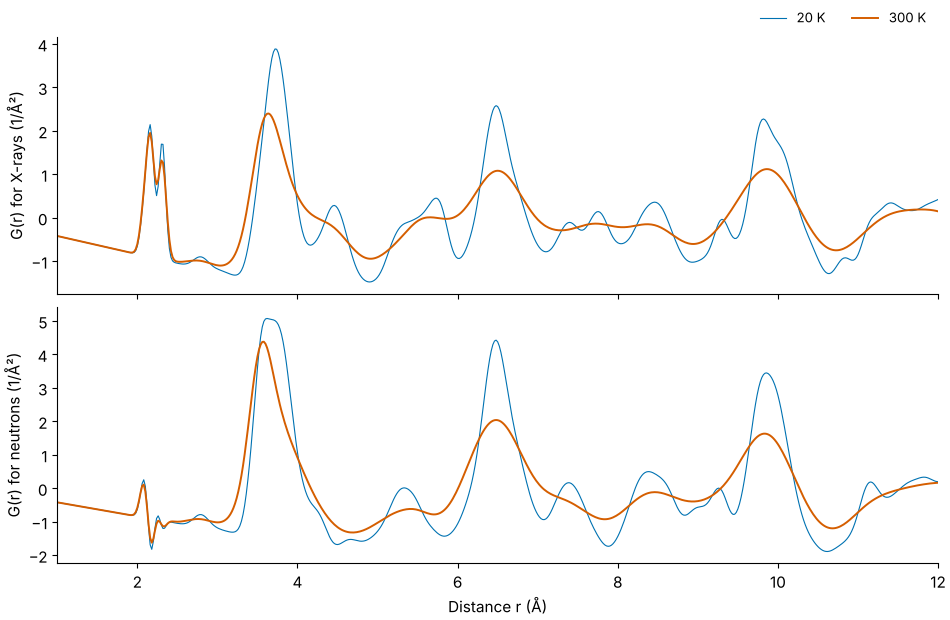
The reduced pair distribution function of ordering F1-1070 at 20 and 300 K, weighted for X-rays and for neutrons. The peaks' widths come from harmonic vibration alone, with no instrument's blur.

#### Kinetic energies and isotopes

An atom's kinetic energy K is half of its share of every mode's energy, and its mean force constant is its mass times its mean square angular frequency. K exceeds the classical 3kT/2 by an amount that, when hot, goes as the force constant over the mass, so among one element's sites the stiffest draws the heavy isotopes most. Modes too soft to count elsewhere are given their classical energy here. For a nominal isotope one unit heavier than the element's mean mass m, whether or not it has one, ln β = (K/kT − 3/2)/(m + 1), to first order in the mass. For the first site below at 300 K that is (40.374/25.852 − 1.5)/(22.99 + 1) = 2.57×10⁻³. Between two phases at equilibrium the difference of their 1000 ln β is the vibrational part of the fractionation, per thousand. In the heaviest elements the nucleus's size matters more.

| Element | Atoms | Nearest neighbour (Å) | K at 20 K (meV) | K at 300 K | K at 600 K | Force constant (N/m) | 1000 ln β at 300 K | At 600 K |
| --- | --- | --- | --- | --- | --- | --- | --- | --- |
| Na | 1 | 2.750 | 12.836 | 40.374 | 78.362 | 29 | 2.57 | 0.65 |
| Na | 1 | 2.742 | 12.861 | 40.394 | 78.372 | 30 | 2.61 | 0.66 |
| Al | 1 | 2.077 | 34.031 | 50.587 | 83.899 | 279 | 16.33 | 4.38 |
| Al | 1 | 2.067 | 33.572 | 50.189 | 83.668 | 268 | 15.78 | 4.22 |
| Al | 1 | 2.076 | 34.039 | 50.513 | 83.849 | 276 | 16.22 | 4.35 |
| Al | 1 | 2.077 | 34.182 | 50.641 | 83.925 | 280 | 16.40 | 4.40 |
| Al | 1 | 2.067 | 33.625 | 50.206 | 83.675 | 268 | 15.80 | 4.23 |
| Al | 1 | 2.079 | 34.004 | 50.503 | 83.842 | 276 | 16.21 | 4.34 |
| Cl | 1 | 2.097 | 15.908 | 42.222 | 79.367 | 104 | 3.65 | 0.96 |
| Cl | 1 | 2.079 | 15.016 | 42.267 | 79.405 | 106 | 3.70 | 0.98 |
| Cl | 1 | 2.168 | 14.611 | 42.089 | 79.296 | 100 | 3.51 | 0.92 |
| Cl | 1 | 2.114 | 15.903 | 42.142 | 79.317 | 101 | 3.57 | 0.93 |
| Cl | 1 | 2.227 | 17.608 | 42.383 | 79.412 | 105 | 3.83 | 0.98 |
| Cl | 1 | 2.123 | 14.985 | 41.977 | 79.231 | 96 | 3.40 | 0.89 |
| Cl | 1 | 2.159 | 15.249 | 42.276 | 79.397 | 105 | 3.71 | 0.98 |
| Cl | 1 | 2.116 | 15.582 | 42.150 | 79.323 | 101 | 3.58 | 0.94 |
| Cl | 1 | 2.166 | 14.747 | 42.177 | 79.344 | 102 | 3.61 | 0.95 |
| Cl | 1 | 2.166 | 14.990 | 42.132 | 79.317 | 101 | 3.56 | 0.93 |
| Cl | 1 | 2.169 | 14.960 | 42.120 | 79.310 | 100 | 3.55 | 0.93 |
| Cl | 1 | 2.077 | 14.532 | 42.191 | 79.367 | 104 | 3.62 | 0.96 |
| Cl | 1 | 2.168 | 14.916 | 42.117 | 79.309 | 100 | 3.54 | 0.93 |
| Cl | 1 | 2.157 | 15.097 | 42.264 | 79.391 | 105 | 3.70 | 0.97 |
| Cl | 1 | 2.170 | 14.651 | 42.094 | 79.297 | 100 | 3.52 | 0.92 |
| Cl | 1 | 2.067 | 15.513 | 42.395 | 79.477 | 110 | 3.84 | 1.02 |
| Cl | 1 | 2.114 | 15.384 | 42.138 | 79.319 | 101 | 3.57 | 0.94 |
| Cl | 1 | 2.232 | 17.618 | 42.358 | 79.398 | 105 | 3.80 | 0.98 |
| Cl | 1 | 2.099 | 15.811 | 42.198 | 79.353 | 103 | 3.63 | 0.95 |
| Cl | 1 | 2.168 | 14.535 | 42.118 | 79.311 | 100 | 3.54 | 0.93 |
| Cl | 1 | 2.076 | 15.040 | 42.291 | 79.419 | 107 | 3.73 | 0.99 |
| Cl | 1 | 2.167 | 14.575 | 42.134 | 79.320 | 101 | 3.56 | 0.94 |
| Cl | 1 | 2.117 | 15.656 | 42.081 | 79.285 | 99 | 3.51 | 0.92 |
| Cl | 1 | 2.231 | 17.629 | 42.383 | 79.412 | 105 | 3.83 | 0.98 |
| Cl | 1 | 2.200 | 14.510 | 41.857 | 79.163 | 92 | 3.27 | 0.85 |
| Cl | 1 | 2.123 | 15.092 | 41.993 | 79.238 | 96 | 3.41 | 0.89 |
| Cl | 1 | 2.119 | 15.382 | 42.086 | 79.289 | 99 | 3.51 | 0.92 |
| Cl | 1 | 2.163 | 14.795 | 42.194 | 79.353 | 103 | 3.63 | 0.95 |
| Cl | 1 | 2.167 | 14.877 | 42.170 | 79.338 | 102 | 3.60 | 0.95 |
| Cl | 1 | 2.077 | 14.393 | 42.186 | 79.366 | 104 | 3.62 | 0.96 |
| Cl | 1 | 2.170 | 15.052 | 42.121 | 79.311 | 100 | 3.55 | 0.93 |
| Cl | 1 | 2.168 | 15.021 | 42.130 | 79.316 | 101 | 3.56 | 0.93 |
| Cl | 1 | 2.158 | 15.062 | 42.248 | 79.383 | 105 | 3.68 | 0.97 |
| Cl | 1 | 2.067 | 15.317 | 42.365 | 79.462 | 110 | 3.81 | 1.01 |
| Cl | 1 | 2.114 | 15.679 | 42.189 | 79.345 | 102 | 3.62 | 0.95 |
| Cl | 1 | 2.235 | 17.712 | 42.371 | 79.404 | 105 | 3.81 | 0.98 |
| Ti | 1 | 2.168 | 28.664 | 47.578 | 82.196 | 359 | 6.97 | 1.84 |
| Ti | 1 | 2.166 | 28.694 | 47.600 | 82.208 | 360 | 6.98 | 1.84 |
| Ti | 1 | 2.157 | 28.557 | 47.890 | 82.391 | 375 | 7.21 | 1.91 |
| Ti | 1 | 2.167 | 28.754 | 48.316 | 82.636 | 394 | 7.55 | 2.01 |
| Ti | 1 | 2.168 | 28.697 | 47.590 | 82.202 | 359 | 6.98 | 1.84 |
| Ti | 1 | 2.158 | 28.636 | 47.884 | 82.381 | 374 | 7.21 | 1.91 |
| Br | 1 | 2.315 | 8.870 | 40.096 | 78.234 | 87 | 0.63 | 0.16 |
| Br | 1 | 2.315 | 9.286 | 40.135 | 78.253 | 89 | 0.65 | 0.17 |
| Br | 1 | 2.337 | 8.910 | 40.057 | 78.212 | 84 | 0.61 | 0.16 |
| Br | 1 | 2.311 | 9.301 | 40.140 | 78.256 | 90 | 0.65 | 0.17 |
| Br | 1 | 2.320 | 9.318 | 40.114 | 78.242 | 88 | 0.64 | 0.16 |
| Br | 1 | 2.300 | 9.099 | 40.177 | 78.276 | 92 | 0.67 | 0.17 |
| Br | 1 | 2.304 | 9.303 | 40.165 | 78.270 | 91 | 0.66 | 0.17 |
| Br | 1 | 2.315 | 9.147 | 40.106 | 78.239 | 87 | 0.64 | 0.16 |

### Ordering F1-533

The phonons are the learned potential's, from a supercell of 1508 atoms and a mesh of 8×6×6 wave vectors. Distances are those of its static structure, with no thermal expansion.

#### Near contacts

Each row is a set of contacts that symmetry makes equal, in the first shell of its two elements. Two elements are listed if their shortest distance is within 1.25 times the larger of their nearest-neighbour distances. A shell ends at the widest gap in their distances that begins within 1.35 times the shortest. σ² is in Å². The last column is the share of the two atoms' separate motion at 300 K that their moving together removes.

| Pair | Length (Å) | In the primitive cell | σ² at 20 K | σ² at 100 K | σ² at 200 K | σ² at 300 K | σ² at 450 K | σ² at 600 K | Correlation |
| --- | --- | --- | --- | --- | --- | --- | --- | --- | --- |
| Na–Cl | 2.743 | 1 | 0.0069 | 0.0091 | 0.0144 | 0.0204 | 0.0298 | 0.0394 | 77% |
| Na–Cl | 2.752 | 1 | 0.0071 | 0.0094 | 0.0150 | 0.0214 | 0.0313 | 0.0414 | 76% |
| Na–Cl | 2.792 | 1 | 0.0077 | 0.0105 | 0.0173 | 0.0247 | 0.0363 | 0.0480 | 78% |
| Na–Cl | 2.794 | 1 | 0.0077 | 0.0107 | 0.0175 | 0.0250 | 0.0368 | 0.0487 | 78% |
| Na–Cl | 2.806 | 1 | 0.0078 | 0.0110 | 0.0182 | 0.0261 | 0.0384 | 0.0508 | 74% |
| Na–Cl | 2.817 | 1 | 0.0079 | 0.0110 | 0.0182 | 0.0261 | 0.0384 | 0.0508 | 71% |
| Na–Cl | 2.821 | 1 | 0.0082 | 0.0118 | 0.0198 | 0.0285 | 0.0420 | 0.0556 | 73% |
| Na–Cl | 2.823 | 1 | 0.0081 | 0.0114 | 0.0190 | 0.0273 | 0.0402 | 0.0532 | 71% |
| Na–Cl | 2.832 | 1 | 0.0084 | 0.0123 | 0.0206 | 0.0298 | 0.0439 | 0.0581 | 71% |
| Na–Cl | 2.837 | 1 | 0.0085 | 0.0124 | 0.0208 | 0.0301 | 0.0443 | 0.0587 | 71% |
| Na–Cl | 2.871 | 1 | 0.0089 | 0.0135 | 0.0231 | 0.0335 | 0.0494 | 0.0655 | 65% |
| Na–Cl | 2.899 | 1 | 0.0095 | 0.0149 | 0.0258 | 0.0376 | 0.0556 | 0.0737 | 64% |
| Al–Cl | 2.068 | 1 | 0.0020 | 0.0020 | 0.0021 | 0.0023 | 0.0028 | 0.0035 | 97% |
| Al–Cl | 2.068 | 1 | 0.0020 | 0.0020 | 0.0021 | 0.0023 | 0.0028 | 0.0035 | 97% |
| Al–Cl | 2.076 | 1 | 0.0020 | 0.0020 | 0.0021 | 0.0023 | 0.0029 | 0.0035 | 97% |
| Al–Cl | 2.076 | 1 | 0.0020 | 0.0020 | 0.0021 | 0.0023 | 0.0029 | 0.0035 | 97% |
| Al–Cl | 2.078 | 1 | 0.0020 | 0.0020 | 0.0021 | 0.0024 | 0.0029 | 0.0036 | 97% |
| Al–Cl | 2.079 | 1 | 0.0020 | 0.0020 | 0.0021 | 0.0024 | 0.0029 | 0.0036 | 98% |
| Al–Cl | 2.099 | 1 | 0.0021 | 0.0021 | 0.0022 | 0.0026 | 0.0032 | 0.0039 | 96% |
| Al–Cl | 2.099 | 1 | 0.0021 | 0.0021 | 0.0022 | 0.0025 | 0.0032 | 0.0039 | 95% |
| Al–Cl | 2.114 | 1 | 0.0022 | 0.0022 | 0.0023 | 0.0027 | 0.0034 | 0.0042 | 98% |
| Al–Cl | 2.114 | 1 | 0.0022 | 0.0022 | 0.0023 | 0.0027 | 0.0034 | 0.0042 | 98% |
| Al–Cl | 2.115 | 1 | 0.0022 | 0.0022 | 0.0023 | 0.0027 | 0.0034 | 0.0042 | 95% |
| Al–Cl | 2.115 | 1 | 0.0022 | 0.0022 | 0.0023 | 0.0027 | 0.0034 | 0.0042 | 95% |
| Al–Cl | 2.117 | 1 | 0.0022 | 0.0022 | 0.0024 | 0.0027 | 0.0034 | 0.0042 | 98% |
| Al–Cl | 2.118 | 1 | 0.0022 | 0.0022 | 0.0024 | 0.0027 | 0.0034 | 0.0043 | 97% |
| Al–Cl | 2.123 | 1 | 0.0022 | 0.0022 | 0.0024 | 0.0027 | 0.0035 | 0.0043 | 97% |
| Al–Cl | 2.123 | 1 | 0.0022 | 0.0022 | 0.0024 | 0.0027 | 0.0035 | 0.0043 | 97% |
| Al–Cl | 2.224 | 1 | 0.0028 | 0.0028 | 0.0033 | 0.0040 | 0.0053 | 0.0067 | 94% |
| Al–Cl | 2.226 | 1 | 0.0028 | 0.0029 | 0.0033 | 0.0040 | 0.0053 | 0.0068 | 94% |
| Al–Cl | 2.233 | 1 | 0.0028 | 0.0029 | 0.0033 | 0.0041 | 0.0054 | 0.0069 | 93% |
| Al–Cl | 2.234 | 1 | 0.0029 | 0.0029 | 0.0033 | 0.0041 | 0.0055 | 0.0070 | 93% |
| Al–Cl | 2.295 | 1 | 0.0033 | 0.0034 | 0.0041 | 0.0052 | 0.0071 | 0.0091 | 91% |
| Al–Cl | 2.297 | 1 | 0.0033 | 0.0035 | 0.0042 | 0.0053 | 0.0073 | 0.0094 | 92% |
| Al–Cl | 2.297 | 1 | 0.0033 | 0.0034 | 0.0042 | 0.0053 | 0.0073 | 0.0094 | 92% |
| Al–Cl | 2.297 | 1 | 0.0033 | 0.0034 | 0.0041 | 0.0052 | 0.0072 | 0.0092 | 91% |
| Ti–Cl | 2.157 | 1 | 0.0017 | 0.0017 | 0.0018 | 0.0021 | 0.0027 | 0.0034 | 97% |
| Ti–Cl | 2.158 | 1 | 0.0017 | 0.0017 | 0.0018 | 0.0021 | 0.0027 | 0.0034 | 98% |
| Ti–Cl | 2.160 | 1 | 0.0017 | 0.0017 | 0.0019 | 0.0022 | 0.0027 | 0.0034 | 98% |
| Ti–Cl | 2.161 | 1 | 0.0017 | 0.0017 | 0.0019 | 0.0022 | 0.0028 | 0.0034 | 98% |
| Ti–Cl | 2.163 | 1 | 0.0017 | 0.0017 | 0.0019 | 0.0022 | 0.0028 | 0.0035 | 98% |
| Ti–Cl | 2.168 | 1 | 0.0017 | 0.0018 | 0.0019 | 0.0022 | 0.0028 | 0.0035 | 98% |
| Ti–Cl | 2.168 | 1 | 0.0017 | 0.0018 | 0.0019 | 0.0022 | 0.0028 | 0.0035 | 97% |
| Ti–Cl | 2.168 | 1 | 0.0017 | 0.0018 | 0.0019 | 0.0022 | 0.0028 | 0.0035 | 97% |
| Ti–Cl | 2.169 | 1 | 0.0017 | 0.0018 | 0.0019 | 0.0022 | 0.0028 | 0.0035 | 96% |
| Ti–Cl | 2.170 | 1 | 0.0018 | 0.0018 | 0.0019 | 0.0022 | 0.0028 | 0.0035 | 97% |
| Ti–Cl | 2.171 | 1 | 0.0018 | 0.0018 | 0.0019 | 0.0022 | 0.0028 | 0.0035 | 98% |
| Ti–Cl | 2.174 | 1 | 0.0018 | 0.0018 | 0.0019 | 0.0023 | 0.0029 | 0.0036 | 98% |
| Ti–Cl | 2.177 | 1 | 0.0018 | 0.0018 | 0.0020 | 0.0023 | 0.0029 | 0.0037 | 97% |
| Ti–Cl | 2.178 | 1 | 0.0018 | 0.0018 | 0.0020 | 0.0023 | 0.0029 | 0.0037 | 97% |
| Ti–Cl | 2.198 | 1 | 0.0019 | 0.0019 | 0.0021 | 0.0024 | 0.0031 | 0.0039 | 97% |
| Ti–Cl | 2.201 | 1 | 0.0019 | 0.0019 | 0.0021 | 0.0024 | 0.0032 | 0.0040 | 97% |
| Ti–Br | 2.296 | 1 | 0.0015 | 0.0015 | 0.0018 | 0.0022 | 0.0029 | 0.0037 | 97% |
| Ti–Br | 2.306 | 1 | 0.0015 | 0.0015 | 0.0018 | 0.0022 | 0.0030 | 0.0038 | 96% |
| Ti–Br | 2.306 | 1 | 0.0015 | 0.0016 | 0.0018 | 0.0023 | 0.0030 | 0.0039 | 97% |
| Ti–Br | 2.306 | 1 | 0.0015 | 0.0016 | 0.0018 | 0.0022 | 0.0030 | 0.0039 | 97% |
| Ti–Br | 2.307 | 1 | 0.0015 | 0.0015 | 0.0018 | 0.0022 | 0.0030 | 0.0038 | 97% |
| Ti–Br | 2.309 | 1 | 0.0015 | 0.0016 | 0.0018 | 0.0023 | 0.0031 | 0.0039 | 97% |
| Ti–Br | 2.310 | 1 | 0.0015 | 0.0016 | 0.0018 | 0.0023 | 0.0031 | 0.0040 | 97% |
| Ti–Br | 2.315 | 1 | 0.0015 | 0.0016 | 0.0019 | 0.0023 | 0.0031 | 0.0040 | 98% |

Where a shell is narrow, a measurement sees its thermal σ² and the static variance of its lengths added together. By kind, and split at any gap of over 0.2 Å, these are:

| Pair | Contacts in the primitive cell | Mean length (Å) | Static variance (Å²) | Thermal σ² at 20 K (Å²) | At 300 K | Range of lengths (Å) | Range of σ² at 300 K |
| --- | --- | --- | --- | --- | --- | --- | --- |
| Na–Cl | 12 | 2.816 | 0.0018 | 0.0081 | 0.0275 | 2.743 to 2.899 | 0.0204 to 0.0376 |
| Al–Cl | 24 | 2.154 | 0.0066 | 0.0024 | 0.0032 | 2.068 to 2.297 | 0.0023 to 0.0053 |
| Ti–Cl | 16 | 2.171 | 0.0002 | 0.0018 | 0.0022 | 2.157 to 2.201 | 0.0021 to 0.0024 |
| Ti–Br | 8 | 2.307 | 0.0000 | 0.0015 | 0.0023 | 2.296 to 2.315 | 0.0022 to 0.0023 |

#### Pair distribution

Every pair within 13.5 Å adds a Gaussian of variance σ² at its distance. With ρᵢⱼ(r) the pairs of two elements per Å and per atom, each counted from both of its atoms, ρ the atoms per Å³ and w an element's weight, G(r) = Σ wᵢ·wⱼ·ρᵢⱼ(r)/(⟨w⟩²·r) − 4πr·ρ. Here ρ = 1/29.921. For X-rays w is taken as the atomic number, and for neutrons it is the natural element's scattering length in pymatgen's table. That length is negative for Ti, whose pairs with the other elements give negative peaks. At 300 K, in 1/Å²:

| r (Å) | X-rays | neutrons |
| --- | --- | --- |
| 1.20 | −0.50 | −0.50 |
| 1.30 | −0.55 | −0.55 |
| 1.40 | −0.59 | −0.59 |
| 1.50 | −0.63 | −0.63 |
| 1.60 | −0.67 | −0.67 |
| 1.70 | −0.71 | −0.71 |
| 1.80 | −0.76 | −0.76 |
| 1.90 | −0.80 | −0.80 |
| 2.00 | −0.61 | −0.58 |
| 2.10 | 1.02 | −0.05 |
| 2.20 | 1.44 | −1.55 |
| 2.30 | 1.45 | −1.12 |
| 2.40 | −0.63 | −0.98 |
| 2.50 | −1.01 | −1.00 |
| 2.60 | −1.00 | −0.97 |
| 2.70 | −0.98 | −0.92 |
| 2.80 | −0.99 | −0.91 |
| 2.90 | −1.04 | −0.96 |
| 3.00 | −1.10 | −1.00 |
| 3.10 | −1.09 | −0.93 |
| 3.20 | −0.91 | −0.57 |
| 3.30 | −0.42 | 0.41 |
| 3.40 | 0.53 | 2.17 |
| 3.50 | 1.66 | 3.93 |
| 3.60 | 2.33 | 4.31 |
| 3.70 | 2.18 | 3.33 |
| 3.80 | 1.58 | 2.22 |
| 3.90 | 0.96 | 1.45 |
| 4.00 | 0.52 | 0.87 |
| 4.10 | 0.26 | 0.34 |
| 4.20 | 0.13 | −0.14 |
| 4.30 | 0.06 | −0.54 |
| 4.40 | −0.02 | −0.87 |
| 4.50 | −0.18 | −1.10 |
| 4.60 | −0.41 | −1.24 |
| 4.70 | −0.64 | −1.30 |
| 4.80 | −0.82 | −1.28 |
| 4.90 | −0.91 | −1.21 |
| 5.00 | −0.89 | −1.09 |
| 5.10 | −0.79 | −0.97 |
| 5.20 | −0.63 | −0.84 |
| 5.30 | −0.45 | −0.74 |
| 5.40 | −0.27 | −0.67 |
| 5.50 | −0.14 | −0.65 |
| 5.60 | −0.10 | −0.68 |
| 5.70 | −0.10 | −0.69 |
| 5.80 | −0.12 | −0.61 |
| 5.90 | −0.11 | −0.37 |
| 6.00 | −0.04 | 0.01 |
| 6.10 | 0.14 | 0.49 |
| 6.20 | 0.41 | 1.00 |
| 6.30 | 0.73 | 1.47 |
| 6.40 | 1.01 | 1.82 |
| 6.50 | 1.16 | 1.96 |
| 6.60 | 1.13 | 1.87 |
| 6.70 | 0.94 | 1.58 |
| 6.80 | 0.65 | 1.16 |
| 6.90 | 0.35 | 0.71 |
| 7.00 | 0.06 | 0.31 |
| 7.10 | −0.16 | 0.01 |
| 7.20 | −0.32 | −0.21 |
| 7.30 | −0.39 | −0.37 |
| 7.40 | −0.40 | −0.52 |
| 7.50 | −0.35 | −0.68 |
| 7.60 | −0.26 | −0.83 |
| 7.70 | −0.19 | −0.94 |
| 7.80 | −0.14 | −0.99 |
| 7.90 | −0.14 | −0.95 |
| 8.00 | −0.16 | −0.82 |

#### Kinetic energies and isotopes

An atom's kinetic energy K is half of its share of every mode's energy, and its mean force constant is its mass times its mean square angular frequency. K exceeds the classical 3kT/2 by an amount that, when hot, goes as the force constant over the mass, so among one element's sites the stiffest draws the heavy isotopes most. Modes too soft to count elsewhere are given their classical energy here. For a nominal isotope one unit heavier than the element's mean mass m, whether or not it has one, ln β = (K/kT − 3/2)/(m + 1), to first order in the mass. For the first site below at 300 K that is (40.398/25.852 − 1.5)/(22.99 + 1) = 2.61×10⁻³. Between two phases at equilibrium the difference of their 1000 ln β is the vibrational part of the fractionation, per thousand. In the heaviest elements the nucleus's size matters more.

| Element | Atoms | Nearest neighbour (Å) | K at 20 K (meV) | K at 300 K | K at 600 K | Force constant (N/m) | 1000 ln β at 300 K | At 600 K |
| --- | --- | --- | --- | --- | --- | --- | --- | --- |
| Na | 1 | 2.752 | 12.950 | 40.398 | 78.374 | 30 | 2.61 | 0.66 |
| Na | 1 | 2.743 | 12.910 | 40.396 | 78.373 | 30 | 2.61 | 0.66 |
| Al | 1 | 2.076 | 34.063 | 50.596 | 83.903 | 279 | 16.34 | 4.39 |
| Al | 1 | 2.068 | 33.621 | 50.209 | 83.677 | 269 | 15.80 | 4.23 |
| Al | 1 | 2.079 | 34.022 | 50.512 | 83.847 | 276 | 16.22 | 4.35 |
| Al | 1 | 2.076 | 34.067 | 50.599 | 83.904 | 279 | 16.34 | 4.39 |
| Al | 1 | 2.068 | 33.662 | 50.227 | 83.686 | 269 | 15.83 | 4.24 |
| Al | 1 | 2.078 | 33.984 | 50.494 | 83.837 | 276 | 16.20 | 4.34 |
| Cl | 1 | 2.099 | 15.789 | 42.191 | 79.350 | 103 | 3.62 | 0.95 |
| Cl | 1 | 2.171 | 14.711 | 42.082 | 79.290 | 99 | 3.51 | 0.92 |
| Cl | 1 | 2.078 | 14.988 | 42.268 | 79.406 | 106 | 3.70 | 0.98 |
| Cl | 1 | 2.178 | 15.055 | 42.063 | 79.276 | 98 | 3.49 | 0.91 |
| Cl | 1 | 2.115 | 15.792 | 42.118 | 79.305 | 100 | 3.54 | 0.93 |
| Cl | 1 | 2.224 | 17.601 | 42.399 | 79.421 | 106 | 3.84 | 0.99 |
| Cl | 1 | 2.201 | 14.656 | 41.892 | 79.181 | 93 | 3.31 | 0.86 |
| Cl | 1 | 2.123 | 14.939 | 41.960 | 79.221 | 95 | 3.38 | 0.88 |
| Cl | 1 | 2.160 | 14.941 | 42.222 | 79.368 | 104 | 3.66 | 0.96 |
| Cl | 1 | 2.117 | 15.536 | 42.121 | 79.308 | 100 | 3.55 | 0.93 |
| Cl | 1 | 2.163 | 14.829 | 42.211 | 79.362 | 103 | 3.64 | 0.96 |
| Cl | 1 | 2.170 | 14.989 | 42.118 | 79.309 | 100 | 3.54 | 0.93 |
| Cl | 1 | 2.076 | 14.587 | 42.232 | 79.390 | 105 | 3.67 | 0.97 |
| Cl | 1 | 2.169 | 14.905 | 42.110 | 79.305 | 100 | 3.54 | 0.93 |
| Cl | 1 | 2.174 | 14.639 | 42.031 | 79.262 | 98 | 3.45 | 0.91 |
| Cl | 1 | 2.068 | 15.387 | 42.369 | 79.464 | 110 | 3.81 | 1.01 |
| Cl | 1 | 2.114 | 15.458 | 42.147 | 79.323 | 101 | 3.58 | 0.94 |
| Cl | 1 | 2.233 | 17.614 | 42.360 | 79.399 | 105 | 3.80 | 0.98 |
| Cl | 1 | 2.099 | 15.882 | 42.208 | 79.359 | 103 | 3.64 | 0.96 |
| Cl | 1 | 2.168 | 14.680 | 42.134 | 79.319 | 101 | 3.56 | 0.94 |
| Cl | 1 | 2.079 | 14.973 | 42.263 | 79.403 | 106 | 3.70 | 0.98 |
| Cl | 1 | 2.177 | 15.128 | 42.072 | 79.281 | 99 | 3.50 | 0.92 |
| Cl | 1 | 2.115 | 15.768 | 42.108 | 79.300 | 100 | 3.53 | 0.93 |
| Cl | 1 | 2.226 | 17.579 | 42.387 | 79.414 | 106 | 3.83 | 0.99 |
| Cl | 1 | 2.198 | 14.597 | 41.912 | 79.192 | 93 | 3.33 | 0.87 |
| Cl | 1 | 2.123 | 14.970 | 41.973 | 79.228 | 96 | 3.39 | 0.89 |
| Cl | 1 | 2.158 | 14.966 | 42.264 | 79.391 | 105 | 3.70 | 0.97 |
| Cl | 1 | 2.118 | 15.445 | 42.102 | 79.298 | 100 | 3.53 | 0.92 |
| Cl | 1 | 2.161 | 14.796 | 42.239 | 79.378 | 104 | 3.67 | 0.97 |
| Cl | 1 | 2.168 | 14.896 | 42.144 | 79.324 | 101 | 3.57 | 0.94 |
| Cl | 1 | 2.076 | 14.551 | 42.220 | 79.384 | 105 | 3.65 | 0.97 |
| Cl | 1 | 2.168 | 14.903 | 42.113 | 79.307 | 100 | 3.54 | 0.93 |
| Cl | 1 | 2.157 | 15.103 | 42.284 | 79.401 | 106 | 3.72 | 0.98 |
| Cl | 1 | 2.068 | 15.306 | 42.357 | 79.457 | 109 | 3.80 | 1.01 |
| Cl | 1 | 2.114 | 15.516 | 42.162 | 79.331 | 102 | 3.59 | 0.94 |
| Cl | 1 | 2.234 | 17.638 | 42.349 | 79.393 | 104 | 3.79 | 0.97 |
| Ti | 1 | 2.170 | 28.691 | 47.598 | 82.206 | 360 | 6.98 | 1.84 |
| Ti | 1 | 2.169 | 28.711 | 47.588 | 82.199 | 359 | 6.97 | 1.84 |
| Ti | 1 | 2.160 | 28.671 | 47.899 | 82.388 | 374 | 7.22 | 1.91 |
| Ti | 1 | 2.168 | 28.722 | 47.948 | 82.416 | 377 | 7.26 | 1.92 |
| Ti | 1 | 2.168 | 28.707 | 47.588 | 82.199 | 359 | 6.97 | 1.84 |
| Ti | 1 | 2.157 | 28.669 | 48.265 | 82.610 | 393 | 7.51 | 2.00 |
| Br | 1 | 2.306 | 8.971 | 40.137 | 78.256 | 90 | 0.65 | 0.17 |
| Br | 1 | 2.306 | 9.246 | 40.151 | 78.263 | 90 | 0.66 | 0.17 |
| Br | 1 | 2.309 | 9.270 | 40.149 | 78.261 | 90 | 0.66 | 0.17 |
| Br | 1 | 2.296 | 9.299 | 40.213 | 78.295 | 95 | 0.69 | 0.18 |
| Br | 1 | 2.307 | 8.955 | 40.140 | 78.257 | 90 | 0.65 | 0.17 |
| Br | 1 | 2.306 | 9.260 | 40.153 | 78.263 | 91 | 0.66 | 0.17 |
| Br | 1 | 2.310 | 9.334 | 40.151 | 78.262 | 90 | 0.66 | 0.17 |
| Br | 1 | 2.315 | 9.083 | 40.103 | 78.237 | 87 | 0.63 | 0.16 |

### Ordering F1-216

The phonons are the learned potential's, from a supercell of 1508 atoms and a mesh of 8×6×6 wave vectors. Distances are those of its static structure, with no thermal expansion.

#### Near contacts

Each row is a set of contacts that symmetry makes equal, in the first shell of its two elements. Two elements are listed if their shortest distance is within 1.25 times the larger of their nearest-neighbour distances. A shell ends at the widest gap in their distances that begins within 1.35 times the shortest. σ² is in Å². The last column is the share of the two atoms' separate motion at 300 K that their moving together removes.

| Pair | Length (Å) | In the primitive cell | σ² at 20 K | σ² at 100 K | σ² at 200 K | σ² at 300 K | σ² at 450 K | σ² at 600 K | Correlation |
| --- | --- | --- | --- | --- | --- | --- | --- | --- | --- |
| Na–Cl | 2.731 | 1 | 0.0067 | 0.0086 | 0.0136 | 0.0192 | 0.0280 | 0.0370 | 77% |
| Na–Cl | 2.740 | 1 | 0.0069 | 0.0090 | 0.0143 | 0.0204 | 0.0298 | 0.0393 | 77% |
| Na–Cl | 2.792 | 1 | 0.0078 | 0.0106 | 0.0174 | 0.0250 | 0.0367 | 0.0486 | 78% |
| Na–Cl | 2.792 | 1 | 0.0075 | 0.0103 | 0.0168 | 0.0241 | 0.0353 | 0.0467 | 73% |
| Na–Cl | 2.795 | 1 | 0.0077 | 0.0106 | 0.0173 | 0.0249 | 0.0365 | 0.0483 | 76% |
| Na–Cl | 2.813 | 1 | 0.0079 | 0.0110 | 0.0181 | 0.0260 | 0.0383 | 0.0506 | 72% |
| Na–Cl | 2.816 | 1 | 0.0080 | 0.0117 | 0.0194 | 0.0280 | 0.0412 | 0.0546 | 73% |
| Na–Cl | 2.823 | 1 | 0.0082 | 0.0116 | 0.0194 | 0.0279 | 0.0411 | 0.0544 | 72% |
| Na–Cl | 2.833 | 1 | 0.0084 | 0.0122 | 0.0205 | 0.0296 | 0.0435 | 0.0577 | 69% |
| Na–Cl | 2.843 | 1 | 0.0086 | 0.0128 | 0.0216 | 0.0312 | 0.0461 | 0.0611 | 70% |
| Na–Cl | 2.885 | 1 | 0.0092 | 0.0143 | 0.0247 | 0.0358 | 0.0529 | 0.0702 | 63% |
| Na–Cl | 2.931 | 1 | 0.0102 | 0.0169 | 0.0297 | 0.0434 | 0.0644 | 0.0854 | 60% |
| Al–Cl | 2.067 | 1 | 0.0020 | 0.0020 | 0.0021 | 0.0023 | 0.0028 | 0.0035 | 97% |
| Al–Cl | 2.068 | 1 | 0.0020 | 0.0020 | 0.0021 | 0.0023 | 0.0028 | 0.0035 | 97% |
| Al–Cl | 2.077 | 1 | 0.0020 | 0.0020 | 0.0021 | 0.0024 | 0.0029 | 0.0036 | 97% |
| Al–Cl | 2.078 | 1 | 0.0020 | 0.0020 | 0.0021 | 0.0024 | 0.0029 | 0.0036 | 96% |
| Al–Cl | 2.078 | 1 | 0.0020 | 0.0020 | 0.0021 | 0.0024 | 0.0029 | 0.0036 | 97% |
| Al–Cl | 2.080 | 1 | 0.0020 | 0.0020 | 0.0021 | 0.0024 | 0.0030 | 0.0036 | 97% |
| Al–Cl | 2.097 | 1 | 0.0021 | 0.0021 | 0.0022 | 0.0025 | 0.0032 | 0.0039 | 96% |
| Al–Cl | 2.098 | 1 | 0.0021 | 0.0021 | 0.0022 | 0.0025 | 0.0032 | 0.0039 | 95% |
| Al–Cl | 2.115 | 1 | 0.0022 | 0.0022 | 0.0023 | 0.0027 | 0.0033 | 0.0041 | 95% |
| Al–Cl | 2.115 | 1 | 0.0022 | 0.0022 | 0.0024 | 0.0027 | 0.0034 | 0.0042 | 98% |
| Al–Cl | 2.115 | 1 | 0.0022 | 0.0022 | 0.0023 | 0.0027 | 0.0034 | 0.0042 | 95% |
| Al–Cl | 2.116 | 1 | 0.0022 | 0.0022 | 0.0023 | 0.0027 | 0.0034 | 0.0042 | 98% |
| Al–Cl | 2.116 | 1 | 0.0022 | 0.0022 | 0.0023 | 0.0027 | 0.0034 | 0.0042 | 98% |
| Al–Cl | 2.117 | 1 | 0.0022 | 0.0022 | 0.0024 | 0.0027 | 0.0034 | 0.0042 | 98% |
| Al–Cl | 2.122 | 1 | 0.0022 | 0.0022 | 0.0024 | 0.0027 | 0.0035 | 0.0043 | 97% |
| Al–Cl | 2.123 | 1 | 0.0022 | 0.0022 | 0.0024 | 0.0027 | 0.0035 | 0.0043 | 97% |
| Al–Cl | 2.226 | 1 | 0.0028 | 0.0029 | 0.0033 | 0.0040 | 0.0053 | 0.0068 | 94% |
| Al–Cl | 2.228 | 1 | 0.0028 | 0.0029 | 0.0033 | 0.0040 | 0.0054 | 0.0068 | 94% |
| Al–Cl | 2.233 | 1 | 0.0028 | 0.0029 | 0.0033 | 0.0041 | 0.0054 | 0.0069 | 94% |
| Al–Cl | 2.234 | 1 | 0.0029 | 0.0029 | 0.0033 | 0.0041 | 0.0055 | 0.0069 | 93% |
| Al–Cl | 2.291 | 1 | 0.0033 | 0.0034 | 0.0041 | 0.0052 | 0.0071 | 0.0091 | 92% |
| Al–Cl | 2.293 | 1 | 0.0033 | 0.0034 | 0.0041 | 0.0052 | 0.0071 | 0.0091 | 92% |
| Al–Cl | 2.293 | 1 | 0.0033 | 0.0034 | 0.0041 | 0.0051 | 0.0070 | 0.0090 | 91% |
| Al–Cl | 2.294 | 1 | 0.0033 | 0.0034 | 0.0041 | 0.0052 | 0.0072 | 0.0092 | 92% |
| Ti–Cl | 2.157 | 1 | 0.0017 | 0.0017 | 0.0018 | 0.0021 | 0.0027 | 0.0034 | 97% |
| Ti–Cl | 2.159 | 1 | 0.0017 | 0.0017 | 0.0019 | 0.0021 | 0.0027 | 0.0034 | 98% |
| Ti–Cl | 2.160 | 1 | 0.0017 | 0.0017 | 0.0019 | 0.0022 | 0.0027 | 0.0034 | 98% |
| Ti–Cl | 2.161 | 1 | 0.0017 | 0.0017 | 0.0019 | 0.0022 | 0.0028 | 0.0034 | 98% |
| Ti–Cl | 2.164 | 1 | 0.0017 | 0.0017 | 0.0019 | 0.0022 | 0.0028 | 0.0035 | 98% |
| Ti–Cl | 2.168 | 1 | 0.0017 | 0.0018 | 0.0019 | 0.0022 | 0.0028 | 0.0035 | 96% |
| Ti–Cl | 2.168 | 1 | 0.0017 | 0.0018 | 0.0019 | 0.0022 | 0.0028 | 0.0035 | 96% |
| Ti–Cl | 2.169 | 1 | 0.0018 | 0.0018 | 0.0019 | 0.0022 | 0.0028 | 0.0035 | 97% |
| Ti–Cl | 2.169 | 1 | 0.0018 | 0.0018 | 0.0019 | 0.0022 | 0.0029 | 0.0036 | 97% |
| Ti–Cl | 2.170 | 1 | 0.0018 | 0.0018 | 0.0019 | 0.0022 | 0.0029 | 0.0036 | 97% |
| Ti–Cl | 2.175 | 1 | 0.0018 | 0.0018 | 0.0019 | 0.0023 | 0.0029 | 0.0036 | 97% |
| Ti–Cl | 2.176 | 1 | 0.0018 | 0.0018 | 0.0019 | 0.0023 | 0.0029 | 0.0036 | 98% |
| Ti–Cl | 2.176 | 1 | 0.0018 | 0.0018 | 0.0019 | 0.0023 | 0.0029 | 0.0036 | 97% |
| Ti–Cl | 2.179 | 1 | 0.0018 | 0.0018 | 0.0020 | 0.0023 | 0.0029 | 0.0037 | 97% |
| Ti–Cl | 2.196 | 1 | 0.0018 | 0.0019 | 0.0020 | 0.0024 | 0.0031 | 0.0039 | 97% |
| Ti–Cl | 2.200 | 1 | 0.0019 | 0.0019 | 0.0021 | 0.0024 | 0.0032 | 0.0040 | 96% |
| Ti–Br | 2.296 | 1 | 0.0015 | 0.0015 | 0.0018 | 0.0022 | 0.0029 | 0.0037 | 97% |
| Ti–Br | 2.303 | 1 | 0.0015 | 0.0015 | 0.0018 | 0.0022 | 0.0030 | 0.0038 | 97% |
| Ti–Br | 2.306 | 1 | 0.0015 | 0.0016 | 0.0018 | 0.0022 | 0.0030 | 0.0039 | 96% |
| Ti–Br | 2.307 | 1 | 0.0015 | 0.0016 | 0.0018 | 0.0023 | 0.0030 | 0.0039 | 97% |
| Ti–Br | 2.309 | 1 | 0.0015 | 0.0016 | 0.0018 | 0.0023 | 0.0030 | 0.0039 | 97% |
| Ti–Br | 2.309 | 1 | 0.0015 | 0.0016 | 0.0018 | 0.0023 | 0.0031 | 0.0039 | 97% |
| Ti–Br | 2.311 | 1 | 0.0015 | 0.0016 | 0.0018 | 0.0023 | 0.0031 | 0.0039 | 96% |
| Ti–Br | 2.312 | 1 | 0.0015 | 0.0016 | 0.0018 | 0.0023 | 0.0031 | 0.0039 | 97% |

Where a shell is narrow, a measurement sees its thermal σ² and the static variance of its lengths added together. By kind, and split at any gap of over 0.2 Å, these are:

| Pair | Contacts in the primitive cell | Mean length (Å) | Static variance (Å²) | Thermal σ² at 20 K (Å²) | At 300 K | Range of lengths (Å) | Range of σ² at 300 K |
| --- | --- | --- | --- | --- | --- | --- | --- |
| Na–Cl | 12 | 2.816 | 0.0028 | 0.0081 | 0.0280 | 2.731 to 2.931 | 0.0192 to 0.0434 |
| Al–Cl | 24 | 2.153 | 0.0065 | 0.0024 | 0.0032 | 2.067 to 2.294 | 0.0023 to 0.0052 |
| Ti–Cl | 16 | 2.172 | 0.0001 | 0.0018 | 0.0022 | 2.157 to 2.200 | 0.0021 to 0.0024 |
| Ti–Br | 8 | 2.307 | 0.0000 | 0.0015 | 0.0022 | 2.296 to 2.312 | 0.0022 to 0.0023 |

#### Pair distribution

Every pair within 13.5 Å adds a Gaussian of variance σ² at its distance. With ρᵢⱼ(r) the pairs of two elements per Å and per atom, each counted from both of its atoms, ρ the atoms per Å³ and w an element's weight, G(r) = Σ wᵢ·wⱼ·ρᵢⱼ(r)/(⟨w⟩²·r) − 4πr·ρ. Here ρ = 1/29.913. For X-rays w is taken as the atomic number, and for neutrons it is the natural element's scattering length in pymatgen's table. That length is negative for Ti, whose pairs with the other elements give negative peaks. At 300 K, in 1/Å²:

| r (Å) | X-rays | neutrons |
| --- | --- | --- |
| 1.20 | −0.50 | −0.50 |
| 1.30 | −0.55 | −0.55 |
| 1.40 | −0.59 | −0.59 |
| 1.50 | −0.63 | −0.63 |
| 1.60 | −0.67 | −0.67 |
| 1.70 | −0.71 | −0.71 |
| 1.80 | −0.76 | −0.76 |
| 1.90 | −0.80 | −0.80 |
| 2.00 | −0.61 | −0.58 |
| 2.10 | 1.01 | −0.04 |
| 2.20 | 1.46 | −1.56 |
| 2.30 | 1.46 | −1.12 |
| 2.40 | −0.64 | −0.98 |
| 2.50 | −1.01 | −1.00 |
| 2.60 | −1.00 | −0.96 |
| 2.70 | −0.98 | −0.92 |
| 2.80 | −0.99 | −0.91 |
| 2.90 | −1.05 | −0.97 |
| 3.00 | −1.10 | −1.01 |
| 3.10 | −1.09 | −0.94 |
| 3.20 | −0.91 | −0.57 |
| 3.30 | −0.41 | 0.41 |
| 3.40 | 0.53 | 2.17 |
| 3.50 | 1.68 | 3.93 |
| 3.60 | 2.39 | 4.37 |
| 3.70 | 2.28 | 3.45 |
| 3.80 | 1.63 | 2.33 |
| 3.90 | 0.95 | 1.52 |
| 4.00 | 0.47 | 0.90 |
| 4.10 | 0.19 | 0.34 |
| 4.20 | 0.05 | −0.16 |
| 4.30 | −0.01 | −0.58 |
| 4.40 | −0.08 | −0.90 |
| 4.50 | −0.23 | −1.11 |
| 4.60 | −0.46 | −1.24 |
| 4.70 | −0.71 | −1.28 |
| 4.80 | −0.89 | −1.25 |
| 4.90 | −0.96 | −1.16 |
| 5.00 | −0.91 | −1.04 |
| 5.10 | −0.77 | −0.91 |
| 5.20 | −0.58 | −0.80 |
| 5.30 | −0.37 | −0.70 |
| 5.40 | −0.18 | −0.65 |
| 5.50 | −0.06 | −0.66 |
| 5.60 | −0.02 | −0.72 |
| 5.70 | −0.04 | −0.75 |
| 5.80 | −0.07 | −0.66 |
| 5.90 | −0.07 | −0.41 |
| 6.00 | 0.01 | 0.01 |
| 6.10 | 0.19 | 0.53 |
| 6.20 | 0.46 | 1.07 |
| 6.30 | 0.76 | 1.55 |
| 6.40 | 1.01 | 1.87 |
| 6.50 | 1.12 | 1.97 |
| 6.60 | 1.07 | 1.83 |
| 6.70 | 0.87 | 1.49 |
| 6.80 | 0.60 | 1.05 |
| 6.90 | 0.31 | 0.61 |
| 7.00 | 0.05 | 0.24 |
| 7.10 | −0.16 | −0.01 |
| 7.20 | −0.30 | −0.18 |
| 7.30 | −0.37 | −0.31 |
| 7.40 | −0.37 | −0.44 |
| 7.50 | −0.31 | −0.59 |
| 7.60 | −0.24 | −0.74 |
| 7.70 | −0.17 | −0.87 |
| 7.80 | −0.15 | −0.94 |
| 7.90 | −0.17 | −0.92 |
| 8.00 | −0.20 | −0.80 |

#### Kinetic energies and isotopes

An atom's kinetic energy K is half of its share of every mode's energy, and its mean force constant is its mass times its mean square angular frequency. K exceeds the classical 3kT/2 by an amount that, when hot, goes as the force constant over the mass, so among one element's sites the stiffest draws the heavy isotopes most. Modes too soft to count elsewhere are given their classical energy here. For a nominal isotope one unit heavier than the element's mean mass m, whether or not it has one, ln β = (K/kT − 3/2)/(m + 1), to first order in the mass. For the first site below at 300 K that is (40.392/25.852 − 1.5)/(22.99 + 1) = 2.60×10⁻³. Between two phases at equilibrium the difference of their 1000 ln β is the vibrational part of the fractionation, per thousand. In the heaviest elements the nucleus's size matters more.

| Element | Atoms | Nearest neighbour (Å) | K at 20 K (meV) | K at 300 K | K at 600 K | Force constant (N/m) | 1000 ln β at 300 K | At 600 K |
| --- | --- | --- | --- | --- | --- | --- | --- | --- |
| Na | 1 | 2.731 | 12.847 | 40.392 | 78.371 | 30 | 2.60 | 0.66 |
| Na | 1 | 2.740 | 12.998 | 40.413 | 78.382 | 30 | 2.64 | 0.67 |
| Al | 1 | 2.078 | 34.129 | 50.618 | 83.912 | 279 | 16.37 | 4.39 |
| Al | 1 | 2.067 | 33.633 | 50.219 | 83.683 | 269 | 15.82 | 4.23 |
| Al | 1 | 2.080 | 34.015 | 50.504 | 83.842 | 276 | 16.21 | 4.34 |
| Al | 1 | 2.077 | 34.070 | 50.595 | 83.901 | 279 | 16.34 | 4.39 |
| Al | 1 | 2.068 | 33.640 | 50.223 | 83.686 | 269 | 15.82 | 4.24 |
| Al | 1 | 2.078 | 34.074 | 50.534 | 83.859 | 277 | 16.25 | 4.36 |
| Cl | 1 | 2.098 | 15.817 | 42.202 | 79.356 | 103 | 3.63 | 0.96 |
| Cl | 1 | 2.078 | 14.955 | 42.271 | 79.408 | 106 | 3.71 | 0.98 |
| Cl | 1 | 2.179 | 15.003 | 42.030 | 79.258 | 97 | 3.45 | 0.90 |
| Cl | 1 | 2.115 | 15.818 | 42.126 | 79.309 | 100 | 3.55 | 0.93 |
| Cl | 1 | 2.228 | 17.632 | 42.408 | 79.425 | 106 | 3.85 | 0.99 |
| Cl | 1 | 2.196 | 14.535 | 41.910 | 79.192 | 93 | 3.32 | 0.87 |
| Cl | 1 | 2.122 | 14.988 | 41.974 | 79.229 | 96 | 3.39 | 0.89 |
| Cl | 1 | 2.159 | 14.963 | 42.254 | 79.385 | 105 | 3.69 | 0.97 |
| Cl | 1 | 2.117 | 15.359 | 42.099 | 79.297 | 100 | 3.52 | 0.92 |
| Cl | 1 | 2.161 | 14.776 | 42.239 | 79.378 | 104 | 3.67 | 0.97 |
| Cl | 1 | 2.169 | 15.033 | 42.131 | 79.316 | 101 | 3.56 | 0.93 |
| Cl | 1 | 2.078 | 14.512 | 42.197 | 79.371 | 104 | 3.63 | 0.96 |
| Cl | 1 | 2.169 | 14.939 | 42.111 | 79.305 | 100 | 3.54 | 0.93 |
| Cl | 1 | 2.157 | 14.978 | 42.268 | 79.394 | 105 | 3.70 | 0.98 |
| Cl | 1 | 2.175 | 14.699 | 42.007 | 79.249 | 97 | 3.43 | 0.90 |
| Cl | 1 | 2.067 | 15.277 | 42.358 | 79.458 | 109 | 3.80 | 1.01 |
| Cl | 1 | 2.116 | 15.612 | 42.172 | 79.335 | 102 | 3.60 | 0.94 |
| Cl | 1 | 2.233 | 17.665 | 42.373 | 79.406 | 105 | 3.82 | 0.98 |
| Cl | 1 | 2.097 | 15.834 | 42.213 | 79.362 | 103 | 3.65 | 0.96 |
| Cl | 1 | 2.080 | 14.974 | 42.257 | 79.400 | 106 | 3.69 | 0.98 |
| Cl | 1 | 2.176 | 15.007 | 42.082 | 79.288 | 99 | 3.51 | 0.92 |
| Cl | 1 | 2.168 | 14.704 | 42.108 | 79.306 | 100 | 3.53 | 0.93 |
| Cl | 1 | 2.115 | 15.792 | 42.124 | 79.308 | 100 | 3.55 | 0.93 |
| Cl | 1 | 2.226 | 17.644 | 42.414 | 79.428 | 106 | 3.86 | 0.99 |
| Cl | 1 | 2.200 | 14.654 | 41.898 | 79.184 | 93 | 3.31 | 0.86 |
| Cl | 1 | 2.123 | 14.971 | 41.964 | 79.224 | 95 | 3.38 | 0.88 |
| Cl | 1 | 2.160 | 14.985 | 42.227 | 79.370 | 104 | 3.66 | 0.96 |
| Cl | 1 | 2.115 | 15.483 | 42.132 | 79.314 | 101 | 3.56 | 0.93 |
| Cl | 1 | 2.164 | 14.736 | 42.186 | 79.349 | 103 | 3.62 | 0.95 |
| Cl | 1 | 2.077 | 14.545 | 42.209 | 79.377 | 105 | 3.64 | 0.97 |
| Cl | 1 | 2.170 | 14.946 | 42.115 | 79.308 | 100 | 3.54 | 0.93 |
| Cl | 1 | 2.168 | 15.041 | 42.152 | 79.327 | 101 | 3.58 | 0.94 |
| Cl | 1 | 2.176 | 14.734 | 42.004 | 79.247 | 97 | 3.42 | 0.90 |
| Cl | 1 | 2.068 | 15.324 | 42.365 | 79.462 | 110 | 3.81 | 1.01 |
| Cl | 1 | 2.116 | 15.526 | 42.144 | 79.320 | 101 | 3.57 | 0.94 |
| Cl | 1 | 2.234 | 17.627 | 42.364 | 79.401 | 105 | 3.81 | 0.98 |
| Ti | 1 | 2.169 | 28.659 | 47.571 | 82.190 | 358 | 6.96 | 1.83 |
| Ti | 1 | 2.169 | 28.700 | 47.577 | 82.193 | 359 | 6.96 | 1.84 |
| Ti | 1 | 2.157 | 28.704 | 48.278 | 82.617 | 393 | 7.52 | 2.00 |
| Ti | 1 | 2.168 | 28.677 | 47.582 | 82.197 | 359 | 6.97 | 1.84 |
| Ti | 1 | 2.168 | 28.751 | 47.934 | 82.407 | 376 | 7.25 | 1.92 |
| Ti | 1 | 2.160 | 28.665 | 47.889 | 82.383 | 374 | 7.21 | 1.91 |
| Br | 1 | 2.309 | 8.933 | 40.125 | 78.249 | 89 | 0.64 | 0.17 |
| Br | 1 | 2.311 | 9.001 | 40.118 | 78.245 | 88 | 0.64 | 0.16 |
| Br | 1 | 2.307 | 9.378 | 40.160 | 78.267 | 91 | 0.66 | 0.17 |
| Br | 1 | 2.306 | 9.329 | 40.162 | 78.268 | 91 | 0.66 | 0.17 |
| Br | 1 | 2.312 | 9.008 | 40.122 | 78.247 | 88 | 0.64 | 0.17 |
| Br | 1 | 2.303 | 9.356 | 40.184 | 78.280 | 93 | 0.67 | 0.17 |
| Br | 1 | 2.309 | 9.372 | 40.165 | 78.269 | 91 | 0.66 | 0.17 |
| Br | 1 | 2.296 | 9.259 | 40.206 | 78.292 | 94 | 0.68 | 0.18 |

### Ordering F1-804

The phonons are the learned potential's, from a supercell of 1392 atoms and a mesh of 8×6×6 wave vectors. Distances are those of its static structure, with no thermal expansion.

#### Near contacts

Each row is a set of contacts that symmetry makes equal, in the first shell of its two elements. Two elements are listed if their shortest distance is within 1.25 times the larger of their nearest-neighbour distances. A shell ends at the widest gap in their distances that begins within 1.35 times the shortest. σ² is in Å². The last column is the share of the two atoms' separate motion at 300 K that their moving together removes.

| Pair | Length (Å) | In the primitive cell | σ² at 20 K | σ² at 100 K | σ² at 200 K | σ² at 300 K | σ² at 450 K | σ² at 600 K | Correlation |
| --- | --- | --- | --- | --- | --- | --- | --- | --- | --- |
| Na–Cl | 2.745 | 1 | 0.0070 | 0.0092 | 0.0146 | 0.0207 | 0.0303 | 0.0401 | 78% |
| Na–Cl | 2.751 | 1 | 0.0070 | 0.0093 | 0.0149 | 0.0212 | 0.0310 | 0.0410 | 77% |
| Na–Cl | 2.788 | 1 | 0.0076 | 0.0103 | 0.0168 | 0.0240 | 0.0352 | 0.0465 | 77% |
| Na–Cl | 2.791 | 1 | 0.0077 | 0.0107 | 0.0175 | 0.0250 | 0.0368 | 0.0486 | 79% |
| Na–Cl | 2.813 | 1 | 0.0080 | 0.0115 | 0.0191 | 0.0275 | 0.0405 | 0.0536 | 75% |
| Na–Cl | 2.816 | 1 | 0.0081 | 0.0115 | 0.0191 | 0.0275 | 0.0405 | 0.0536 | 73% |
| Na–Cl | 2.821 | 1 | 0.0081 | 0.0114 | 0.0189 | 0.0272 | 0.0400 | 0.0530 | 70% |
| Na–Cl | 2.824 | 1 | 0.0082 | 0.0117 | 0.0195 | 0.0281 | 0.0414 | 0.0548 | 71% |
| Na–Cl | 2.825 | 1 | 0.0081 | 0.0114 | 0.0190 | 0.0274 | 0.0403 | 0.0533 | 70% |
| Na–Cl | 2.829 | 1 | 0.0084 | 0.0122 | 0.0205 | 0.0296 | 0.0436 | 0.0578 | 74% |
| Na–Cl | 2.891 | 1 | 0.0094 | 0.0146 | 0.0252 | 0.0366 | 0.0541 | 0.0718 | 63% |
| Na–Cl | 2.902 | 1 | 0.0096 | 0.0150 | 0.0261 | 0.0380 | 0.0561 | 0.0745 | 62% |
| Al–Cl | 2.068 | 1 | 0.0020 | 0.0020 | 0.0021 | 0.0023 | 0.0028 | 0.0035 | 97% |
| Al–Cl | 2.069 | 1 | 0.0020 | 0.0020 | 0.0021 | 0.0023 | 0.0028 | 0.0035 | 97% |
| Al–Cl | 2.076 | 1 | 0.0020 | 0.0020 | 0.0021 | 0.0023 | 0.0029 | 0.0035 | 97% |
| Al–Cl | 2.076 | 1 | 0.0020 | 0.0020 | 0.0021 | 0.0023 | 0.0029 | 0.0035 | 97% |
| Al–Cl | 2.078 | 1 | 0.0020 | 0.0020 | 0.0021 | 0.0024 | 0.0029 | 0.0036 | 97% |
| Al–Cl | 2.079 | 1 | 0.0020 | 0.0020 | 0.0021 | 0.0024 | 0.0029 | 0.0036 | 97% |
| Al–Cl | 2.097 | 1 | 0.0021 | 0.0021 | 0.0022 | 0.0025 | 0.0032 | 0.0039 | 95% |
| Al–Cl | 2.099 | 1 | 0.0021 | 0.0021 | 0.0023 | 0.0026 | 0.0032 | 0.0039 | 95% |
| Al–Cl | 2.113 | 1 | 0.0022 | 0.0022 | 0.0023 | 0.0027 | 0.0034 | 0.0042 | 98% |
| Al–Cl | 2.115 | 1 | 0.0022 | 0.0022 | 0.0023 | 0.0027 | 0.0034 | 0.0042 | 95% |
| Al–Cl | 2.115 | 1 | 0.0022 | 0.0022 | 0.0023 | 0.0027 | 0.0034 | 0.0042 | 98% |
| Al–Cl | 2.115 | 1 | 0.0022 | 0.0022 | 0.0023 | 0.0027 | 0.0034 | 0.0042 | 95% |
| Al–Cl | 2.117 | 1 | 0.0022 | 0.0022 | 0.0024 | 0.0027 | 0.0034 | 0.0042 | 98% |
| Al–Cl | 2.119 | 1 | 0.0022 | 0.0022 | 0.0024 | 0.0027 | 0.0034 | 0.0043 | 98% |
| Al–Cl | 2.122 | 1 | 0.0022 | 0.0022 | 0.0024 | 0.0027 | 0.0034 | 0.0043 | 97% |
| Al–Cl | 2.123 | 1 | 0.0022 | 0.0022 | 0.0024 | 0.0027 | 0.0035 | 0.0043 | 97% |
| Al–Cl | 2.225 | 1 | 0.0028 | 0.0029 | 0.0033 | 0.0040 | 0.0053 | 0.0067 | 94% |
| Al–Cl | 2.227 | 1 | 0.0028 | 0.0029 | 0.0033 | 0.0040 | 0.0053 | 0.0068 | 94% |
| Al–Cl | 2.233 | 1 | 0.0028 | 0.0029 | 0.0033 | 0.0041 | 0.0054 | 0.0069 | 94% |
| Al–Cl | 2.236 | 1 | 0.0029 | 0.0029 | 0.0034 | 0.0041 | 0.0055 | 0.0070 | 93% |
| Al–Cl | 2.293 | 1 | 0.0033 | 0.0034 | 0.0041 | 0.0052 | 0.0071 | 0.0091 | 91% |
| Al–Cl | 2.296 | 1 | 0.0033 | 0.0034 | 0.0041 | 0.0053 | 0.0072 | 0.0093 | 92% |
| Al–Cl | 2.296 | 1 | 0.0033 | 0.0034 | 0.0041 | 0.0052 | 0.0071 | 0.0092 | 91% |
| Al–Cl | 2.297 | 1 | 0.0033 | 0.0034 | 0.0042 | 0.0053 | 0.0072 | 0.0093 | 92% |
| Ti–Cl | 2.159 | 1 | 0.0017 | 0.0017 | 0.0019 | 0.0021 | 0.0027 | 0.0034 | 97% |
| Ti–Cl | 2.159 | 1 | 0.0017 | 0.0017 | 0.0019 | 0.0021 | 0.0027 | 0.0034 | 97% |
| Ti–Cl | 2.162 | 1 | 0.0017 | 0.0017 | 0.0019 | 0.0022 | 0.0028 | 0.0035 | 98% |
| Ti–Cl | 2.165 | 1 | 0.0017 | 0.0018 | 0.0019 | 0.0022 | 0.0028 | 0.0035 | 98% |
| Ti–Cl | 2.166 | 1 | 0.0017 | 0.0017 | 0.0019 | 0.0022 | 0.0028 | 0.0035 | 97% |
| Ti–Cl | 2.167 | 1 | 0.0017 | 0.0018 | 0.0019 | 0.0022 | 0.0028 | 0.0035 | 97% |
| Ti–Cl | 2.167 | 1 | 0.0017 | 0.0017 | 0.0019 | 0.0022 | 0.0028 | 0.0035 | 97% |
| Ti–Cl | 2.168 | 1 | 0.0017 | 0.0018 | 0.0019 | 0.0022 | 0.0028 | 0.0035 | 96% |
| Ti–Cl | 2.168 | 1 | 0.0017 | 0.0018 | 0.0019 | 0.0022 | 0.0028 | 0.0035 | 98% |
| Ti–Cl | 2.169 | 1 | 0.0017 | 0.0018 | 0.0019 | 0.0022 | 0.0028 | 0.0035 | 97% |
| Ti–Cl | 2.169 | 1 | 0.0017 | 0.0018 | 0.0019 | 0.0022 | 0.0028 | 0.0035 | 98% |
| Ti–Cl | 2.170 | 1 | 0.0018 | 0.0018 | 0.0019 | 0.0022 | 0.0029 | 0.0036 | 97% |
| Ti–Cl | 2.172 | 1 | 0.0018 | 0.0018 | 0.0019 | 0.0022 | 0.0029 | 0.0036 | 98% |
| Ti–Cl | 2.179 | 1 | 0.0018 | 0.0018 | 0.0020 | 0.0023 | 0.0029 | 0.0037 | 97% |
| Ti–Cl | 2.200 | 1 | 0.0019 | 0.0019 | 0.0021 | 0.0024 | 0.0032 | 0.0040 | 96% |
| Ti–Cl | 2.200 | 1 | 0.0019 | 0.0019 | 0.0021 | 0.0024 | 0.0032 | 0.0040 | 96% |
| Ti–Br | 2.298 | 1 | 0.0015 | 0.0015 | 0.0018 | 0.0022 | 0.0029 | 0.0037 | 98% |
| Ti–Br | 2.299 | 1 | 0.0015 | 0.0015 | 0.0018 | 0.0022 | 0.0029 | 0.0038 | 98% |
| Ti–Br | 2.305 | 1 | 0.0015 | 0.0016 | 0.0018 | 0.0022 | 0.0030 | 0.0039 | 97% |
| Ti–Br | 2.306 | 1 | 0.0015 | 0.0016 | 0.0018 | 0.0023 | 0.0030 | 0.0039 | 97% |
| Ti–Br | 2.307 | 1 | 0.0015 | 0.0016 | 0.0018 | 0.0023 | 0.0030 | 0.0039 | 96% |
| Ti–Br | 2.312 | 1 | 0.0015 | 0.0016 | 0.0019 | 0.0023 | 0.0031 | 0.0040 | 96% |
| Ti–Br | 2.313 | 1 | 0.0015 | 0.0016 | 0.0018 | 0.0023 | 0.0031 | 0.0040 | 98% |
| Ti–Br | 2.318 | 1 | 0.0016 | 0.0016 | 0.0019 | 0.0023 | 0.0032 | 0.0041 | 97% |

Where a shell is narrow, a measurement sees its thermal σ² and the static variance of its lengths added together. By kind, and split at any gap of over 0.2 Å, these are:

| Pair | Contacts in the primitive cell | Mean length (Å) | Static variance (Å²) | Thermal σ² at 20 K (Å²) | At 300 K | Range of lengths (Å) | Range of σ² at 300 K |
| --- | --- | --- | --- | --- | --- | --- | --- |
| Na–Cl | 12 | 2.816 | 0.0020 | 0.0081 | 0.0277 | 2.745 to 2.902 | 0.0207 to 0.0380 |
| Al–Cl | 24 | 2.153 | 0.0066 | 0.0024 | 0.0032 | 2.068 to 2.297 | 0.0023 to 0.0053 |
| Ti–Cl | 16 | 2.171 | 0.0001 | 0.0018 | 0.0022 | 2.159 to 2.200 | 0.0021 to 0.0024 |
| Ti–Br | 8 | 2.307 | 0.0000 | 0.0015 | 0.0023 | 2.298 to 2.318 | 0.0022 to 0.0023 |

#### Pair distribution

Every pair within 13.5 Å adds a Gaussian of variance σ² at its distance. With ρᵢⱼ(r) the pairs of two elements per Å and per atom, each counted from both of its atoms, ρ the atoms per Å³ and w an element's weight, G(r) = Σ wᵢ·wⱼ·ρᵢⱼ(r)/(⟨w⟩²·r) − 4πr·ρ. Here ρ = 1/30.004. For X-rays w is taken as the atomic number, and for neutrons it is the natural element's scattering length in pymatgen's table. That length is negative for Ti, whose pairs with the other elements give negative peaks. At 300 K, in 1/Å²:

| r (Å) | X-rays | neutrons |
| --- | --- | --- |
| 1.20 | −0.50 | −0.50 |
| 1.30 | −0.54 | −0.54 |
| 1.40 | −0.59 | −0.59 |
| 1.50 | −0.63 | −0.63 |
| 1.60 | −0.67 | −0.67 |
| 1.70 | −0.71 | −0.71 |
| 1.80 | −0.75 | −0.75 |
| 1.90 | −0.79 | −0.79 |
| 2.00 | −0.61 | −0.58 |
| 2.10 | 1.02 | −0.05 |
| 2.20 | 1.44 | −1.55 |
| 2.30 | 1.44 | −1.11 |
| 2.40 | −0.62 | −0.98 |
| 2.50 | −1.01 | −0.99 |
| 2.60 | −1.00 | −0.96 |
| 2.70 | −0.98 | −0.91 |
| 2.80 | −0.99 | −0.90 |
| 2.90 | −1.04 | −0.96 |
| 3.00 | −1.10 | −1.00 |
| 3.10 | −1.09 | −0.94 |
| 3.20 | −0.91 | −0.58 |
| 3.30 | −0.41 | 0.38 |
| 3.40 | 0.54 | 2.16 |
| 3.50 | 1.67 | 3.92 |
| 3.60 | 2.35 | 4.26 |
| 3.70 | 2.26 | 3.29 |
| 3.80 | 1.71 | 2.24 |
| 3.90 | 1.05 | 1.50 |
| 4.00 | 0.54 | 0.90 |
| 4.10 | 0.23 | 0.37 |
| 4.20 | 0.07 | −0.12 |
| 4.30 | −0.01 | −0.54 |
| 4.40 | −0.09 | −0.88 |
| 4.50 | −0.23 | −1.11 |
| 4.60 | −0.45 | −1.25 |
| 4.70 | −0.68 | −1.30 |
| 4.80 | −0.85 | −1.27 |
| 4.90 | −0.92 | −1.19 |
| 5.00 | −0.88 | −1.06 |
| 5.10 | −0.75 | −0.93 |
| 5.20 | −0.59 | −0.80 |
| 5.30 | −0.40 | −0.71 |
| 5.40 | −0.23 | −0.65 |
| 5.50 | −0.11 | −0.65 |
| 5.60 | −0.06 | −0.69 |
| 5.70 | −0.08 | −0.72 |
| 5.80 | −0.10 | −0.64 |
| 5.90 | −0.10 | −0.40 |
| 6.00 | −0.02 | 0.00 |
| 6.10 | 0.14 | 0.49 |
| 6.20 | 0.40 | 1.02 |
| 6.30 | 0.70 | 1.50 |
| 6.40 | 0.95 | 1.85 |
| 6.50 | 1.08 | 1.99 |
| 6.60 | 1.05 | 1.89 |
| 6.70 | 0.87 | 1.59 |
| 6.80 | 0.60 | 1.16 |
| 6.90 | 0.30 | 0.70 |
| 7.00 | 0.05 | 0.30 |
| 7.10 | −0.14 | 0.00 |
| 7.20 | −0.26 | −0.21 |
| 7.30 | −0.31 | −0.36 |
| 7.40 | −0.32 | −0.51 |
| 7.50 | −0.29 | −0.65 |
| 7.60 | −0.24 | −0.80 |
| 7.70 | −0.20 | −0.92 |
| 7.80 | −0.18 | −0.98 |
| 7.90 | −0.19 | −0.95 |
| 8.00 | −0.20 | −0.84 |

#### Kinetic energies and isotopes

An atom's kinetic energy K is half of its share of every mode's energy, and its mean force constant is its mass times its mean square angular frequency. K exceeds the classical 3kT/2 by an amount that, when hot, goes as the force constant over the mass, so among one element's sites the stiffest draws the heavy isotopes most. Modes too soft to count elsewhere are given their classical energy here. For a nominal isotope one unit heavier than the element's mean mass m, whether or not it has one, ln β = (K/kT − 3/2)/(m + 1), to first order in the mass. For the first site below at 300 K that is (40.372/25.852 − 1.5)/(22.99 + 1) = 2.57×10⁻³. Between two phases at equilibrium the difference of their 1000 ln β is the vibrational part of the fractionation, per thousand. In the heaviest elements the nucleus's size matters more.

| Element | Atoms | Nearest neighbour (Å) | K at 20 K (meV) | K at 300 K | K at 600 K | Force constant (N/m) | 1000 ln β at 300 K | At 600 K |
| --- | --- | --- | --- | --- | --- | --- | --- | --- |
| Na | 1 | 2.751 | 12.811 | 40.372 | 78.361 | 29 | 2.57 | 0.65 |
| Na | 1 | 2.745 | 12.990 | 40.415 | 78.383 | 30 | 2.64 | 0.67 |
| Al | 1 | 2.076 | 34.131 | 50.625 | 83.918 | 279 | 16.38 | 4.40 |
| Al | 1 | 2.068 | 33.598 | 50.196 | 83.669 | 268 | 15.78 | 4.23 |
| Al | 1 | 2.079 | 34.029 | 50.516 | 83.849 | 276 | 16.23 | 4.35 |
| Al | 1 | 2.076 | 34.087 | 50.613 | 83.913 | 279 | 16.36 | 4.39 |
| Al | 1 | 2.069 | 33.647 | 50.218 | 83.682 | 269 | 15.82 | 4.23 |
| Al | 1 | 2.078 | 34.010 | 50.503 | 83.843 | 276 | 16.21 | 4.35 |
| Cl | 1 | 2.099 | 15.823 | 42.197 | 79.353 | 103 | 3.63 | 0.95 |
| Cl | 1 | 2.169 | 14.504 | 42.094 | 79.298 | 100 | 3.52 | 0.92 |
| Cl | 1 | 2.078 | 15.023 | 42.273 | 79.409 | 106 | 3.71 | 0.98 |
| Cl | 1 | 2.169 | 14.447 | 42.083 | 79.293 | 99 | 3.51 | 0.92 |
| Cl | 1 | 2.115 | 15.781 | 42.117 | 79.304 | 100 | 3.54 | 0.93 |
| Cl | 1 | 2.227 | 17.612 | 42.389 | 79.415 | 106 | 3.83 | 0.99 |
| Cl | 1 | 2.200 | 14.629 | 41.881 | 79.175 | 92 | 3.29 | 0.86 |
| Cl | 1 | 2.122 | 15.022 | 41.983 | 79.234 | 96 | 3.40 | 0.89 |
| Cl | 1 | 2.119 | 15.380 | 42.082 | 79.287 | 99 | 3.51 | 0.92 |
| Cl | 1 | 2.162 | 14.879 | 42.227 | 79.371 | 104 | 3.66 | 0.96 |
| Cl | 1 | 2.167 | 14.970 | 42.159 | 79.332 | 102 | 3.59 | 0.94 |
| Cl | 1 | 2.076 | 14.459 | 42.204 | 79.376 | 105 | 3.64 | 0.97 |
| Cl | 1 | 2.170 | 15.026 | 42.110 | 79.304 | 100 | 3.54 | 0.93 |
| Cl | 1 | 2.168 | 14.986 | 42.131 | 79.317 | 101 | 3.56 | 0.93 |
| Cl | 1 | 2.159 | 15.009 | 42.236 | 79.376 | 104 | 3.67 | 0.97 |
| Cl | 1 | 2.172 | 14.739 | 42.078 | 79.287 | 99 | 3.50 | 0.92 |
| Cl | 1 | 2.068 | 15.276 | 42.344 | 79.450 | 109 | 3.78 | 1.01 |
| Cl | 1 | 2.113 | 15.556 | 42.174 | 79.337 | 102 | 3.60 | 0.95 |
| Cl | 1 | 2.233 | 17.629 | 42.372 | 79.406 | 105 | 3.81 | 0.98 |
| Cl | 1 | 2.097 | 15.929 | 42.223 | 79.367 | 104 | 3.66 | 0.96 |
| Cl | 1 | 2.168 | 14.586 | 42.135 | 79.320 | 101 | 3.56 | 0.94 |
| Cl | 1 | 2.079 | 14.930 | 42.256 | 79.399 | 106 | 3.69 | 0.98 |
| Cl | 1 | 2.179 | 14.926 | 42.006 | 79.246 | 97 | 3.43 | 0.90 |
| Cl | 1 | 2.167 | 14.539 | 42.125 | 79.316 | 101 | 3.55 | 0.93 |
| Cl | 1 | 2.115 | 15.790 | 42.109 | 79.300 | 100 | 3.54 | 0.93 |
| Cl | 1 | 2.225 | 17.672 | 42.409 | 79.426 | 106 | 3.85 | 0.99 |
| Cl | 1 | 2.200 | 14.636 | 41.892 | 79.181 | 93 | 3.30 | 0.86 |
| Cl | 1 | 2.123 | 14.970 | 41.971 | 79.227 | 96 | 3.39 | 0.89 |
| Cl | 1 | 2.117 | 15.500 | 42.125 | 79.310 | 100 | 3.55 | 0.93 |
| Cl | 1 | 2.165 | 14.868 | 42.201 | 79.356 | 103 | 3.63 | 0.96 |
| Cl | 1 | 2.166 | 14.886 | 42.176 | 79.341 | 102 | 3.61 | 0.95 |
| Cl | 1 | 2.076 | 14.504 | 42.213 | 79.381 | 105 | 3.65 | 0.97 |
| Cl | 1 | 2.159 | 15.031 | 42.232 | 79.373 | 104 | 3.67 | 0.96 |
| Cl | 1 | 2.069 | 15.374 | 42.359 | 79.458 | 109 | 3.80 | 1.01 |
| Cl | 1 | 2.115 | 15.515 | 42.156 | 79.328 | 101 | 3.59 | 0.94 |
| Cl | 1 | 2.236 | 17.619 | 42.343 | 79.390 | 104 | 3.78 | 0.97 |
| Ti | 1 | 2.167 | 28.728 | 47.954 | 82.419 | 377 | 7.26 | 1.92 |
| Ti | 1 | 2.168 | 28.697 | 47.590 | 82.202 | 359 | 6.98 | 1.84 |
| Ti | 1 | 2.159 | 28.689 | 47.912 | 82.396 | 375 | 7.23 | 1.92 |
| Ti | 1 | 2.166 | 28.738 | 48.306 | 82.631 | 394 | 7.54 | 2.01 |
| Ti | 1 | 2.179 | 28.670 | 47.247 | 81.995 | 343 | 6.70 | 1.76 |
| Ti | 1 | 2.159 | 28.605 | 47.870 | 82.373 | 373 | 7.20 | 1.91 |
| Br | 1 | 2.318 | 9.361 | 40.126 | 78.248 | 89 | 0.64 | 0.17 |
| Br | 1 | 2.299 | 9.166 | 40.188 | 78.282 | 93 | 0.67 | 0.17 |
| Br | 1 | 2.305 | 9.216 | 40.152 | 78.263 | 91 | 0.66 | 0.17 |
| Br | 1 | 2.298 | 9.301 | 40.206 | 78.292 | 94 | 0.68 | 0.18 |
| Br | 1 | 2.306 | 9.280 | 40.147 | 78.260 | 90 | 0.65 | 0.17 |
| Br | 1 | 2.312 | 9.340 | 40.131 | 78.251 | 89 | 0.65 | 0.17 |
| Br | 1 | 2.307 | 9.352 | 40.154 | 78.264 | 91 | 0.66 | 0.17 |
| Br | 1 | 2.313 | 9.044 | 40.117 | 78.245 | 88 | 0.64 | 0.16 |

### Limits

As a test, six supercells were drawn from the harmonic phonons' own distribution of displacements, with zero-point motion. This is the rms force that the harmonic constants miss in them, as a share of the whole, at the first of 100, 300 and 600 K where it passes 40%. The test's supercell is smaller than the phonons', and has harmonic constants of its own. A large share need not shift an element's mean frequency much.

| T (K) | All atoms of ordering F1-1070 | Na | Al | Ti | Cl | Br |
| --- | --- | --- | --- | --- | --- | --- |
| 300 | 47% | 48% | 30% | 35% | 55% | 52% |

| T (K) | All atoms of ordering F1-533 | Na | Al | Ti | Cl | Br |
| --- | --- | --- | --- | --- | --- | --- |
| 300 | 50% | 51% | 33% | 39% | 58% | 55% |

| T (K) | All atoms of ordering F1-216 | Na | Al | Ti | Cl | Br |
| --- | --- | --- | --- | --- | --- | --- |
| 300 | 51% | 46% | 34% | 36% | 59% | 60% |

| T (K) | All atoms of ordering F1-804 | Na | Al | Ti | Cl | Br |
| --- | --- | --- | --- | --- | --- | --- |
| 100 | 26% | 47% | 22% | 20% | 29% | 34% |
| 300 | 50% | 56% | 33% | 40% | 58% | 58% |

The motion is harmonic, so the peaks are symmetric. These values have no error bar of their own. With the force constants interpolated between the supercell's own wave vectors, ordering F1-1070 has imaginary modes down to 0.14i THz, which are left out of any sum that meets them. At q = (1/6, 0, 0) in the conventional cell's reciprocal axes, interpolation gives 0.14i THz, and a supercell that holds that wave vector gives 0.22 THz. So that mode is an artefact of the interpolation. With the force constants interpolated between the supercell's own wave vectors, ordering F1-533 has imaginary modes down to 0.14i THz, which are left out of any sum that meets them. At q = (1/6, 0, 0) in the conventional cell's reciprocal axes, interpolation gives 0.14i THz, and a supercell that holds that wave vector gives 0.23 THz. So that mode is an artefact of the interpolation. With the force constants interpolated between the supercell's own wave vectors, ordering F1-216 has imaginary modes down to 0.11i THz, which are left out of any sum that meets them. At q = (1/6, 0, 0) in the conventional cell's reciprocal axes, interpolation gives 0.11i THz, and a supercell that holds that wave vector gives 0.23 THz. So that mode is an artefact of the interpolation. With the force constants interpolated between the supercell's own wave vectors, ordering F1-804 has imaginary modes down to 0.13i THz, which are left out of any sum that meets them. At q = (−1/13, 1/13, −3/13) in the conventional cell's reciprocal axes, interpolation gives 0.13i THz, and a supercell that holds that wave vector gives 0.22 THz. So that mode is an artefact of the interpolation. In ordering F1-1070 47% of the rms force at 300 K isn't harmonic, so its values at that temperature and above are rough. In ordering F1-533 50% of the rms force at 300 K isn't harmonic, so its values at that temperature and above are rough. In ordering F1-216 51% of the rms force at 300 K isn't harmonic, so its values at that temperature and above are rough. In ordering F1-804 50% of the rms force at 300 K isn't harmonic, so its values at that temperature and above are rough. For Na in ordering F1-804 47% of the rms force isn't harmonic at 100 K, so that element's motion is rough from there. No separate long-range electric term is added to the phonons, so the splitting of longitudinal from transverse optical modes is missing at Γ and rough near it.

## Optical properties of NaTi3Al3Br4Cl18 in polymorph F1

Values are weighted means over 3 orderings of this polymorph, ordering F1-1070 (P1) (47%), ordering F1-533 (P1) (15%) and ordering F1-216 (P1) (15%), which together stand for 77% of its weight at 300 K. Each one's share includes the orderings that it stands for, which have no DFT of their own.

### Ordering F1-1070 (P1)

#### Set-up

The cell has 58 atoms, and these vectors in Å, which fix the axes x, y and z and all fractional coordinates: a₁ = (9.2867, 0.0098, 0.0513); a₂ = (-0.5355, 12.9881, 0.0069); a₃ = (-1.0877, -1.4756, 14.4647). The ground state is that of r²SCAN+rVV10 in VASP, at 600 eV on a 2×2×2 mesh, with 412 valence electrons.

```
       N       E                     dE             d eps       ncg     rms          rms(c)
DAV:   1    -0.549937979538E+03   -0.54994E+03   -0.10293E+01  6840   0.172E+01    0.768E+00
DAV:   2    -0.549617950769E+03    0.32003E+00   -0.21954E+00  7710   0.154E+01    0.601E+00
DAV:   3    -0.549210039688E+03    0.40791E+00   -0.43519E-01  7740   0.945E+00    0.349E+00
DAV:   4    -0.549212062136E+03   -0.20224E-02   -0.14579E-01  8190   0.235E+00    0.676E-01
DAV:   5    -0.549210918879E+03    0.11433E-02   -0.46365E-02  7920   0.148E+00    0.531E-01
DAV:   6    -0.549206996050E+03    0.39228E-02   -0.57140E-03  7815   0.672E-01    0.314E-01
DAV:   7    -0.549206782885E+03    0.21316E-03   -0.24342E-03  7635   0.131E-01    0.126E-01
DAV:   8    -0.549206758634E+03    0.24251E-04   -0.19214E-04  6690   0.808E-02    0.643E-02
DAV:   9    -0.549206731755E+03    0.26879E-04   -0.30678E-05  4230   0.560E-02    0.293E-02
DAV:  10    -0.549206718823E+03    0.12932E-04   -0.24289E-05  3285   0.416E-02
   1 F= -.54920672E+03 E0= -.54920672E+03  d E =-.728949E-15
```

Its density was then held while many empty bands were found on other meshes. ε₂ is the sum of the squared dipoles of all the vertical transitions at each energy, integrated by tetrahedra, and ε₁ follows from it by the Kramers–Kronig relation. This treats electrons and holes as independent, so it has no excitons, no local fields and no transitions that need a phonon. These are the optical run's main settings.

```
ENCUT = 600
NBANDS = 680
ISMEAR = -5
SIGMA = 0.03
METAGGA = R2SCAN
LUSE_VDW = True
BPARAM = 11.95
CPARAM = 0.0093
ICHARG = 11
LOPTICS = True
OMEGAMAX = 120
NEDOS = 12001
CSHIFT = 1e-06
```

#### Convergence

On the 2×2×2 mesh VASP's real part begins with the static tensor:

```
  frequency dependent      REAL DIELECTRIC FUNCTION (independent particle, no local field effects) density-density
     E(ev)        X           Y           Z          XY          YZ          ZX
    0.000000    3.316838    3.297379    3.351949   -0.011109    0.021772   -0.001052
```

On the 3×2×2 mesh VASP's real part begins with the static tensor:

```
  frequency dependent      REAL DIELECTRIC FUNCTION (independent particle, no local field effects) density-density
     E(ev)        X           Y           Z          XY          YZ          ZX
    0.000000    3.372697    3.356394    3.405551   -0.010408    0.022943   -0.003527
```

| Mesh | Distinct points | Bands | Complete to (eV) | Least direct gap (eV) | ε₁(0) along x | Along y | Along z | Mean |
| --- | --- | --- | --- | --- | --- | --- | --- | --- |
| 2×2×2 | 8 | 720 | 25.36 | 2.997 | 3.317 | 3.297 | 3.352 | 3.322 |
| 3×2×2 | 8 | 720 | 25.37 | 2.997 | 3.373 | 3.356 | 3.406 | 3.378 |

A run is complete up to its top band's lowest level, measured from the valence top. VASP rounds the number of bands up to suit its processors, so two meshes can have unlike numbers. The finer mesh is the one used from here on. As a check, the static limit was also summed directly from the dipoles at the mesh's points, as ε = 1 + (8π e²/V) Σ w r²/ΔE, where r² is the squared dipole as a mean over x, y and z, with e² = 14.400 eV Å, V = 1745.61 Å³ and w each point's weight with its spins. That gives 3.308, against 3.378 from VASP. Up to 23 eV, where both runs are complete, this sum is 3.278 on the coarser mesh and 3.278 on the finer. The table shows how this sum and the oscillator strengths build up with the transitions' energy.

| Up to (eV) | ε₁(0) so far | Electrons' worth of strength |
| --- | --- | --- |
| 3 | 1.000 | 0.00 |
| 4 | 1.232 | 3.84 |
| 5 | 1.550 | 11.84 |
| 6 | 1.745 | 19.32 |
| 7 | 1.929 | 29.38 |
| 8 | 1.998 | 34.38 |
| 9 | 2.132 | 46.72 |
| 10 | 2.312 | 67.39 |
| 12 | 2.685 | 124.42 |
| 14 | 2.962 | 183.12 |
| 16 | 3.111 | 224.78 |
| 18 | 3.192 | 254.41 |
| 20 | 3.242 | 276.89 |
| 22 | 3.269 | 292.06 |
| 24 | 3.284 | 301.95 |
| 26 | 3.292 | 308.31 |
| 28 | 3.295 | 310.67 |
| 30 | 3.295 | 311.01 |
| all | 3.308 | 334.32 |

A complete set of bands would give about the cell's 412 electrons, so 78 are missing, all in transitions above 25.37 eV. One electron's strength at the energy ΔE adds (4π e² ħ²/mV)/ΔE² = 0.79 eV²/ΔE² to the static permittivity. So the permittivity here is too low, by at most 78 × 0.79/25.37² = 0.10, and by less as far as those transitions lie higher.

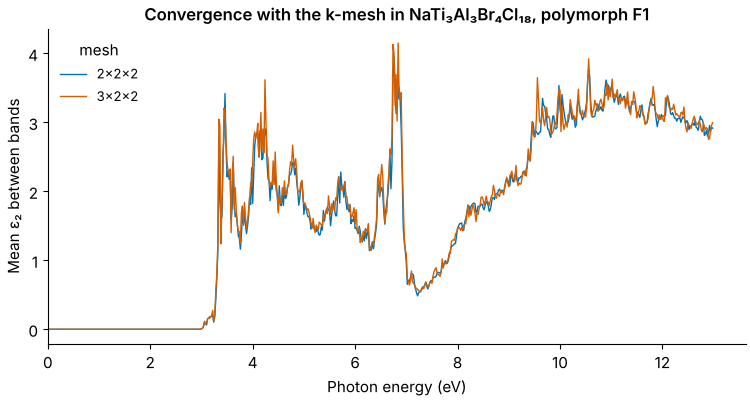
Ordering F1-1070 (P1). The mean ε₂ of transitions between bands on each k-mesh, as calculated, with no shift and no further smoothing.

#### The gap

The band edges were sought on the finer mesh and in a further run at the held density, at Γ and at the band edges' own points. These are VASP's levels in eV round the gap, where the edges and the least direct gap lie.

```
 k-point     2 :       0.0000    0.0000    0.5000
  band No.  band energies     occupation
    205      -1.0062      2.00000
    206      -0.9387      2.00000
    207       2.0585      0.00000
    208       2.0858      0.00000
 k-point     3 :       0.3333    0.0000    0.0000
  band No.  band energies     occupation
    205      -1.0048      2.00000
    206      -0.9473      2.00000
    207       2.0563      0.00000
    208       2.0925      0.00000
 k-point     1 :       0.0000    0.0000    0.0000
  band No.  band energies     occupation
    205      -0.9954      2.00000
    206      -0.9391      2.00000
    207       2.0578      0.00000
    208       2.0854      0.00000
```

So r²SCAN+rVV10 has the valence top at (0, 0, 0.5) and the conduction bottom at (0.333, 0, 0), and its gap is 2.0563 − (-0.9387) = 2.995 eV. The least direct gap is 2.997 eV, at Γ.

A semilocal functional tends to make gaps too narrow, so the levels were calculated again in the hybrid HSE06. A gap needs fewer k-points than a spectrum does. It was run at 500 eV on a 2×2×1 mesh, with the band edges' own points added at no weight where the mesh lacks them. r²SCAN was run first with the same settings and no rVV10, to give the starting orbitals and a gap to compare with.

```
 k-point     5 :       0.0000    0.0000    0.5000
  band No.  band energies     occupation
    205      -1.0014      2.00000
    206      -0.9339      2.00000
    207       2.0623      0.00000
    208       2.0894      0.00000
 k-point     2 :       0.5000    0.0000    0.0000
  band No.  band energies     occupation
    205      -1.0013      2.00000
    206      -0.9421      2.00000
    207       2.0597      0.00000
    208       2.0982      0.00000
 k-point     1 :       0.0000    0.0000    0.0000
  band No.  band energies     occupation
    205      -0.9908      2.00000
    206      -0.9342      2.00000
    207       2.0616      0.00000
    208       2.0890      0.00000
```

Its gap is 2.0597 − (-0.9339) = 2.994 eV, and its least direct gap among these few points 2.996 eV. The hybrid then took these settings and cycles.

```
ENCUT = 500
NBANDS = 240
GGA = PE
LHFCALC = True
HFSCREEN = 0.20787
PRECFOCK = Fast
```

```
       N       E                     dE             d eps       ncg     rms          rms(c)
DAV:   1    -0.304241025327E+03   -0.30424E+03   -0.66676E+00  4672   0.191E+01    0.143E+01
DAV:   2    -0.303994903420E+03    0.24612E+00   -0.64627E-01  5280   0.526E+00    0.131E+01
DAV:   3    -0.304017730980E+03   -0.22828E-01   -0.24974E-01  5296   0.310E+00    0.105E+01
DAV:   4    -0.304018440437E+03   -0.70946E-03   -0.34665E-02  4464   0.697E-01    0.801E+00
DAV:   5    -0.304009582346E+03    0.88581E-02   -0.82027E-03  3152   0.764E-01    0.598E+00
DAV:   6    -0.304011054594E+03   -0.14722E-02   -0.16084E-02  3728   0.329E-01    0.447E+00
DAV:   7    -0.304010333150E+03    0.72144E-03   -0.11208E-03  2176   0.375E-01    0.334E+00
DAV:   8    -0.304010246635E+03    0.86516E-04   -0.12538E-03  1888   0.203E-01
   1 F= -.30401025E+03 E0= -.30401025E+03  d E =-.100750E-25
```

These are its levels at every point that was run.

```
 k-point     1 :       0.0000    0.0000    0.0000
  band No.  band energies     occupation
    205      -1.4441      2.00000
    206      -1.3894      2.00000
    207       2.5344      0.00000
    208       2.5597      0.00000
 k-point     2 :       0.5000    0.0000    0.0000
  band No.  band energies     occupation
    205      -1.4572      2.00000
    206      -1.3934      2.00000
    207       2.5319      0.00000
    208       2.5690      0.00000
 k-point     3 :       0.0000    0.5000    0.0000
  band No.  band energies     occupation
    205      -1.4518      2.00000
    206      -1.3989      2.00000
    207       2.5537      0.00000
    208       2.5687      0.00000
 k-point     4 :       0.5000    0.5000    0.0000
  band No.  band energies     occupation
    205      -1.4583      2.00000
    206      -1.3917      2.00000
    207       2.5520      0.00000
    208       2.5786      0.00000
 k-point     5 :       0.0000    0.0000    0.5000
  band No.  band energies     occupation
    205      -1.4541      2.00000
    206      -1.3886      2.00000
    207       2.5351      0.00000
    208       2.5602      0.00000
 k-point     6 :       0.3333    0.0000    0.0000
  band No.  band energies     occupation
    205      -1.4538      2.00000
    206      -1.3941      2.00000
    207       2.5326      0.00000
    208       2.5666      0.00000
```

The valence top lies at (0, 0, 0.5) and the conduction bottom at (0.5, 0, 0), so the gap is 2.5319 − (-1.3886) = 3.920 eV. Among these points the least direct gap is 3.924 eV, at (0, 0, 0.5). At the same settings the hybrid thus changes the gap by +0.927 eV. Those settings, with no rVV10, a lower cutoff and fewer points, take the gap from r²SCAN+rVV10's 2.995 to 2.994 eV, which no error bar here covers. Against the gap of the spectrum's own bands, HSE06's lies 3.9205 − 2.9950 = 0.9255 eV higher. Moving all their empty levels up by that puts their least direct gap at 2.997 + 0.926 = 3.92 eV.

For an error bar both were run again on a 2×1×1 mesh. First r²SCAN, then HSE06:

```
 k-point     3 :       0.0000    0.0000    0.5000
  band No.  band energies     occupation
    205      -1.0012      2.00000
    206      -0.9337      2.00000
    207       2.0622      0.00000
    208       2.0894      0.00000
 k-point     2 :       0.5000    0.0000    0.0000
  band No.  band energies     occupation
    205      -1.0010      2.00000
    206      -0.9421      2.00000
    207       2.0597      0.00000
    208       2.0982      0.00000
```

```
 k-point     3 :       0.0000    0.0000    0.5000
  band No.  band energies     occupation
    205      -1.4544      2.00000
    206      -1.3885      2.00000
    207       2.5353      0.00000
    208       2.5602      0.00000
 k-point     2 :       0.5000    0.0000    0.0000
  band No.  band energies     occupation
    205      -1.4574      2.00000
    206      -1.3932      2.00000
    207       2.5321      0.00000
    208       2.5691      0.00000
```

Here the gaps are 2.0597 − (-0.9337) = 2.993 eV and 2.5321 − (-1.3885) = 3.921 eV, so the hybrid's change is +0.927 eV. HSE06's gaps on the two meshes differ by |3.9205 − 3.9206| = 0.0001 eV.

Heavy atoms' orbitals make up part of the band edges, so r²SCAN was also run with spinors and spin–orbit coupling, self-consistently on a 2×1×1 mesh with the band edges' own points added. Without the coupling it gave edges that are already printed above. These are the edges with it, where each level holds one electron.

```
 k-point     4 :       0.3333    0.0000    0.0000
  band No.  band energies     occupation
    409      -0.9267      1.00000
    410      -0.9195      1.00000
    411      -0.8866      1.00000
    412      -0.8629      1.00000
    413       2.0631      0.00000
    414       2.0634      0.00000
    415       2.1002      0.00000
    416       2.1009      0.00000
 k-point     2 :       0.5000    0.0000    0.0000
  band No.  band energies     occupation
    409      -0.9214      1.00000
    410      -0.9214      1.00000
    411      -0.8678      1.00000
    412      -0.8678      1.00000
    413       2.0628      0.00000
    414       2.0628      0.00000
    415       2.1028      0.00000
    416       2.1028      0.00000
```

The gap goes from 2.0597 − (-0.9337) = 2.993 eV to 2.0628 − (-0.8629) = 2.926 eV, a change of -0.068 eV. Added to HSE06's gap, that gives 3.85 eV. The spectrum below leaves the coupling out.

#### Which transitions are allowed

A transition's oscillator strength along an axis is f = ΔE |r|² / (ħ²/2m), with r the dipole between its two states, read from VASP's file WAVEDER. It is added up over degenerate levels, for one spin. ħ²/2m is 3.810 eV Å². Here and below, physical constants are CODATA's. V1 is the highest filled band and C1 the lowest empty one. Here a transition counts as allowed if f reaches 0.05 along some axis, as forbidden if it stays under 0.001, and as weak in between. These are the lowest at the points of the further run, among those from at most the 11 highest filled bands to at most the 7 lowest empty ones, with r²SCAN+rVV10's own energies.

At Γ:

| ΔE (eV) | From | To | r² along x, y, z (Å²) | f along x | f along y | f along z | Kind |
| --- | --- | --- | --- | --- | --- | --- | --- |
| 2.997 | V1 (Br p 82% and Cl p 17%) | C1 (Ti d 89%) | 0.0012, 0.0000, 0.0007 | 0.0010 | 0.0000 | 0.0006 | forbidden |
| 3.024 | V1 (Br p 82% and Cl p 17%) | C2 (Ti d 88%) | 0.0026, 0.0002, 0.0022 | 0.0020 | 0.0001 | 0.0017 | weak |
| 3.053 | V2 (Br p 84% and Cl p 15%) | C1 (Ti d 89%) | 0.0025, 0.0035, 0.0000 | 0.0020 | 0.0028 | 0.0000 | weak |
| 3.056 | V1 (Br p 82% and Cl p 17%) | C3 (Ti d 88%) | 0.0010, 0.0043, 0.0004 | 0.0008 | 0.0034 | 0.0003 | weak |
| 3.081 | V2 (Br p 84% and Cl p 15%) | C2 (Ti d 88%) | 0.0002, 0.0000, 0.0004 | 0.0002 | 0.0000 | 0.0003 | forbidden |
| 3.090 | V1 (Br p 82% and Cl p 17%) | C4 (Ti d 87%) | 0.0000, 0.0002, 0.0006 | 0.0000 | 0.0002 | 0.0005 | forbidden |
| 3.094 | V3 (Br p 64% and Cl p 34%) | C1 (Ti d 89%) | 0.0007, 0.0001, 0.0005 | 0.0006 | 0.0001 | 0.0004 | forbidden |
| 3.112 | V2 (Br p 84% and Cl p 15%) | C3 (Ti d 88%) | 0.0037, 0.0011, 0.0025 | 0.0030 | 0.0009 | 0.0021 | weak |
| 3.112 | V4 (Br p 81% and Cl p 16%) | C1 (Ti d 89%) | 0.0004, 0.0029, 0.0080 | 0.0003 | 0.0023 | 0.0065 | weak |
| 3.121 | V3 (Br p 64% and Cl p 34%) | C2 (Ti d 88%) | 0.0000, 0.0102, 0.0033 | 0.0000 | 0.0084 | 0.0027 | weak |
| 3.140 | V4 (Br p 81% and Cl p 16%) | C2 (Ti d 88%) | 0.0001, 0.0060, 0.0042 | 0.0001 | 0.0050 | 0.0034 | weak |
| 3.147 | V2 (Br p 84% and Cl p 15%) | C4 (Ti d 87%) | 0.0040, 0.0074, 0.0035 | 0.0033 | 0.0061 | 0.0029 | weak |

At (0, 0, 0.5):

| ΔE (eV) | From | To | r² along x, y, z (Å²) | f along x | f along y | f along z | Kind |
| --- | --- | --- | --- | --- | --- | --- | --- |
| 2.997 | V1 (Br p 82% and Cl p 16%) | C1 (Ti d 89%) | 0.0019, 0.0000, 0.0003 | 0.0015 | 0.0000 | 0.0002 | weak |
| 3.024 | V1 (Br p 82% and Cl p 16%) | C2 (Ti d 88%) | 0.0017, 0.0000, 0.0047 | 0.0013 | 0.0000 | 0.0037 | weak |
| 3.055 | V1 (Br p 82% and Cl p 16%) | C3 (Ti d 88%) | 0.0010, 0.0042, 0.0000 | 0.0008 | 0.0034 | 0.0000 | weak |
| 3.065 | V2 (Br p 84% and Cl p 14%) | C1 (Ti d 89%) | 0.0025, 0.0022, 0.0002 | 0.0020 | 0.0018 | 0.0002 | weak |
| 3.090 | V1 (Br p 82% and Cl p 16%) | C4 (Ti d 87%) | 0.0000, 0.0002, 0.0009 | 0.0000 | 0.0002 | 0.0007 | forbidden |
| 3.092 | V2 (Br p 84% and Cl p 14%) | C2 (Ti d 88%) | 0.0001, 0.0002, 0.0000 | 0.0001 | 0.0002 | 0.0000 | forbidden |
| 3.095 | V3 (Br p 64% and Cl p 34%) | C1 (Ti d 89%) | 0.0002, 0.0001, 0.0001 | 0.0002 | 0.0001 | 0.0001 | forbidden |
| 3.116 | V4 (Br p 82% and Cl p 15%) | C1 (Ti d 89%) | 0.0005, 0.0037, 0.0055 | 0.0004 | 0.0030 | 0.0045 | weak |
| 3.122 | V3 (Br p 64% and Cl p 34%) | C2 (Ti d 88%) | 0.0005, 0.0069, 0.0002 | 0.0004 | 0.0057 | 0.0001 | weak |
| 3.123 | V2 (Br p 84% and Cl p 14%) | C3 (Ti d 88%) | 0.0013, 0.0023, 0.0051 | 0.0011 | 0.0019 | 0.0042 | weak |
| 3.143 | V4 (Br p 82% and Cl p 15%) | C2 (Ti d 88%) | 0.0001, 0.0048, 0.0048 | 0.0000 | 0.0040 | 0.0040 | weak |
| 3.153 | V3 (Br p 64% and Cl p 34%) | C3 (Ti d 88%) | 0.0003, 0.0002, 0.0001 | 0.0002 | 0.0002 | 0.0001 | forbidden |

At (0.333, 0, 0):

| ΔE (eV) | From | To | r² along x, y, z (Å²) | f along x | f along y | f along z | Kind |
| --- | --- | --- | --- | --- | --- | --- | --- |
| 3.004 | V1 (Br p 85% and Cl p 13%) | C1 (Ti d 89%) | 0.0016, 0.0000, 0.0005 | 0.0013 | 0.0000 | 0.0004 | weak |
| 3.040 | V1 (Br p 85% and Cl p 13%) | C2 (Ti d 88%) | 0.0017, 0.0000, 0.0013 | 0.0013 | 0.0000 | 0.0011 | weak |
| 3.061 | V2 (Br p 83% and Cl p 15%) | C1 (Ti d 89%) | 0.0008, 0.0044, 0.0003 | 0.0007 | 0.0035 | 0.0002 | weak |
| 3.070 | V1 (Br p 85% and Cl p 13%) | C3 (Ti d 88%) | 0.0008, 0.0077, 0.0015 | 0.0006 | 0.0062 | 0.0012 | weak |
| 3.088 | V3 (Br p 82% and Cl p 16%) | C1 (Ti d 89%) | 0.0007, 0.0014, 0.0058 | 0.0006 | 0.0011 | 0.0047 | weak |
| 3.097 | V2 (Br p 83% and Cl p 15%) | C2 (Ti d 88%) | 0.0003, 0.0005, 0.0014 | 0.0003 | 0.0004 | 0.0011 | weak |
| 3.098 | V4 (Br p 69% and Cl p 29%) | C1 (Ti d 89%) | 0.0002, 0.0001, 0.0012 | 0.0002 | 0.0001 | 0.0009 | forbidden |
| 3.103 | V1 (Br p 85% and Cl p 13%) | C4 (Ti d 87%) | 0.0001, 0.0003, 0.0003 | 0.0001 | 0.0003 | 0.0003 | forbidden |
| 3.124 | V3 (Br p 82% and Cl p 16%) | C2 (Ti d 88%) | 0.0004, 0.0000, 0.0022 | 0.0003 | 0.0000 | 0.0018 | weak |
| 3.128 | V2 (Br p 83% and Cl p 15%) | C3 (Ti d 88%) | 0.0023, 0.0006, 0.0013 | 0.0019 | 0.0005 | 0.0010 | weak |
| 3.134 | V4 (Br p 69% and Cl p 29%) | C2 (Ti d 88%) | 0.0011, 0.0011, 0.0000 | 0.0009 | 0.0009 | 0.0000 | forbidden |
| 3.153 | V5 (Br p 75% and Cl p 22%) | C1 (Ti d 89%) | 0.0005, 0.0043, 0.0050 | 0.0004 | 0.0036 | 0.0042 | weak |

The lowest transition, at Γ, goes from Br p 82% and Cl p 17% to Ti d 89%. It is forbidden. None of the transitions listed is allowed.

#### The spectrum

These are rows of VASP's imaginary part, every 0.1 eV and then every 0.5, on the 3×2×2 mesh, from just under the gap, before any shift.

```
  frequency dependent IMAGINARY DIELECTRIC FUNCTION (independent particle, no local field effects) density-density
     E(ev)      X         Y         Z        XY        YZ        ZX
    2.700000    0.000000    0.000000    0.000000    0.000000    0.000000    0.000000
    2.800000    0.000000    0.000000    0.000000    0.000000    0.000000    0.000000
    2.900000    0.000000    0.000000    0.000000    0.000000    0.000000    0.000000
    3.000000    0.010124    0.000737    0.002834   -0.001189   -0.000183   -0.003389
    3.100000    0.073310    0.176996    0.111982   -0.010442    0.017906    0.044419
    3.200000    0.286133    0.421628    0.211846    0.237336    0.063088    0.154996
    3.300000    0.919218    0.663150    1.032881    0.458255    0.222194   -0.303099
    3.400000    1.534594    1.861352    2.059012   -0.570167   -0.083583    0.681392
    3.500000    1.914967    2.051632    2.851006   -0.583996   -0.501295    1.136539
    3.600000    2.693943    1.330807    1.944436   -0.171578   -0.163735    0.873771
    3.700000    1.033537    1.122648    2.218942   -0.163263    0.275443    0.274365
    3.800000    2.296434    1.770372    2.738821   -0.080624   -0.441777   -0.412603
    3.900000    1.036482    1.460126    1.731702    0.155720   -0.042015    0.033953
    4.000000    1.968946    2.923115    2.134294    0.143121    0.696043   -0.269165
    4.100000    3.445474    3.297857    2.739070   -0.643213    0.394996   -0.690082
    4.200000    3.189014    2.326780    3.232035    0.236891   -0.313274   -0.165261
    4.300000    2.399648    3.327196    2.564735   -0.206690    0.655614   -0.473134
    4.400000    2.061792    3.251079    1.690925   -0.897717   -0.306676    0.208498
    4.500000    1.542355    1.637329    1.618190   -0.044698   -0.050751    0.152147
    4.600000    1.671090    1.793912    2.101161    0.060236   -0.184488    0.028352
    4.700000    2.583299    1.984189    1.734938   -0.105104   -0.106720   -0.134140
    4.800000    2.392616    2.395673    2.222865   -0.042354    0.123057    0.029644
    4.900000    2.288857    2.121925    1.509427    0.185202   -0.069624   -0.187047
    5.000000    1.586971    2.070005    1.260766   -0.061994   -0.172606   -0.015862
    5.100000    1.714603    1.685402    1.235168   -0.174185   -0.143217   -0.032821
    5.200000    1.153524    1.739606    1.480788   -0.047244   -0.215286    0.117071
    5.300000    1.117428    1.992412    1.543042    0.143093    0.347333    0.002736
    5.400000    1.239090    1.624967    1.398226   -0.017288    0.083555   -0.088622
    5.500000    1.523028    2.100981    1.729919   -0.032387    0.058161    0.128605
    5.600000    1.373097    1.326022    1.498230   -0.096775    0.152354   -0.182727
    5.700000    1.874969    1.671117    2.347606   -0.387477   -0.183242    0.272946
    5.800000    2.022869    1.426752    2.810109   -0.302105   -0.027499   -0.188968
    5.900000    1.902065    1.509012    1.813935   -0.230058   -0.149016    0.224983
    6.000000    1.663459    1.326500    1.730422   -0.023063   -0.174975   -0.189170
    6.100000    1.391844    1.249253    1.079875    0.111937    0.088286   -0.029385
    6.200000    1.331028    1.067173    1.311926   -0.193589    0.124233   -0.161551
    6.300000    1.433740    1.112783    1.355303   -0.109236    0.064919    0.140541
    6.400000    1.548582    1.552802    1.479898   -0.093174   -0.204180    0.114060
    6.500000    2.410277    2.356194    2.085230    0.677405   -0.239836   -0.346351
    6.600000    1.986392    1.754583    1.324732    0.265888   -0.150347   -0.251110
    6.700000    2.664196    2.318889    1.768369   -0.130191   -0.230296   -0.021830
    6.800000    3.201932    5.053285    4.875940    0.974884    0.679059    0.539953
    6.900000    3.785520    5.470184    2.975772    0.207192    0.839066   -0.739714
    7.000000    1.378905    1.197805    1.221805   -0.048325    0.176501   -0.215731
    7.100000    0.708544    0.790349    1.342050    0.029971    0.233616   -0.074476
    7.200000    0.465414    0.591900    0.678318   -0.054690   -0.064540   -0.039482
    7.300000    0.500715    0.624878    0.524024   -0.013338   -0.002627    0.050929
    7.400000    0.584409    0.551052    0.667395   -0.010272   -0.075955    0.031305
    7.500000    0.695983    0.577714    0.614076    0.059611   -0.005709   -0.004774
    7.600000    0.768392    0.804106    0.726830    0.058480    0.076232   -0.017777
    7.700000    1.205169    1.216128    1.046682   -0.048992    0.197820   -0.092838
    7.800000    0.907942    0.954972    0.947735   -0.104473    0.068050    0.021737
    7.900000    1.228809    1.253888    1.401189   -0.057127    0.165872    0.040177
    8.000000    1.407217    1.494767    1.381045   -0.230028    0.181813    0.076351
    8.100000    1.196812    1.546664    1.379726   -0.036730    0.171786   -0.028166
    8.200000    1.923344    1.861935    1.887376   -0.430181    0.288653   -0.130817
    8.300000    1.640293    1.817290    1.836607   -0.262662    0.132560   -0.356429
    8.400000    1.627733    1.581685    1.615279   -0.179845    0.177609   -0.019482
    8.500000    1.840063    1.691538    1.972535   -0.045768    0.058780   -0.094242
    8.600000    1.707992    1.867216    1.994077   -0.085465   -0.108355    0.156483
    8.700000    1.855790    2.037924    2.215416   -0.017366   -0.030082    0.142735
    8.800000    1.800028    1.916877    2.160040   -0.208918   -0.045747    0.166367
    8.900000    2.070272    1.734993    1.979631   -0.142423    0.147926   -0.028974
    9.000000    2.003159    1.845920    2.031703   -0.122353    0.123121    0.023560
    9.100000    2.425022    2.243541    2.113208    0.126902    0.062227    0.034321
    9.200000    2.135512    1.925295    2.312789   -0.139633    0.058701    0.070253
    9.300000    2.254209    2.254583    2.238532   -0.037684   -0.064941    0.028621
    9.400000    2.587766    2.506011    2.228292    0.076121    0.137118    0.043622
    9.500000    3.046908    2.872488    2.599412    0.036221   -0.032446   -0.314726
    9.600000    2.679939    3.214230    2.957356    0.321615    0.024985    0.030996
    9.700000    2.704302    3.210265    3.073447    0.260820   -0.000162    0.109668
    9.800000    3.076724    3.012265    3.035775    0.298025   -0.171400   -0.141121
    9.900000    3.304874    2.886439    3.055980   -0.035576   -0.000179   -0.098334
   10.000000    5.333216    2.912138    3.167804    0.016891   -0.042453   -0.763538
   10.100000    3.207704    2.807384    2.699942   -0.259982   -0.009807   -0.189358
   10.200000    3.969451    3.177368    2.972247   -0.226711    0.036458    0.374652
   10.300000    3.092799    3.119577    2.670218   -0.347219    0.011928    0.013323
   10.400000    2.950786    3.220615    2.943231   -0.225254    0.051929    0.026260
   10.500000    3.397216    2.874946    3.015036   -0.222849    0.013934    0.095618
   10.600000    3.082996    3.333294    2.988778   -0.105768   -0.198296    0.175037
   10.700000    3.257887    3.122631    3.089422    0.054628    0.162079    0.165048
   10.800000    3.639428    3.293941    3.353243   -0.080458    0.036201    0.174301
   10.900000    3.177702    3.355781    3.207432   -0.141640   -0.187910   -0.010239
   11.000000    3.501673    3.481274    3.489633    0.124201   -0.095901    0.421963
   11.100000    3.474066    3.346389    3.206973   -0.013012   -0.047148    0.134497
   11.200000    3.369676    3.458945    3.259511    0.162471    0.060347    0.088925
   11.300000    3.328868    3.413674    3.109079    0.026131    0.025668   -0.079384
   11.400000    3.221852    3.248191    3.081030    0.146736   -0.045396    0.110023
   11.500000    3.129428    3.025037    2.834282    0.017003   -0.016042    0.083117
   11.600000    3.128180    3.210013    3.151025   -0.003344    0.033975    0.084700
   11.700000    2.976781    3.111874    2.869131   -0.140223   -0.070582   -0.072155
   11.800000    3.533466    3.395726    3.019624   -0.150041   -0.078654    0.164282
   11.900000    3.207170    2.943248    3.103271   -0.043740   -0.109817    0.130684
   12.000000    3.152550    3.183539    3.021980    0.006387   -0.099767   -0.034959
   12.100000    3.762703    3.228675    3.215166    0.205723   -0.241926   -0.147781
   12.200000    3.322221    3.225336    3.039962    0.170098   -0.056893    0.014087
   12.300000    3.325456    3.022026    3.090030    0.126049   -0.146102   -0.030005
   12.400000    2.971726    3.177354    3.173835    0.034908   -0.161749    0.008090
   12.500000    3.029004    2.953176    3.053959    0.199293   -0.061951   -0.063556
   12.600000    2.770266    3.084730    3.026661    0.056101   -0.124415    0.063995
   12.700000    2.783948    3.057731    3.019416    0.014832   -0.055871   -0.125204
   12.800000    2.999751    2.818339    3.137121    0.062444    0.092792   -0.018555
   12.900000    2.609343    2.641574    2.876390    0.229181   -0.012217   -0.111718
   13.000000    2.923007    2.667643    2.961350   -0.020875    0.054847   -0.105919
   13.500000    2.503609    2.660926    2.629848    0.064656    0.001904   -0.074719
   14.000000    2.451673    2.361423    2.107185    0.017240   -0.019315   -0.150153
   14.500000    2.020686    2.253436    1.990607   -0.119751    0.072653   -0.158161
   15.000000    1.566087    1.656852    1.687629   -0.056688   -0.031778   -0.034256
   15.500000    1.426871    1.611894    1.470725    0.059129    0.087313   -0.052729
   16.000000    1.290292    1.377379    1.294638    0.023911    0.040570   -0.014186
   16.500000    1.404852    1.710449    1.303126   -0.014725   -0.127745   -0.042653
   17.000000    1.095810    1.025820    1.092369   -0.007058    0.017470   -0.006870
   17.500000    0.947486    0.973134    0.999588    0.074301   -0.049316   -0.002163
   18.000000    0.934237    0.871529    0.946859   -0.021397   -0.040409   -0.002769
   18.500000    0.808672    0.765260    0.803038    0.016093    0.007566    0.041818
   19.000000    0.732513    0.684278    0.714325    0.015184   -0.007607    0.024151
   19.500000    0.659440    0.663301    0.683423   -0.015105   -0.045551    0.026566
   20.000000    0.614931    0.634061    0.640774   -0.010533    0.010842    0.000878
   20.500000    0.462892    0.484351    0.479650    0.001331    0.006052    0.002976
   21.000000    0.455874    0.456638    0.475752   -0.004347   -0.003246    0.009624
   21.500000    0.389121    0.386754    0.387123    0.007602    0.009048    0.005152
   22.000000    0.314833    0.323470    0.353823   -0.008912   -0.000845    0.003750
   22.500000    0.299410    0.323351    0.322206    0.009699   -0.008981   -0.011679
   23.000000    0.262363    0.264111    0.264246    0.010144   -0.003692   -0.005725
   23.500000    0.240961    0.242841    0.244260    0.008454   -0.001404   -0.004352
   24.000000    0.212422    0.216868    0.215620    0.001602   -0.001523   -0.003157
```

Every transition under 30 eV was moved up by the 0.926 eV that brings the gap to HSE06's, with its dipole kept, and ε₁ was found again. That takes the mean static permittivity from 3.38 to 3.11, with principal values from 3.09 to 3.14.

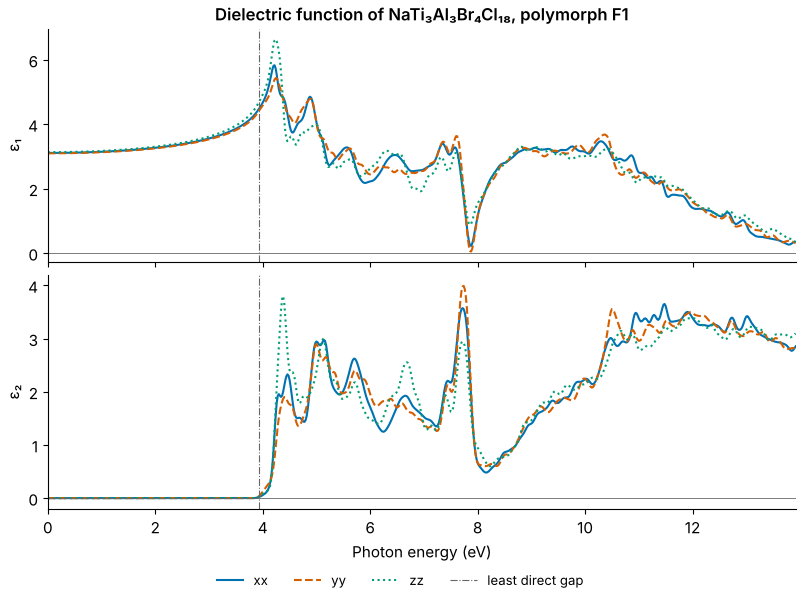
Ordering F1-1070 (P1). The real (top) and imaginary (bottom) diagonal parts of the dielectric tensor from independent transitions in r²SCAN+rVV10, moved up by 0.93 eV to HSE06's gap, smoothed by 0.05 eV.

The table gives the tensor that results, in the axes above, each value as a mean over 0.02 eV. The complex index is n + ik = √ε, the absorption coefficient is α = 4πk/λ, and the reflectance face on is |(√ε − 1)/(√ε + 1)|². In the table n, k and α are those of the mean of the tensor's diagonal, and R is the mean over its three principal polarisations.

| Energy (eV) | ε₁ xx | ε₁ yy | ε₁ zz | ε₁ xy | ε₁ xz | ε₁ yz | ε₂ xx | ε₂ yy | ε₂ zz | ε₂ xy | ε₂ xz | ε₂ yz | n | k | α (1/µm) | R (%) |
| --- | --- | --- | --- | --- | --- | --- | --- | --- | --- | --- | --- | --- | --- | --- | --- | --- |
| 0.0 | 3.11 | 3.10 | 3.13 | -0.01 | 0.00 | 0.02 | 0.00 | 0.00 | 0.00 | 0.00 | 0.00 | 0.00 | 1.764 | 0.000 | 0.00 | 7.6 |
| 0.5 | 3.12 | 3.10 | 3.14 | -0.01 | 0.00 | 0.02 | 0.00 | 0.00 | 0.00 | 0.00 | 0.00 | 0.00 | 1.767 | 0.000 | 0.00 | 7.7 |
| 1.0 | 3.14 | 3.13 | 3.17 | -0.01 | 0.00 | 0.02 | 0.00 | 0.00 | 0.00 | 0.00 | 0.00 | 0.00 | 1.775 | 0.000 | 0.00 | 7.8 |
| 1.5 | 3.19 | 3.18 | 3.22 | -0.01 | 0.00 | 0.02 | 0.00 | 0.00 | 0.00 | 0.00 | 0.00 | 0.00 | 1.788 | 0.000 | 0.00 | 8.0 |
| 2.0 | 3.27 | 3.25 | 3.30 | -0.01 | 0.00 | 0.02 | 0.00 | 0.00 | 0.00 | 0.00 | 0.00 | 0.00 | 1.810 | 0.000 | 0.00 | 8.3 |
| 2.5 | 3.38 | 3.36 | 3.42 | -0.01 | 0.00 | 0.03 | 0.00 | 0.00 | 0.00 | 0.00 | 0.00 | 0.00 | 1.841 | 0.000 | 0.00 | 8.8 |
| 3.0 | 3.56 | 3.53 | 3.62 | -0.01 | -0.01 | 0.04 | 0.00 | 0.00 | 0.00 | 0.00 | 0.00 | 0.00 | 1.889 | 0.000 | 0.00 | 9.5 |
| 3.1 | 3.60 | 3.57 | 3.67 | -0.01 | -0.01 | 0.04 | 0.00 | 0.00 | 0.00 | 0.00 | 0.00 | 0.00 | 1.901 | 0.000 | 0.00 | 9.6 |
| 3.2 | 3.66 | 3.62 | 3.73 | -0.01 | -0.01 | 0.04 | 0.00 | 0.00 | 0.00 | 0.00 | 0.00 | 0.00 | 1.915 | 0.000 | 0.00 | 9.9 |
| 3.3 | 3.71 | 3.68 | 3.79 | -0.01 | -0.01 | 0.04 | 0.00 | 0.00 | 0.00 | 0.00 | 0.00 | 0.00 | 1.931 | 0.000 | 0.00 | 10.1 |
| 3.4 | 3.78 | 3.74 | 3.87 | -0.01 | -0.01 | 0.05 | 0.00 | 0.00 | 0.00 | 0.00 | 0.00 | 0.00 | 1.949 | 0.000 | 0.00 | 10.3 |
| 3.5 | 3.86 | 3.82 | 3.96 | -0.02 | -0.01 | 0.05 | 0.00 | 0.00 | 0.00 | 0.00 | 0.00 | 0.00 | 1.969 | 0.000 | 0.00 | 10.7 |
| 3.6 | 3.95 | 3.90 | 4.06 | -0.02 | -0.01 | 0.06 | 0.00 | 0.00 | 0.00 | 0.00 | 0.00 | 0.00 | 1.993 | 0.000 | 0.00 | 11.0 |
| 3.7 | 4.06 | 4.01 | 4.19 | -0.02 | -0.01 | 0.07 | 0.00 | 0.00 | 0.00 | 0.00 | 0.00 | 0.00 | 2.021 | 0.000 | 0.00 | 11.4 |
| 3.8 | 4.20 | 4.14 | 4.35 | -0.01 | -0.02 | 0.08 | 0.00 | 0.00 | 0.00 | 0.00 | 0.00 | 0.00 | 2.057 | 0.000 | 0.00 | 12.0 |
| 3.9 | 4.40 | 4.33 | 4.58 | -0.01 | -0.03 | 0.11 | 0.00 | 0.00 | 0.00 | 0.00 | 0.00 | 0.00 | 2.106 | 0.000 | 0.00 | 12.7 |
| 4.0 | 4.64 | 4.55 | 4.91 | -0.01 | 0.00 | 0.15 | 0.04 | 0.15 | 0.07 | 0.03 | -0.01 | 0.05 | 2.168 | 0.020 | 0.81 | 13.6 |
| 4.1 | 5.04 | 4.81 | 5.31 | -0.02 | -0.10 | 0.16 | 0.08 | 0.28 | 0.16 | 0.05 | -0.01 | -0.02 | 2.248 | 0.038 | 1.60 | 14.8 |
| 4.2 | 6.00 | 5.39 | 6.70 | -0.09 | -0.56 | 0.33 | 0.38 | 0.65 | 0.35 | 0.34 | 0.00 | 0.22 | 2.457 | 0.093 | 3.97 | 17.8 |
| 4.3 | 3.94 | 4.98 | 5.60 | -0.43 | 2.06 | -0.25 | 1.53 | 1.79 | 1.82 | -0.19 | -0.55 | 0.41 | 2.234 | 0.383 | 16.71 | 16.1 |
| 4.4 | 4.73 | 4.64 | 3.20 | -0.12 | 0.42 | -0.42 | 2.22 | 2.19 | 4.12 | -0.55 | 0.54 | -0.54 | 2.150 | 0.661 | 29.49 | 17.4 |
| 4.5 | 3.61 | 4.31 | 3.69 | 0.27 | -0.06 | 0.36 | 1.96 | 1.22 | 1.79 | -0.08 | 0.61 | 0.12 | 2.011 | 0.412 | 18.78 | 13.1 |
| 4.6 | 3.91 | 3.76 | 3.08 | 0.07 | -0.12 | -0.64 | 1.43 | 1.31 | 2.70 | -0.31 | -0.53 | 0.68 | 1.948 | 0.465 | 21.69 | 13.4 |
| 4.7 | 4.18 | 4.43 | 4.18 | 0.30 | -0.41 | -0.28 | 1.54 | 1.36 | 1.81 | 0.16 | 0.15 | -0.12 | 2.097 | 0.374 | 17.84 | 13.8 |
| 4.8 | 4.45 | 4.51 | 3.53 | 0.12 | 0.05 | 0.16 | 1.31 | 1.50 | 1.69 | 0.03 | -0.20 | -0.11 | 2.072 | 0.362 | 17.62 | 13.5 |
| 4.9 | 4.99 | 4.92 | 3.92 | 0.05 | 0.05 | 0.20 | 2.42 | 1.72 | 2.12 | 0.00 | -0.07 | 0.16 | 2.199 | 0.474 | 23.55 | 15.9 |
| 5.0 | 4.09 | 3.87 | 4.06 | -0.09 | -0.23 | -0.26 | 3.30 | 2.86 | 2.31 | 0.37 | -0.17 | 0.40 | 2.110 | 0.669 | 33.90 | 16.7 |
| 5.1 | 3.71 | 3.42 | 3.38 | 0.09 | -0.25 | -0.61 | 2.46 | 2.39 | 3.37 | 0.24 | 0.04 | 0.02 | 1.995 | 0.688 | 35.54 | 15.6 |
| 5.2 | 2.37 | 3.04 | 2.45 | -0.21 | -0.39 | 0.23 | 2.79 | 2.79 | 2.38 | 0.34 | 0.31 | -0.33 | 1.781 | 0.745 | 39.27 | 14.4 |
| 5.3 | 2.89 | 3.44 | 2.90 | -0.23 | 0.11 | 0.02 | 2.11 | 2.01 | 2.22 | 0.23 | 0.18 | 0.00 | 1.845 | 0.572 | 30.72 | 12.5 |
| 5.4 | 2.94 | 2.67 | 2.24 | 0.13 | 0.18 | -0.40 | 1.91 | 2.02 | 2.10 | 0.04 | 0.00 | 0.44 | 1.719 | 0.585 | 31.99 | 11.5 |
| 5.5 | 3.24 | 3.13 | 3.00 | 0.00 | 0.11 | -0.30 | 2.02 | 2.15 | 1.80 | -0.05 | 0.13 | -0.24 | 1.847 | 0.538 | 30.02 | 12.0 |
| 5.6 | 3.36 | 3.25 | 2.90 | -0.03 | -0.28 | -0.12 | 2.24 | 2.08 | 1.77 | 0.08 | -0.07 | -0.11 | 1.862 | 0.545 | 30.94 | 12.2 |
| 5.7 | 2.94 | 3.08 | 2.79 | 0.06 | 0.08 | 0.06 | 2.99 | 2.38 | 2.40 | 0.17 | 0.03 | -0.07 | 1.851 | 0.700 | 40.42 | 14.1 |
| 5.8 | 2.27 | 2.70 | 2.13 | -0.27 | 0.15 | -0.20 | 2.38 | 2.02 | 1.81 | 0.19 | -0.06 | -0.02 | 1.659 | 0.624 | 36.67 | 11.2 |
| 5.9 | 2.10 | 2.55 | 2.30 | -0.27 | 0.11 | 0.00 | 1.94 | 2.32 | 1.68 | 0.12 | -0.14 | -0.21 | 1.637 | 0.604 | 36.14 | 10.6 |
| 6.0 | 2.30 | 2.45 | 2.61 | -0.18 | 0.02 | 0.16 | 1.72 | 1.94 | 1.57 | -0.05 | 0.08 | -0.13 | 1.653 | 0.528 | 32.08 | 9.7 |
| 6.1 | 2.29 | 2.64 | 2.78 | -0.04 | 0.02 | 0.21 | 1.44 | 1.69 | 1.58 | 0.09 | -0.03 | -0.07 | 1.671 | 0.470 | 29.03 | 9.2 |
| 6.2 | 2.49 | 2.78 | 3.06 | -0.20 | 0.03 | 0.31 | 1.24 | 1.71 | 1.42 | 0.10 | -0.09 | 0.20 | 1.718 | 0.423 | 26.59 | 9.2 |
| 6.3 | 2.91 | 2.64 | 3.24 | -0.16 | 0.02 | 0.11 | 1.34 | 1.77 | 1.73 | -0.10 | 0.01 | 0.32 | 1.772 | 0.455 | 29.07 | 10.2 |
| 6.4 | 3.11 | 2.60 | 3.05 | -0.17 | 0.07 | -0.34 | 1.50 | 2.05 | 2.05 | -0.07 | 0.04 | 0.39 | 1.787 | 0.522 | 33.84 | 11.4 |
| 6.5 | 3.06 | 2.58 | 2.95 | -0.27 | 0.08 | -0.23 | 1.67 | 1.57 | 2.09 | -0.06 | -0.03 | 0.18 | 1.765 | 0.504 | 33.22 | 10.7 |
| 6.6 | 2.90 | 2.51 | 3.04 | -0.15 | 0.19 | -0.28 | 1.93 | 1.93 | 2.70 | -0.44 | 0.10 | -0.14 | 1.787 | 0.612 | 40.93 | 12.1 |
| 6.7 | 2.58 | 2.48 | 2.61 | -0.02 | 0.06 | -0.12 | 1.93 | 1.63 | 2.62 | -0.18 | -0.13 | -0.16 | 1.709 | 0.603 | 40.98 | 11.3 |
| 6.8 | 2.59 | 2.50 | 1.92 | 0.15 | -0.05 | -0.15 | 1.61 | 1.67 | 1.99 | -0.25 | 0.20 | -0.03 | 1.622 | 0.542 | 37.38 | 9.8 |
| 6.9 | 2.55 | 2.54 | 1.98 | 0.13 | -0.25 | -0.04 | 1.56 | 1.54 | 2.14 | -0.19 | 0.17 | -0.18 | 1.626 | 0.537 | 37.53 | 9.8 |
| 7.0 | 2.58 | 2.50 | 2.00 | 0.05 | -0.03 | 0.02 | 1.56 | 1.46 | 1.33 | -0.11 | -0.16 | 0.06 | 1.602 | 0.453 | 32.12 | 8.1 |
| 7.1 | 2.71 | 2.73 | 2.53 | 0.07 | 0.05 | -0.02 | 1.47 | 1.26 | 1.39 | -0.24 | -0.08 | 0.13 | 1.681 | 0.408 | 29.40 | 8.6 |
| 7.2 | 2.69 | 2.59 | 2.44 | 0.41 | 0.16 | -0.24 | 1.31 | 1.29 | 1.23 | -0.20 | 0.10 | 0.10 | 1.651 | 0.386 | 28.20 | 8.2 |
| 7.3 | 3.27 | 3.35 | 3.08 | 0.43 | 0.13 | -0.41 | 1.36 | 1.27 | 1.32 | -0.09 | 0.00 | -0.14 | 1.834 | 0.359 | 26.59 | 10.1 |
| 7.4 | 3.15 | 3.47 | 2.59 | 0.46 | -0.32 | -0.26 | 2.07 | 2.02 | 1.94 | 0.22 | 0.04 | -0.18 | 1.835 | 0.547 | 41.03 | 12.0 |
| 7.5 | 2.82 | 2.88 | 2.46 | 0.15 | 0.35 | 0.09 | 1.84 | 1.67 | 1.37 | 0.28 | -0.17 | 0.00 | 1.717 | 0.473 | 35.99 | 9.7 |
| 7.6 | 3.41 | 3.73 | 3.19 | 0.19 | 0.23 | -0.34 | 2.77 | 2.50 | 2.28 | 0.13 | 0.38 | -0.09 | 1.963 | 0.641 | 49.37 | 14.5 |
| 7.7 | 1.87 | 2.33 | 2.31 | 0.40 | -0.12 | 0.96 | 3.80 | 3.96 | 2.59 | 0.22 | 0.29 | -0.74 | 1.767 | 0.976 | 76.20 | 18.7 |
| 7.8 | 0.84 | 0.76 | 1.03 | -0.29 | -0.32 | 0.55 | 3.19 | 3.97 | 2.90 | 0.46 | -0.15 | -0.32 | 1.474 | 1.138 | 89.96 | 20.7 |
| 7.9 | 0.28 | -0.06 | 1.03 | -0.54 | 0.09 | 0.36 | 1.15 | 1.33 | 1.11 | 0.28 | -0.16 | -0.05 | 0.918 | 0.651 | 52.14 | 13.0 |
| 8.0 | 1.31 | 1.31 | 1.68 | -0.31 | 0.01 | 0.18 | 0.57 | 0.53 | 0.95 | 0.06 | -0.01 | 0.09 | 1.229 | 0.279 | 22.60 | 2.9 |
| 8.1 | 1.70 | 1.76 | 1.78 | -0.19 | 0.03 | 0.05 | 0.49 | 0.58 | 0.73 | -0.08 | -0.06 | 0.01 | 1.341 | 0.224 | 18.38 | 3.0 |
| 8.2 | 2.19 | 2.16 | 2.08 | -0.15 | 0.01 | 0.12 | 0.48 | 0.57 | 0.60 | -0.03 | 0.04 | 0.03 | 1.476 | 0.187 | 15.50 | 4.2 |
| 8.3 | 2.45 | 2.28 | 2.53 | -0.13 | 0.01 | 0.11 | 0.62 | 0.66 | 0.72 | 0.00 | -0.03 | -0.04 | 1.569 | 0.212 | 17.86 | 5.6 |
| 8.4 | 2.72 | 2.64 | 2.57 | -0.06 | -0.06 | 0.19 | 0.69 | 0.61 | 0.80 | 0.01 | -0.01 | -0.02 | 1.640 | 0.213 | 18.15 | 6.5 |
| 8.5 | 2.75 | 2.76 | 2.76 | -0.15 | -0.02 | 0.18 | 0.93 | 0.93 | 0.80 | 0.14 | -0.13 | 0.09 | 1.681 | 0.264 | 22.74 | 7.4 |
| 8.6 | 2.97 | 3.04 | 3.03 | -0.27 | 0.00 | 0.12 | 0.88 | 0.78 | 0.78 | 0.01 | -0.06 | 0.15 | 1.752 | 0.232 | 20.22 | 8.1 |
| 8.7 | 3.07 | 3.12 | 3.06 | -0.22 | 0.01 | 0.09 | 0.91 | 0.96 | 0.99 | -0.12 | -0.06 | 0.09 | 1.777 | 0.268 | 23.60 | 8.7 |
| 8.8 | 3.18 | 3.27 | 3.43 | -0.22 | 0.11 | 0.12 | 1.17 | 1.25 | 1.26 | -0.06 | -0.03 | 0.05 | 1.845 | 0.332 | 29.58 | 10.0 |
| 8.9 | 3.32 | 3.29 | 3.14 | -0.24 | -0.01 | 0.06 | 1.30 | 1.47 | 1.43 | -0.23 | 0.03 | 0.15 | 1.842 | 0.379 | 34.23 | 10.4 |
| 9.0 | 3.18 | 3.13 | 3.22 | -0.14 | -0.05 | 0.03 | 1.35 | 1.54 | 1.50 | -0.20 | -0.12 | 0.19 | 1.827 | 0.400 | 36.48 | 10.4 |
| 9.1 | 3.34 | 3.27 | 3.34 | -0.13 | -0.04 | 0.01 | 1.59 | 1.64 | 1.61 | -0.43 | -0.24 | 0.16 | 1.872 | 0.431 | 39.75 | 11.3 |
| 9.2 | 3.25 | 3.05 | 3.25 | 0.15 | 0.06 | -0.11 | 1.58 | 1.72 | 1.81 | -0.32 | -0.27 | 0.13 | 1.843 | 0.462 | 43.11 | 11.3 |
| 9.3 | 3.25 | 3.10 | 3.15 | 0.09 | 0.25 | -0.01 | 1.64 | 1.58 | 1.73 | -0.06 | -0.09 | 0.04 | 1.835 | 0.449 | 42.30 | 11.0 |
| 9.4 | 3.11 | 3.18 | 3.17 | 0.12 | 0.13 | -0.11 | 1.92 | 1.77 | 2.07 | -0.24 | -0.10 | 0.15 | 1.850 | 0.518 | 49.40 | 11.9 |
| 9.5 | 3.15 | 3.11 | 2.97 | 0.00 | 0.23 | -0.20 | 1.77 | 1.91 | 1.96 | -0.05 | 0.06 | 0.00 | 1.827 | 0.514 | 49.45 | 11.5 |
| 9.6 | 3.21 | 3.15 | 3.24 | 0.04 | 0.15 | -0.01 | 1.92 | 1.92 | 1.99 | -0.12 | 0.14 | -0.01 | 1.863 | 0.522 | 50.79 | 12.0 |
| 9.7 | 3.21 | 3.14 | 2.97 | -0.03 | 0.03 | 0.03 | 1.88 | 1.90 | 2.07 | -0.16 | 0.20 | -0.08 | 1.841 | 0.530 | 52.07 | 11.8 |
| 9.8 | 3.23 | 3.24 | 2.95 | 0.06 | -0.01 | 0.11 | 2.20 | 1.80 | 1.98 | -0.14 | 0.08 | 0.08 | 1.852 | 0.538 | 53.40 | 12.1 |
| 9.9 | 3.07 | 3.29 | 2.99 | 0.16 | 0.02 | 0.04 | 2.19 | 2.08 | 2.15 | -0.18 | 0.12 | 0.18 | 1.858 | 0.576 | 57.79 | 12.6 |
| 10.0 | 3.13 | 3.07 | 2.96 | 0.26 | -0.06 | -0.16 | 2.26 | 2.31 | 2.09 | -0.15 | 0.15 | 0.10 | 1.847 | 0.601 | 60.88 | 12.8 |
| 10.1 | 3.01 | 3.04 | 3.03 | 0.04 | -0.09 | -0.08 | 2.05 | 2.06 | 2.22 | -0.08 | 0.12 | 0.02 | 1.832 | 0.575 | 58.88 | 12.3 |
| 10.2 | 3.35 | 3.54 | 3.00 | 0.20 | -0.04 | -0.11 | 2.25 | 2.26 | 2.24 | -0.10 | -0.09 | 0.08 | 1.909 | 0.590 | 60.95 | 13.4 |
| 10.3 | 3.57 | 3.64 | 3.16 | 0.29 | -0.02 | 0.00 | 2.70 | 2.59 | 2.33 | -0.01 | -0.01 | 0.15 | 1.968 | 0.646 | 67.42 | 14.7 |
| 10.4 | 3.30 | 3.45 | 3.21 | 0.53 | -0.05 | -0.41 | 2.91 | 3.18 | 2.53 | -0.10 | -0.24 | 0.29 | 1.963 | 0.732 | 77.18 | 15.9 |
| 10.5 | 2.74 | 2.77 | 3.20 | -0.03 | 0.21 | -0.17 | 3.18 | 4.10 | 3.02 | 0.83 | -0.12 | -0.14 | 1.923 | 0.892 | 94.95 | 17.6 |
| 10.6 | 2.80 | 2.47 | 2.89 | -0.29 | 0.04 | -0.05 | 2.79 | 3.48 | 2.97 | 0.49 | 0.00 | -0.24 | 1.848 | 0.833 | 89.50 | 16.2 |
| 10.7 | 2.88 | 2.43 | 2.47 | -0.18 | -0.13 | -0.11 | 3.10 | 3.01 | 3.13 | 0.25 | -0.10 | -0.13 | 1.819 | 0.847 | 91.89 | 16.1 |
| 10.8 | 2.99 | 2.60 | 2.57 | -0.33 | 0.06 | 0.06 | 2.95 | 2.87 | 2.87 | -0.04 | -0.03 | -0.04 | 1.830 | 0.791 | 86.60 | 15.3 |
| 10.9 | 3.47 | 2.22 | 2.21 | -0.27 | 0.03 | 0.05 | 3.55 | 3.53 | 3.23 | 0.09 | -0.14 | -0.34 | 1.865 | 0.921 | 101.79 | 17.9 |
| 11.0 | 2.36 | 2.39 | 2.24 | -0.22 | 0.33 | -0.03 | 3.19 | 2.95 | 2.62 | -0.29 | -0.15 | 0.05 | 1.741 | 0.839 | 93.49 | 15.3 |
| 11.1 | 2.66 | 2.56 | 2.38 | -0.18 | 0.32 | -0.06 | 3.32 | 3.11 | 2.85 | -0.24 | 0.27 | 0.04 | 1.807 | 0.856 | 96.25 | 16.0 |
| 11.2 | 2.38 | 2.18 | 2.28 | 0.01 | 0.07 | -0.04 | 3.12 | 3.29 | 2.85 | -0.29 | 0.05 | 0.00 | 1.749 | 0.883 | 100.23 | 16.1 |
| 11.3 | 1.82 | 2.16 | 2.37 | -0.03 | 0.24 | 0.05 | 3.64 | 3.17 | 2.95 | -0.09 | 0.05 | 0.00 | 1.731 | 0.939 | 107.59 | 17.1 |
| 11.4 | 2.28 | 2.15 | 2.28 | 0.10 | 0.20 | -0.20 | 3.33 | 2.99 | 2.93 | -0.24 | 0.12 | 0.07 | 1.738 | 0.887 | 102.48 | 16.1 |
| 11.5 | 1.37 | 2.10 | 1.91 | 0.29 | -0.20 | 0.17 | 4.00 | 3.53 | 3.51 | -0.48 | 0.75 | -0.49 | 1.716 | 1.072 | 124.91 | 19.4 |
| 11.6 | 1.88 | 1.95 | 2.17 | 0.28 | -0.05 | 0.11 | 3.38 | 3.28 | 3.20 | -0.02 | 0.10 | 0.05 | 1.711 | 0.961 | 112.95 | 17.4 |
| 11.7 | 1.92 | 1.98 | 2.08 | 0.19 | 0.00 | -0.05 | 3.29 | 3.22 | 3.30 | -0.06 | 0.19 | 0.03 | 1.707 | 0.958 | 113.64 | 17.2 |
| 11.8 | 1.84 | 2.02 | 2.11 | 0.11 | -0.13 | -0.13 | 3.33 | 3.47 | 3.28 | -0.13 | 0.13 | -0.17 | 1.717 | 0.979 | 117.09 | 17.7 |
| 11.9 | 1.61 | 1.79 | 1.82 | 0.28 | 0.11 | -0.03 | 3.49 | 3.40 | 3.35 | 0.03 | 0.12 | -0.02 | 1.669 | 1.022 | 123.31 | 18.3 |
| 12.0 | 1.43 | 1.52 | 1.72 | 0.16 | -0.21 | 0.06 | 3.25 | 3.50 | 3.36 | -0.08 | 0.20 | -0.03 | 1.622 | 1.038 | 126.26 | 18.5 |
| 12.1 | 1.40 | 1.46 | 1.50 | 0.16 | -0.09 | -0.01 | 3.11 | 3.45 | 3.31 | 0.16 | 0.10 | -0.03 | 1.588 | 1.035 | 126.96 | 18.2 |
| 12.2 | 1.37 | 1.39 | 1.30 | 0.06 | -0.17 | 0.07 | 3.18 | 3.36 | 3.19 | 0.08 | 0.02 | 0.01 | 1.560 | 1.039 | 128.51 | 18.3 |
| 12.3 | 1.35 | 1.21 | 1.41 | 0.13 | -0.01 | -0.04 | 3.16 | 3.14 | 3.10 | 0.07 | 0.08 | -0.06 | 1.537 | 1.019 | 127.03 | 17.8 |
| 12.4 | 1.19 | 1.02 | 1.00 | -0.02 | -0.08 | 0.07 | 3.34 | 3.32 | 3.23 | 0.05 | 0.05 | -0.04 | 1.505 | 1.095 | 137.63 | 19.5 |
| 12.5 | 1.11 | 1.12 | 1.21 | -0.06 | -0.09 | 0.01 | 3.28 | 3.26 | 3.15 | 0.04 | 0.02 | -0.04 | 1.512 | 1.068 | 135.26 | 18.8 |
| 12.6 | 1.19 | 1.15 | 1.20 | 0.00 | -0.09 | -0.10 | 3.03 | 2.97 | 2.94 | -0.08 | -0.12 | -0.06 | 1.480 | 1.006 | 128.45 | 17.4 |
| 12.7 | 1.27 | 1.19 | 1.31 | -0.03 | 0.07 | -0.01 | 3.35 | 3.48 | 3.07 | -0.01 | 0.05 | -0.07 | 1.548 | 1.066 | 137.25 | 18.8 |
| 12.8 | 0.81 | 0.76 | 1.06 | 0.28 | -0.18 | -0.04 | 3.08 | 3.12 | 3.20 | -0.04 | 0.11 | -0.08 | 1.437 | 1.091 | 141.50 | 19.5 |
| 12.9 | 0.91 | 0.89 | 1.16 | 0.10 | -0.13 | -0.02 | 3.15 | 3.00 | 2.99 | -0.01 | -0.06 | -0.07 | 1.448 | 1.053 | 137.70 | 18.5 |
| 13.0 | 0.93 | 1.01 | 1.19 | 0.11 | -0.13 | -0.02 | 3.64 | 3.14 | 3.20 | 0.18 | -0.12 | -0.21 | 1.505 | 1.105 | 145.61 | 19.7 |
| 13.1 | 0.68 | 0.84 | 0.90 | 0.10 | -0.03 | 0.11 | 3.24 | 3.13 | 3.21 | 0.13 | -0.09 | -0.13 | 1.432 | 1.116 | 148.13 | 20.0 |
| 13.2 | 0.55 | 0.68 | 0.81 | -0.03 | -0.01 | 0.08 | 3.05 | 3.07 | 3.25 | 0.13 | -0.05 | -0.07 | 1.392 | 1.121 | 149.98 | 20.2 |
| 13.3 | 0.54 | 0.67 | 0.72 | 0.12 | -0.06 | 0.07 | 3.09 | 3.09 | 3.26 | 0.05 | -0.09 | -0.01 | 1.388 | 1.133 | 152.77 | 20.6 |
| 13.4 | 0.49 | 0.43 | 0.73 | 0.04 | -0.08 | 0.04 | 2.94 | 2.83 | 2.87 | 0.11 | 0.00 | -0.02 | 1.319 | 1.091 | 148.18 | 19.7 |
| 13.5 | 0.42 | 0.67 | 0.80 | -0.01 | -0.04 | 0.09 | 2.92 | 2.97 | 3.00 | -0.01 | 0.05 | -0.07 | 1.353 | 1.095 | 149.77 | 19.7 |
| 13.6 | 0.38 | 0.45 | 0.60 | -0.04 | -0.11 | 0.11 | 2.91 | 2.93 | 3.08 | 0.07 | -0.05 | -0.02 | 1.320 | 1.125 | 155.14 | 20.6 |
| 13.7 | 0.36 | 0.36 | 0.56 | 0.07 | -0.10 | 0.06 | 2.77 | 2.78 | 3.06 | 0.10 | -0.05 | 0.12 | 1.291 | 1.113 | 154.52 | 20.5 |
| 13.8 | 0.17 | 0.38 | 0.37 | -0.04 | -0.02 | 0.13 | 2.85 | 2.87 | 3.00 | 0.23 | -0.22 | -0.09 | 1.271 | 1.144 | 160.04 | 21.4 |
| 13.9 | 0.41 | 0.28 | 0.33 | -0.08 | 0.03 | 0.10 | 2.88 | 2.89 | 3.18 | 0.10 | -0.12 | 0.12 | 1.293 | 1.154 | 162.56 | 21.5 |
| 14.0 | 0.09 | 0.24 | 0.24 | -0.04 | 0.13 | 0.00 | 2.79 | 2.88 | 2.99 | 0.13 | -0.04 | 0.08 | 1.242 | 1.163 | 165.02 | 22.1 |
| 14.5 | 0.09 | 0.10 | -0.26 | -0.02 | 0.03 | 0.03 | 2.55 | 2.68 | 2.74 | -0.05 | 0.05 | 0.09 | 1.148 | 1.157 | 170.05 | 22.9 |
| 15.0 | -0.25 | -0.02 | -0.26 | -0.04 | 0.06 | 0.06 | 2.29 | 2.32 | 2.27 | -0.01 | 0.00 | 0.07 | 1.031 | 1.113 | 169.27 | 23.2 |
| 15.5 | -0.36 | -0.40 | -0.29 | 0.00 | -0.05 | 0.02 | 1.90 | 2.05 | 1.97 | -0.04 | -0.04 | 0.07 | 0.909 | 1.086 | 170.62 | 24.6 |
| 16.0 | -0.37 | -0.35 | -0.42 | 0.01 | -0.01 | 0.11 | 1.61 | 1.83 | 1.65 | -0.01 | -0.11 | 0.04 | 0.825 | 1.028 | 166.70 | 24.9 |
| 16.5 | -0.32 | -0.36 | -0.34 | 0.01 | 0.03 | -0.03 | 1.39 | 1.51 | 1.49 | 0.03 | -0.04 | 0.06 | 0.762 | 0.960 | 160.48 | 24.3 |
| 17.0 | -0.17 | -0.21 | -0.23 | -0.04 | 0.01 | -0.03 | 1.24 | 1.24 | 1.29 | 0.00 | -0.02 | 0.02 | 0.732 | 0.859 | 148.02 | 21.7 |
| 17.5 | -0.17 | -0.17 | -0.24 | 0.01 | 0.05 | 0.04 | 1.30 | 1.32 | 1.24 | 0.06 | 0.00 | -0.01 | 0.744 | 0.864 | 153.30 | 21.5 |
| 18.0 | -0.01 | -0.05 | 0.11 | 0.02 | -0.05 | -0.03 | 1.30 | 1.17 | 1.27 | -0.07 | 0.10 | -0.12 | 0.794 | 0.785 | 143.22 | 17.3 |
| 18.5 | -0.17 | -0.19 | -0.12 | 0.00 | 0.02 | -0.01 | 0.90 | 0.89 | 0.95 | -0.01 | 0.01 | -0.03 | 0.621 | 0.738 | 138.32 | 21.8 |
| 19.0 | -0.13 | -0.13 | -0.12 | 0.05 | 0.01 | 0.02 | 0.89 | 0.92 | 0.97 | -0.01 | 0.00 | 0.01 | 0.635 | 0.730 | 140.60 | 20.8 |
| 19.5 | -0.03 | -0.10 | -0.07 | -0.02 | 0.00 | -0.01 | 0.84 | 0.76 | 0.81 | 0.01 | -0.02 | 0.01 | 0.609 | 0.660 | 130.52 | 19.5 |
| 20.0 | -0.08 | -0.01 | -0.05 | 0.00 | -0.01 | 0.03 | 0.74 | 0.71 | 0.76 | -0.02 | 0.01 | 0.01 | 0.587 | 0.627 | 127.15 | 19.4 |
| 20.5 | -0.03 | 0.00 | -0.04 | 0.01 | -0.02 | 0.01 | 0.68 | 0.69 | 0.66 | -0.02 | -0.01 | 0.04 | 0.571 | 0.591 | 122.81 | 19.0 |
| 21.0 | -0.03 | -0.01 | -0.01 | 0.01 | 0.02 | 0.02 | 0.55 | 0.61 | 0.59 | 0.00 | -0.01 | 0.00 | 0.532 | 0.548 | 116.71 | 19.7 |
| 21.5 | 0.00 | 0.01 | -0.01 | 0.01 | 0.01 | -0.02 | 0.50 | 0.51 | 0.49 | 0.00 | 0.00 | 0.01 | 0.499 | 0.499 | 108.76 | 20.1 |
| 22.0 | 0.04 | 0.06 | 0.07 | 0.00 | -0.02 | -0.01 | 0.43 | 0.44 | 0.45 | 0.00 | 0.00 | 0.00 | 0.497 | 0.439 | 97.91 | 18.4 |
| 22.5 | 0.10 | 0.11 | 0.09 | 0.00 | -0.01 | -0.01 | 0.36 | 0.38 | 0.38 | 0.02 | -0.01 | 0.00 | 0.494 | 0.378 | 86.10 | 16.8 |
| 23.0 | 0.16 | 0.13 | 0.14 | 0.01 | 0.00 | 0.00 | 0.33 | 0.31 | 0.34 | 0.00 | 0.01 | 0.00 | 0.499 | 0.325 | 75.82 | 15.2 |
| 23.5 | 0.19 | 0.18 | 0.17 | 0.01 | 0.01 | 0.00 | 0.30 | 0.31 | 0.30 | 0.00 | 0.00 | 0.01 | 0.514 | 0.292 | 69.60 | 13.5 |
| 24.0 | 0.24 | 0.21 | 0.21 | 0.00 | 0.00 | -0.01 | 0.25 | 0.26 | 0.25 | 0.00 | -0.01 | 0.00 | 0.526 | 0.238 | 57.87 | 11.8 |
| 24.5 | 0.26 | 0.26 | 0.25 | 0.00 | 0.01 | 0.00 | 0.23 | 0.22 | 0.23 | 0.01 | 0.00 | 0.00 | 0.548 | 0.209 | 51.90 | 10.2 |
| 25.0 | 0.29 | 0.29 | 0.28 | 0.00 | 0.00 | -0.01 | 0.21 | 0.20 | 0.20 | -0.01 | 0.00 | 0.00 | 0.565 | 0.180 | 45.64 | 8.9 |

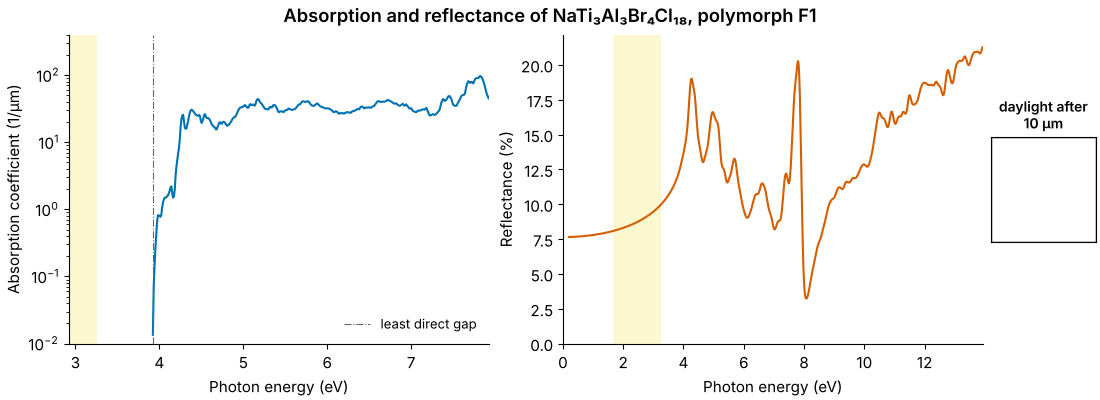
Ordering F1-1070 (P1). The absorption coefficient of the mean permittivity (left), and the reflectance face on as a mean over polarisations, smoothed by 0.05 eV (middle), moved up by 0.93 eV to HSE06's gap. Yellow marks the visible range. The square is the colour of daylight after 10 µm of the crystal, with no loss to reflection.

Daylight that has passed 10 µm of the crystal has the CIELAB coordinates L* 100, a* 0, b* 0, which is colourless. With no shift it has L* 100, a* -1, b* 1, which is colourless. Daylight and the eye are the CIE's standards, D65 and the observer of 1931. Excitons, which are left out, absorb below the gap, and so could colour it.

These are the most prominent peaks of the mean ε₂ between bands below 14 eV, after smoothing by 0.1 eV. The shares are those of the transitions within 0.25 eV of each, by the shells on which they start and end.

| Energy (eV) | ε₂ | Largest shares |
| --- | --- | --- |
| 4.42 | 2.26 | Br p → Ti d 55% and Cl p → Ti d 30% |
| 5.10 | 2.73 | Cl p → Ti d 47% and Br p → Ti d 35% |
| 6.66 | 1.97 | Cl p → Ti d 48%, Br p → Ti d 20% and Ti d → Ti d 10% |
| 7.72 | 3.04 | Cl p → Ti d 50% and Cl p → Cl p 8% |
| 11.94 | 3.41 | Cl p → Cl p 19% and Cl p → Al p 9% |

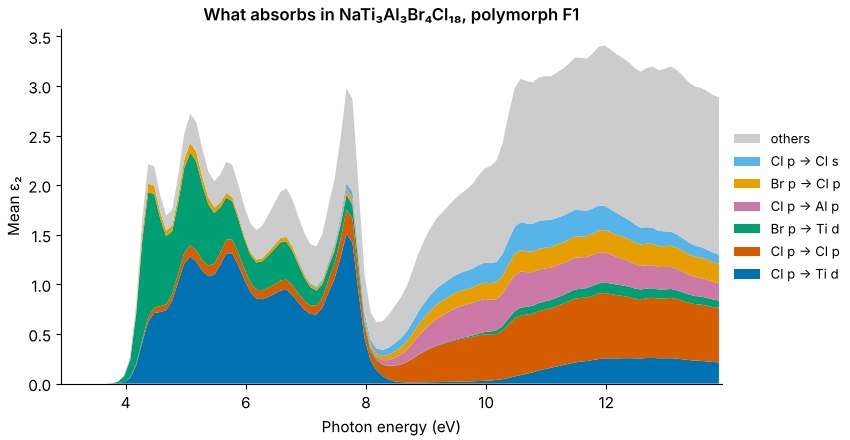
Ordering F1-1070 (P1). The mean ε₂, moved up by 0.93 eV to HSE06's gap, smoothed by 0.1 eV and split by the shells on which its transitions start and end. The shares are those at the coarser mesh's points, by the states' weights in the atoms' spheres.

#### Energy loss and films

A fast electron loses energy in proportion to −Im(1/ε), which peaks at a plasmon, where ε₁ passes through zero. A peak at which ε₁ stays far from zero comes from transitions between bands, and the main plasmon can lie above the range shown. Local fields, which are left out, move such peaks, and transitions above 30 eV count here only by their static part.

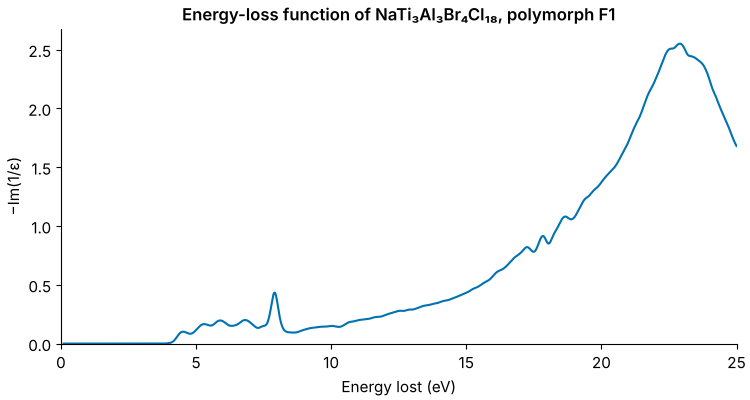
Ordering F1-1070 (P1). The loss function of the mean permittivity, as fast electrons would see it at small angles, moved up by 0.93 eV to HSE06's gap, smoothed by 0.1 eV.

| Peak (eV) | −Im(1/ε) | ε₁ there | ε₂ there |
| --- | --- | --- | --- |
| 7.90 | 0.43 | 0.42 | 1.20 |
| 22.90 | 2.55 | 0.14 | 0.34 |

A free-standing film of thickness d passes the share |(1 − r²) e^(iδ) / (1 − r² e^(2iδ))|² of the light, with r = (√ε − 1)/(√ε + 1) and δ = 2π √ε d/λ. The table gives it in %, for the mean permittivity.

| Wavelength (nm) | 50 nm | 200 nm | 1000 nm |
| --- | --- | --- | --- |
| 193 | 16.9 | 0.1 | 0.0 |
| 248 | 14.9 | 0.1 | 0.0 |
| 355 | 65.9 | 82.6 | 96.5 |
| 405 | 68.3 | 93.4 | 72.0 |
| 486 | 73.2 | 70.3 | 72.0 |
| 589 | 78.7 | 84.9 | 91.2 |
| 656 | 81.6 | 96.4 | 71.9 |
| 1064 | 91.5 | 78.4 | 77.7 |
| 1550 | 95.7 | 73.7 | 81.9 |
| 2500 | 98.3 | 82.2 | 74.9 |

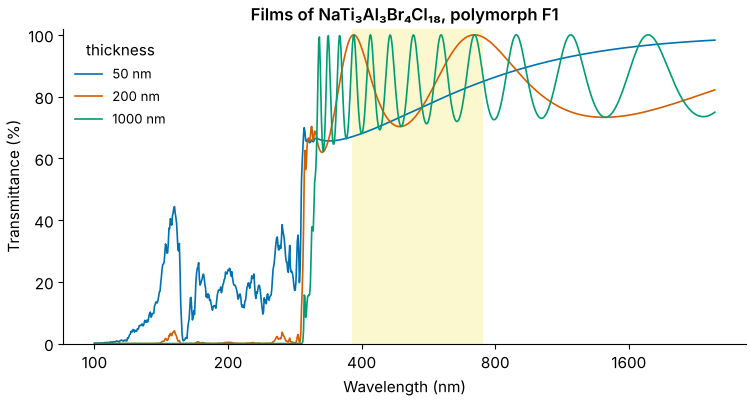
Ordering F1-1070 (P1). The transmittance of free-standing films of fine grains, with their interference fringes, moved up by 0.93 eV to HSE06's gap. Yellow marks the visible range.

#### Refractive index

Under the gap the principal indices are the roots of the tensor's eigenvalues, and the birefringence is the greatest less the least. The lattice's part, which lowers the index in the infrared, is left out.

| Wavelength (nm) | Least | Middle | Greatest | Mean | Birefringence |
| --- | --- | --- | --- | --- | --- |
| 355 | 1.947 | 1.963 | 1.992 | 1.967 | 0.045 |
| 405 | 1.882 | 1.894 | 1.914 | 1.896 | 0.032 |
| 486 | 1.834 | 1.843 | 1.858 | 1.845 | 0.024 |
| 589 | 1.806 | 1.814 | 1.826 | 1.815 | 0.021 |
| 656 | 1.795 | 1.803 | 1.814 | 1.804 | 0.019 |
| 1064 | 1.771 | 1.778 | 1.787 | 1.778 | 0.017 |
| 1550 | 1.763 | 1.770 | 1.779 | 1.771 | 0.016 |
| 2500 | 1.759 | 1.766 | 1.775 | 1.767 | 0.016 |
| 5000 | 1.758 | 1.764 | 1.773 | 1.765 | 0.015 |

The Abbe number is (n₅₈₉ − 1)/(n₄₈₆ − n₆₅₆) = 0.8151/0.04085 = 20. Infrared phonons and excitons, which are missing, would both lower it.

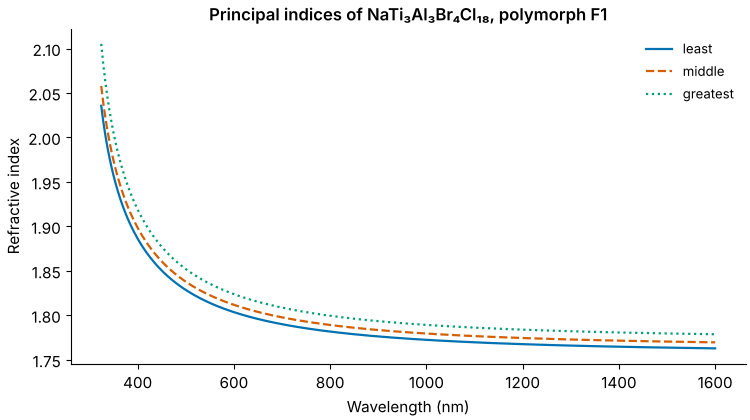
Ordering F1-1070 (P1). The three principal refractive indices where the crystal doesn't absorb by direct transitions, moved up by 0.93 eV to HSE06's gap. The lattice's part is left out.

Up to 2.94 eV the mean permittivity fits Sellmeier's form n² = 2.0893 + 1.0235 λ²/(λ² − 0.05238), with λ in µm, and misses by 3.1e-04 as a root mean square. From it come the group index, n − λ dn/dλ, and the dispersion of the group velocity, λ³/(2πc²) d²n/dλ². The lattice's part, which turns the dispersion negative in the infrared, is left out.

| Wavelength (nm) | Index | Group index | Dispersion (fs²/mm) |
| --- | --- | --- | --- |
| 486 | 1.845 | 2.048 | 704 |
| 589 | 1.815 | 1.933 | 449 |
| 656 | 1.804 | 1.894 | 364 |
| 1064 | 1.778 | 1.808 | 175 |
| 1550 | 1.771 | 1.784 | 111 |
| 2500 | 1.767 | 1.772 | 66 |

#### Excitons

The gap is indirect, so this is the exciton between the two band edges, and not the one that light makes directly. The band structure's run gave the edges' curvatures along x, y and z, as inverse masses in units of the free electron's: 0.073, 0.126, 0.000 for holes and 0.000, 0.168, 0.005 for electrons. Their means are 0.066 and 0.058, so the reduced mass is μ = 1/(0.066 + 0.058) = 8.065. With the electronic permittivity ε = 3.11, the hydrogen model binds an exciton by 13.606 eV × μ/ε² = 11326 meV, at a radius of 0.529 Å × ε/μ = 0.2 Å. That radius is under 8 Å, the least at which the model is trusted here, so the number only says that the exciton is tightly bound.

#### As a solar absorber

A film of thickness d with a mirror behind it absorbs the share 1 − exp(−2αd) of each energy in the standard spectrum AM1.5G (ASTM G173, 1000 W/m²), which gives its short-circuit current J. Its dark current is taken as the emission of a perfect absorber with its gap of 3.9205 eV, without spin–orbit coupling, at 300 K: J₀ = 2πq (kT)³ (x² + 2x + 2) exp(−x)/(h³c²) = 8.77e-60 mA/cm², with q the electron's charge and x the gap over kT. So a weak edge lowers the current, and isn't allowed to raise the open-circuit voltage, V = kT ln(J/J₀ + 1)/q. The efficiency is the greatest power on the diode's curve, J × V × the fill factor, over the sunlight's. All the sunlight above the gap would give 0.0 mA/cm² and 0.1%, which is Shockley and Queisser's limit. Defects, reflection and transport are left out.

| Thickness (nm) | J (mA/cm²) | Share of the light above the gap (%) | V (V) | Fill factor | Efficiency (%) |
| --- | --- | --- | --- | --- | --- |
| 50 | 0.00 | 5 | 3.338 | 0.955 | 0.0 |
| 100 | 0.00 | 10 | 3.355 | 0.955 | 0.0 |
| 200 | 0.00 | 18 | 3.371 | 0.955 | 0.0 |
| 500 | 0.01 | 36 | 3.389 | 0.955 | 0.0 |
| 1000 | 0.01 | 53 | 3.399 | 0.956 | 0.0 |
| 2000 | 0.01 | 68 | 3.406 | 0.956 | 0.0 |
| 5000 | 0.02 | 83 | 3.411 | 0.956 | 0.1 |

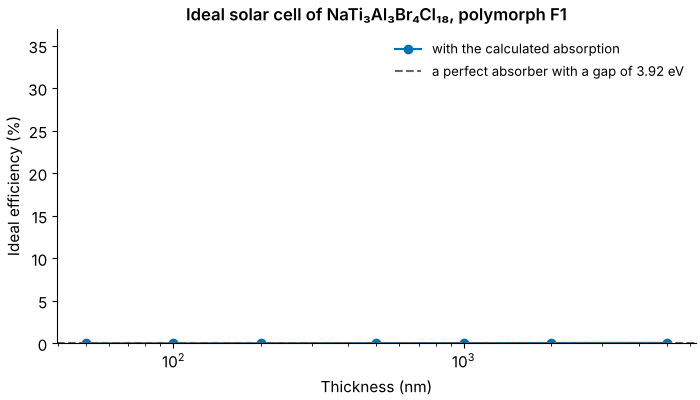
Ordering F1-1070 (P1). An ideal solar cell's efficiency against the film's thickness, with two passes of the light and a perfect absorber's dark current.

#### Error bars

Each value was found again from the coarser mesh's spectrum, and with the gap raised by its own error bar. Its error bar is the root of the sum of the two changes' squares. That covers the sampling of the Brillouin zone alone, and not along a₂ and a₃, where both meshes have the same count. The last column has each value with r²SCAN+rVV10's own gap, and so shows how much it hangs on the functional. Neither covers excitons, local fields or the lattice's motion.

|  | Finer mesh | Coarser mesh | Gap raised by its error bar | ± | With no shift |
| --- | --- | --- | --- | --- | --- |
| Mean electronic permittivity after the shift | 3.112 | 3.066 | 3.112 | 0.046 | 3.378 |
| Least principal permittivity | 3.087 | 3.038 | 3.087 | 0.049 | 3.345 |
| Greatest principal permittivity | 3.141 | 3.095 | 3.141 | 0.045 | 3.416 |
| Mean index at 589 nm | 1.8151 | 1.8003 | 1.8151 | 0.0149 | 1.9292 |
| Birefringence at 589 nm without local fields | 0.0205 | 0.0216 | 0.0205 | 0.0011 | 0.0322 |
| Abbe number | 20.0 | 20.3 | 20.0 | 0.3 | 10.5 |
| Energy at which absorption first reaches 1 per µm (eV) | 4.031 | 4.033 | 4.031 | 0.002 | 3.117 |
| Absorption 0.5 eV above the least direct gap (1/µm) | 26.62 | 25.30 | 26.63 | 1.32 | 20.70 |
| Absorption 1 eV above the least direct gap (1/µm) | 26.46 | 23.15 | 26.46 | 3.31 | 21.22 |
| Ideal solar efficiency of a 500 nm film (%) | 0.02 | 0.02 | 0.02 | 0.00 | 3.38 |
| Ideal solar efficiency of a 2 µm film (%) | 0.05 | 0.05 | 0.05 | 0.00 | 4.20 |
| Solar limit of a perfect absorber with the same gap (%) | 0.07 | 0.07 | 0.07 | 0.00 | 4.67 |
| Reflectance at 589 nm (%) | 8.38 | 8.17 | 8.38 | 0.22 | 10.06 |

The error bar of HSE06's gaps is the 0.0001 eV between its two meshes, and covers the mesh alone.

### Ordering F1-533 (P1)

#### Set-up

The cell has 58 atoms, and these vectors in Å, which fix the axes x, y and z and all fractional coordinates: a₁ = (9.3030, 0.0341, -0.0067); a₂ = (-0.5028, 13.0154, -0.0395); a₃ = (-1.1828, -1.5371, 14.3887). The ground state is that of r²SCAN+rVV10 in VASP, at 600 eV on a 2×2×2 mesh, with 412 valence electrons.

```
       N       E                     dE             d eps       ncg     rms          rms(c)
DAV:   1    -0.549951961588E+03   -0.54995E+03   -0.10214E+01  6855   0.170E+01    0.764E+00
DAV:   2    -0.549647212947E+03    0.30475E+00   -0.21644E+00  7680   0.153E+01    0.598E+00
DAV:   3    -0.549245322236E+03    0.40189E+00   -0.45664E-01  7890   0.938E+00    0.349E+00
DAV:   4    -0.549246173762E+03   -0.85153E-03   -0.13881E-01  8130   0.232E+00    0.662E-01
DAV:   5    -0.549245433740E+03    0.74002E-03   -0.45892E-02  7905   0.146E+00    0.538E-01
DAV:   6    -0.549241540159E+03    0.38936E-02   -0.54338E-03  7785   0.668E-01    0.318E-01
DAV:   7    -0.549241305344E+03    0.23481E-03   -0.24258E-03  7755   0.136E-01    0.120E-01
DAV:   8    -0.549241280988E+03    0.24357E-04   -0.17310E-04  6360   0.756E-02    0.657E-02
DAV:   9    -0.549241254886E+03    0.26102E-04   -0.37374E-05  4230   0.601E-02    0.287E-02
DAV:  10    -0.549241242598E+03    0.12288E-04   -0.44493E-05  3555   0.415E-02
   1 F= -.54924124E+03 E0= -.54924124E+03  d E =-.382096E-11
```

Its density was then held while many empty bands were found on other meshes. ε₂ is the sum of the squared dipoles of all the vertical transitions at each energy, integrated by tetrahedra, and ε₁ follows from it by the Kramers–Kronig relation. This treats electrons and holes as independent, so it has no excitons, no local fields and no transitions that need a phonon. These are the optical run's main settings.

```
ENCUT = 600
NBANDS = 679
ISMEAR = -5
SIGMA = 0.03
METAGGA = R2SCAN
LUSE_VDW = True
BPARAM = 11.95
CPARAM = 0.0093
ICHARG = 11
LOPTICS = True
OMEGAMAX = 120
NEDOS = 12001
CSHIFT = 1e-06
```

#### Convergence

On the 2×2×2 mesh VASP's real part begins with the static tensor:

```
  frequency dependent      REAL DIELECTRIC FUNCTION (independent particle, no local field effects) density-density
     E(ev)        X           Y           Z          XY          YZ          ZX
    0.000000    3.358585    3.319690    3.285572    0.023629   -0.012935   -0.007759
```

On the 3×2×2 mesh VASP's real part begins with the static tensor:

```
  frequency dependent      REAL DIELECTRIC FUNCTION (independent particle, no local field effects) density-density
     E(ev)        X           Y           Z          XY          YZ          ZX
    0.000000    3.390668    3.358654    3.316910    0.023147   -0.012012   -0.006616
```

| Mesh | Distinct points | Bands | Complete to (eV) | Least direct gap (eV) | ε₁(0) along x | Along y | Along z | Mean |
| --- | --- | --- | --- | --- | --- | --- | --- | --- |
| 2×2×2 | 8 | 720 | 25.33 | 2.946 | 3.359 | 3.320 | 3.286 | 3.321 |
| 3×2×2 | 8 | 720 | 25.35 | 2.962 | 3.391 | 3.359 | 3.317 | 3.355 |

A run is complete up to its top band's lowest level, measured from the valence top. VASP rounds the number of bands up to suit its processors, so two meshes can have unlike numbers. The finer mesh is the one used from here on. As a check, the static limit was also summed directly from the dipoles at the mesh's points, as ε = 1 + (8π e²/V) Σ w r²/ΔE, where r² is the squared dipole as a mean over x, y and z, with e² = 14.400 eV Å, V = 1741.78 Å³ and w each point's weight with its spins. That gives 3.314, against 3.355 from VASP. Up to 23 eV, where both runs are complete, this sum is 3.284 on the coarser mesh and 3.284 on the finer. The table shows how this sum and the oscillator strengths build up with the transitions' energy.

| Up to (eV) | ε₁(0) so far | Electrons' worth of strength |
| --- | --- | --- |
| 3 | 1.000 | 0.00 |
| 4 | 1.234 | 3.82 |
| 5 | 1.547 | 11.67 |
| 6 | 1.740 | 19.00 |
| 7 | 1.927 | 29.11 |
| 8 | 2.001 | 34.39 |
| 9 | 2.135 | 46.70 |
| 10 | 2.316 | 67.44 |
| 12 | 2.689 | 124.38 |
| 14 | 2.967 | 183.12 |
| 16 | 3.115 | 224.53 |
| 18 | 3.198 | 254.49 |
| 20 | 3.248 | 277.03 |
| 22 | 3.275 | 292.01 |
| 24 | 3.290 | 301.91 |
| 26 | 3.298 | 308.29 |
| 28 | 3.301 | 310.68 |
| 30 | 3.301 | 311.02 |
| all | 3.314 | 334.35 |

A complete set of bands would give about the cell's 412 electrons, so 78 are missing, all in transitions above 25.35 eV. One electron's strength at the energy ΔE adds (4π e² ħ²/mV)/ΔE² = 0.79 eV²/ΔE² to the static permittivity. So the permittivity here is too low, by at most 78 × 0.79/25.35² = 0.10, and by less as far as those transitions lie higher.

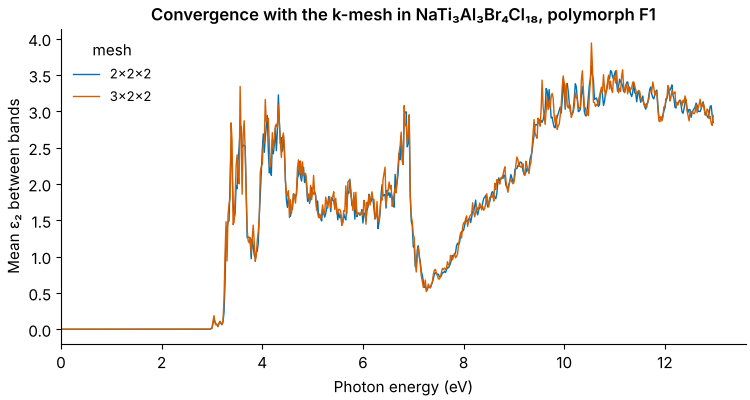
Ordering F1-533 (P1). The mean ε₂ of transitions between bands on each k-mesh, as calculated, with no shift and no further smoothing.

#### The gap

The band edges were sought on the finer mesh and in a further run at the held density, at Γ and at the band edges' own points. These are VASP's levels in eV round the gap, where the edges and the least direct gap lie.

```
 k-point     1 :       0.3333    0.0000    0.0000
  band No.  band energies     occupation
    205      -0.9394      2.00000
    206      -0.8796      2.00000
    207       2.0821      0.00000
    208       2.1025      0.00000
```

So r²SCAN+rVV10 has the valence top at (0.333, 0, 0) and the conduction bottom at (0.333, 0, 0), and its gap is 2.0821 − (-0.8796) = 2.962 eV. The least direct gap is 2.962 eV, at (0.333, 0, 0).

A semilocal functional tends to make gaps too narrow, so the levels were calculated again in the hybrid HSE06. A gap needs fewer k-points than a spectrum does. It was run at 500 eV on a 2×2×1 mesh, with the band edges' own points added at no weight where the mesh lacks them. r²SCAN was run first with the same settings and no rVV10, to give the starting orbitals and a gap to compare with.

```
 k-point     2 :       0.5000    0.0000    0.0000
  band No.  band energies     occupation
    205      -0.9336      2.00000
    206      -0.8604      2.00000
    207       2.0841      0.00000
    208       2.1065      0.00000
```

Its gap is 2.0841 − (-0.8604) = 2.944 eV, and its least direct gap among these few points 2.945 eV. The hybrid then took these settings and cycles.

```
ENCUT = 500
NBANDS = 240
GGA = PE
LHFCALC = True
HFSCREEN = 0.20787
PRECFOCK = Fast
```

```
       N       E                     dE             d eps       ncg     rms          rms(c)
DAV:   1    -0.304245290077E+03   -0.30425E+03   -0.66682E+00  3904   0.192E+01    0.142E+01
DAV:   2    -0.303998177391E+03    0.24711E+00   -0.63582E-01  4288   0.527E+00    0.130E+01
DAV:   3    -0.304021560091E+03   -0.23383E-01   -0.25199E-01  4464   0.312E+00    0.106E+01
DAV:   4    -0.304022042919E+03   -0.48283E-03   -0.34594E-02  3760   0.691E-01    0.804E+00
DAV:   5    -0.304013148925E+03    0.88940E-02   -0.75609E-03  2624   0.765E-01    0.601E+00
DAV:   6    -0.304014695653E+03   -0.15467E-02   -0.17655E-02  3040   0.336E-01    0.450E+00
DAV:   7    -0.304013938585E+03    0.75707E-03   -0.62203E-04  1600   0.359E-01    0.336E+00
DAV:   8    -0.304013834965E+03    0.10362E-03   -0.11410E-03  1520   0.205E-01
   1 F= -.30401383E+03 E0= -.30401383E+03  d E =-.363374E-12
```

These are its levels at every point that was run.

```
 k-point     1 :       0.0000    0.0000    0.0000
  band No.  band energies     occupation
    205      -1.3777      2.00000
    206      -1.3589      2.00000
    207       2.5662      0.00000
    208       2.5776      0.00000
 k-point     2 :       0.5000    0.0000    0.0000
  band No.  band energies     occupation
    205      -1.3931      2.00000
    206      -1.3159      2.00000
    207       2.5636      0.00000
    208       2.5862      0.00000
 k-point     3 :       0.0000    0.5000    0.0000
  band No.  band energies     occupation
    205      -1.4057      2.00000
    206      -1.3885      2.00000
    207       2.5782      0.00000
    208       2.5852      0.00000
 k-point     4 :       0.5000    0.5000    0.0000
  band No.  band energies     occupation
    205      -1.3888      2.00000
    206      -1.3406      2.00000
    207       2.5800      0.00000
    208       2.5929      0.00000
 k-point     5 :       0.3333    0.0000    0.0000
  band No.  band energies     occupation
    205      -1.3941      2.00000
    206      -1.3278      2.00000
    207       2.5643      0.00000
    208       2.5839      0.00000
```

The valence top lies at (0.5, 0, 0) and the conduction bottom at (0.5, 0, 0), so the gap is 2.5636 − (-1.3159) = 3.880 eV. Among these points the least direct gap is 3.880 eV, at (0.5, 0, 0). At the same settings the hybrid thus changes the gap by +0.935 eV. Those settings, with no rVV10, a lower cutoff and fewer points, take the gap from r²SCAN+rVV10's 2.962 to 2.945 eV, which no error bar here covers. Against the gap of the spectrum's own bands, HSE06's lies 3.8795 − 2.9617 = 0.9178 eV higher. Moving all their empty levels up by that puts their least direct gap at 2.962 + 0.918 = 3.88 eV.

For an error bar both were run again on a 2×1×1 mesh. First r²SCAN, then HSE06:

```
 k-point     2 :       0.5000    0.0000    0.0000
  band No.  band energies     occupation
    205      -0.9358      2.00000
    206      -0.8625      2.00000
    207       2.0864      0.00000
    208       2.1091      0.00000
```

```
 k-point     2 :       0.5000    0.0000    0.0000
  band No.  band energies     occupation
    205      -1.3911      2.00000
    206      -1.3140      2.00000
    207       2.5638      0.00000
    208       2.5862      0.00000
```

Here the gaps are 2.0864 − (-0.8625) = 2.949 eV and 2.5638 − (-1.3140) = 3.878 eV, so the hybrid's change is +0.929 eV. HSE06's gaps on the two meshes differ by |3.8795 − 3.8778| = 0.0017 eV.

Heavy atoms' orbitals make up part of the band edges, so r²SCAN was also run with spinors and spin–orbit coupling, self-consistently on a 2×1×1 mesh with the band edges' own points added. Without the coupling it gave edges that are already printed above. These are the edges with it, where each level holds one electron.

```
 k-point     2 :       0.5000    0.0000    0.0000
  band No.  band energies     occupation
    409      -0.8726      1.00000
    410      -0.8726      1.00000
    411      -0.8091      1.00000
    412      -0.8091      1.00000
    413       2.0851      0.00000
    414       2.0851      0.00000
    415       2.1074      0.00000
    416       2.1074      0.00000
```

The gap goes from 2.0864 − (-0.8625) = 2.949 eV to 2.0851 − (-0.8091) = 2.894 eV, a change of -0.055 eV. Added to HSE06's gap, that gives 3.82 eV. The spectrum below leaves the coupling out.

#### Which transitions are allowed

A transition's oscillator strength along an axis is f = ΔE |r|² / (ħ²/2m), with r the dipole between its two states, read from VASP's file WAVEDER. It is added up over degenerate levels, for one spin. ħ²/2m is 3.810 eV Å². Here and below, physical constants are CODATA's. V1 is the highest filled band and C1 the lowest empty one. Here a transition counts as allowed if f reaches 0.05 along some axis, as forbidden if it stays under 0.001, and as weak in between. These are the lowest at the points of the further run, among those from at most the 11 highest filled bands to at most the 7 lowest empty ones, with r²SCAN+rVV10's own energies.

At (0.333, 0, 0):

| ΔE (eV) | From | To | r² along x, y, z (Å²) | f along x | f along y | f along z | Kind |
| --- | --- | --- | --- | --- | --- | --- | --- |
| 2.962 | V1 (Br p 83% and Cl p 15%) | C1 (Ti d 90%) | 0.0001, 0.0003, 0.0002 | 0.0001 | 0.0002 | 0.0001 | forbidden |
| 2.982 | V1 (Br p 83% and Cl p 15%) | C2 (Ti d 90% and Cl p 10%) | 0.0003, 0.0012, 0.0001 | 0.0002 | 0.0009 | 0.0001 | forbidden |
| 3.022 | V2 (Br p 82% and Cl p 17%) | C1 (Ti d 90%) | 0.0011, 0.0023, 0.0000 | 0.0009 | 0.0018 | 0.0000 | weak |
| 3.027 | V1 (Br p 83% and Cl p 15%) | C3 (Ti d 88%) | 0.0022, 0.0094, 0.0058 | 0.0017 | 0.0075 | 0.0046 | weak |
| 3.042 | V2 (Br p 82% and Cl p 17%) | C2 (Ti d 90% and Cl p 10%) | 0.0011, 0.0010, 0.0087 | 0.0009 | 0.0008 | 0.0069 | weak |
| 3.056 | V1 (Br p 83% and Cl p 15%) | C4 (Ti d 88%) | 0.0048, 0.0004, 0.0001 | 0.0039 | 0.0003 | 0.0001 | weak |
| 3.067 | V3 (Br p 80% and Cl p 19%) | C1 (Ti d 90%) | 0.0002, 0.0000, 0.0004 | 0.0001 | 0.0000 | 0.0003 | forbidden |
| 3.086 | V2 (Br p 82% and Cl p 17%) | C3 (Ti d 88%) | 0.0002, 0.0027, 0.0021 | 0.0002 | 0.0022 | 0.0017 | weak |
| 3.087 | V3 (Br p 80% and Cl p 19%) | C2 (Ti d 90% and Cl p 10%) | 0.0002, 0.0026, 0.0007 | 0.0001 | 0.0021 | 0.0006 | weak |
| 3.116 | V2 (Br p 82% and Cl p 17%) | C4 (Ti d 88%) | 0.0000, 0.0000, 0.0001 | 0.0000 | 0.0000 | 0.0001 | forbidden |
| 3.132 | V3 (Br p 80% and Cl p 19%) | C3 (Ti d 88%) | 0.0016, 0.0016, 0.0093 | 0.0013 | 0.0013 | 0.0076 | weak |
| 3.134 | V4 (Br p 68% and Cl p 29%) | C1 (Ti d 90%) | 0.0077, 0.0015, 0.0034 | 0.0064 | 0.0013 | 0.0028 | weak |

At Γ:

| ΔE (eV) | From | To | r² along x, y, z (Å²) | f along x | f along y | f along z | Kind |
| --- | --- | --- | --- | --- | --- | --- | --- |
| 2.992 | V1 (Br p 79% and Cl p 20%) | C1 (Ti d 90%) | 0.0002, 0.0001, 0.0003 | 0.0001 | 0.0000 | 0.0002 | forbidden |
| 3.002 | V2 (Br p 80% and Cl p 19%) | C1 (Ti d 90%) | 0.0011, 0.0000, 0.0002 | 0.0009 | 0.0000 | 0.0001 | forbidden |
| 3.004 | V1 (Br p 79% and Cl p 20%) | C2 (Ti d 90%) | 0.0000, 0.0005, 0.0034 | 0.0000 | 0.0004 | 0.0027 | weak |
| 3.014 | V2 (Br p 80% and Cl p 19%) | C2 (Ti d 90%) | 0.0000, 0.0066, 0.0006 | 0.0000 | 0.0052 | 0.0004 | weak |
| 3.050 | V1 (Br p 79% and Cl p 20%) | C3 (Ti d 88%) | 0.0009, 0.0116, 0.0088 | 0.0007 | 0.0093 | 0.0071 | weak |
| 3.059 | V2 (Br p 80% and Cl p 19%) | C3 (Ti d 88%) | 0.0001, 0.0019, 0.0000 | 0.0001 | 0.0015 | 0.0000 | weak |
| 3.078 | V1 (Br p 79% and Cl p 20%) | C4 (Ti d 88%) | 0.0020, 0.0004, 0.0006 | 0.0016 | 0.0003 | 0.0004 | weak |
| 3.084 | V3 (Br p 82% and Cl p 15%) | C1 (Ti d 90%) | 0.0024, 0.0000, 0.0016 | 0.0020 | 0.0000 | 0.0013 | weak |
| 3.087 | V2 (Br p 80% and Cl p 19%) | C4 (Ti d 88%) | 0.0030, 0.0008, 0.0024 | 0.0024 | 0.0007 | 0.0020 | weak |
| 3.096 | V3 (Br p 82% and Cl p 15%) | C2 (Ti d 90%) | 0.0026, 0.0011, 0.0036 | 0.0021 | 0.0009 | 0.0029 | weak |
| 3.119 | V4 (Br p 71% and Cl p 27%) | C1 (Ti d 90%) | 0.0001, 0.0006, 0.0041 | 0.0001 | 0.0005 | 0.0034 | weak |
| 3.131 | V4 (Br p 71% and Cl p 27%) | C2 (Ti d 90%) | 0.0004, 0.0003, 0.0003 | 0.0003 | 0.0002 | 0.0002 | forbidden |

The lowest transition, at (0.333, 0, 0), goes from Br p 83% and Cl p 15% to Ti d 90%. It is forbidden. None of the transitions listed is allowed.

#### The spectrum

These are rows of VASP's imaginary part, every 0.1 eV and then every 0.5, on the 3×2×2 mesh, from just under the gap, before any shift.

```
  frequency dependent IMAGINARY DIELECTRIC FUNCTION (independent particle, no local field effects) density-density
     E(ev)      X         Y         Z        XY        YZ        ZX
    2.700000    0.000000    0.000000    0.000000    0.000000    0.000000    0.000000
    2.800000    0.000000    0.000000    0.000000    0.000000    0.000000    0.000000
    2.900000    0.000000    0.000000    0.000000    0.000000    0.000000    0.000000
    3.000000    0.008154    0.008192    0.021817    0.004694   -0.002684   -0.001173
    3.100000    0.068421    0.045275    0.092097   -0.022365    0.023267   -0.047055
    3.200000    0.086725    0.056501    0.034205    0.045418   -0.011675   -0.030363
    3.300000    0.517039    1.209649    0.401243    0.034432   -0.008115    0.300850
    3.400000    3.802973    2.448586    1.656365   -0.699617   -0.537713    0.241875
    3.500000    2.251617    1.840481    1.394701    0.916071   -0.343548   -0.861398
    3.600000    1.798054    1.902048    1.676227    0.119886   -0.514525   -0.361694
    3.700000    1.346237    1.484100    1.135414    0.371438   -0.219102   -0.248807
    3.800000    0.928615    1.107629    1.591980    0.320592   -0.160575   -0.247803
    3.900000    1.545217    1.163587    1.371993    0.096112    0.016002    0.072743
    4.000000    1.725211    2.170775    2.083815   -0.031674   -0.090505   -0.190656
    4.100000    3.242457    2.608012    2.828894   -0.464263    0.123732   -0.025120
    4.200000    3.213411    2.892859    3.361451    0.363654    1.076739   -0.164281
    4.300000    2.998422    2.487599    1.717757    0.318287    0.624127   -0.120702
    4.400000    2.454830    3.371095    2.586642    0.431086    0.406165   -0.328591
    4.500000    1.659824    1.853358    2.043054    0.578230    0.042419   -0.345483
    4.600000    1.683334    1.486792    2.026756    0.113429   -0.143222    0.028413
    4.700000    2.078283    1.997945    2.041223   -0.139766    0.244324   -0.267679
    4.800000    2.779313    2.184968    2.745763   -0.085035    0.531759    0.425071
    4.900000    1.533100    2.106263    1.766627    0.006229   -0.159022   -0.192926
    5.000000    2.148783    1.945984    1.593279   -0.061360   -0.259888    0.082817
    5.100000    1.654596    1.858755    1.533543    0.262456    0.063938   -0.063598
    5.200000    1.559779    2.079074    1.638355    0.255244   -0.186694   -0.279289
    5.300000    1.561683    1.750925    1.588957    0.235696   -0.121594    0.164963
    5.400000    1.895693    2.350551    1.717168    0.467847   -0.187651    0.069262
    5.500000    1.321980    1.836930    1.537126    0.164242   -0.126711   -0.056459
    5.600000    1.716088    1.270631    1.335449   -0.152939    0.072399   -0.093819
    5.700000    1.955359    1.514343    1.744262   -0.246194    0.270238    0.297445
    5.800000    1.835359    2.058255    1.613937   -0.305162    0.096641    0.139422
    5.900000    1.905280    1.327519    1.670792   -0.255215    0.231456   -0.005338
    6.000000    1.824282    1.384961    1.003489   -0.006449   -0.202086    0.178404
    6.100000    1.862460    2.126868    1.608451   -0.083518    0.002040    0.016506
    6.200000    1.769744    1.175870    1.319716    0.044100    0.196709    0.085017
    6.300000    1.161495    1.626216    1.918548   -0.295132    0.232729   -0.020973
    6.400000    1.069031    2.268550    2.311825   -0.305924    0.494193    0.045307
    6.500000    1.693208    1.968582    2.446720    0.085190   -0.165542   -0.249571
    6.600000    1.207519    1.564586    1.975848    0.035647   -0.400492    0.045724
    6.700000    2.789793    1.946772    1.708589    0.713228   -0.210254   -0.141582
    6.800000    1.975274    1.713966    2.242759    0.335218   -0.314974   -0.105764
    6.900000    2.783000    2.158243    2.968729    0.172884    0.229393    0.473269
    7.000000    0.666007    1.510789    1.526851    0.090776    0.423055   -0.110680
    7.100000    0.837083    0.811761    1.867567   -0.143586   -0.021009    0.198550
    7.200000    0.536423    0.572949    0.635280   -0.050889    0.034426   -0.107752
    7.300000    0.586098    0.612362    0.617125   -0.075824    0.122426    0.057764
    7.400000    0.687934    0.701214    0.924423   -0.021197   -0.034829   -0.016150
    7.500000    0.655685    0.629048    0.803182    0.033674    0.036691   -0.064255
    7.600000    0.886830    0.763757    0.837512    0.086542    0.183217    0.025597
    7.700000    1.094210    0.884299    0.852674    0.040046    0.158671   -0.069341
    7.800000    0.847885    1.025600    1.069701   -0.085170    0.169008   -0.093964
    7.900000    1.155986    1.220491    1.257352   -0.111617    0.235272    0.103774
    8.000000    1.308782    1.699444    1.440077   -0.215630    0.229505   -0.020839
    8.100000    1.558340    1.513085    1.455193   -0.236265    0.143486   -0.046436
    8.200000    1.434155    1.868143    1.779919   -0.356388    0.280813   -0.065046
    8.300000    1.362788    1.656032    1.774140   -0.154318    0.009609   -0.167661
    8.400000    1.641768    1.528552    1.710553   -0.251284    0.112503   -0.036889
    8.500000    1.387945    1.736137    1.881449   -0.131344    0.275957    0.047864
    8.600000    1.685781    1.587110    1.838660   -0.009512   -0.018433    0.199686
    8.700000    1.994924    1.925756    2.099995   -0.063845    0.027850    0.193899
    8.800000    2.186999    2.177474    2.122889   -0.209741    0.033751    0.120831
    8.900000    1.940623    1.731277    1.987087   -0.094843    0.083841    0.017508
    9.000000    2.218157    1.979137    2.011855   -0.161073    0.051407    0.015255
    9.100000    2.105926    2.008389    2.091078   -0.111269   -0.103949    0.140622
    9.200000    2.064875    2.161377    2.225498   -0.011572    0.033292   -0.024263
    9.300000    2.151734    1.999790    2.258901   -0.123334    0.066375   -0.101127
    9.400000    3.059646    3.056934    2.818467   -0.158436    0.296209   -0.199500
    9.500000    2.786880    3.185505    2.732290   -0.039044    0.173428   -0.104677
    9.600000    2.930203    3.365252    2.877633    0.092178    0.127031    0.022727
    9.700000    2.755831    3.525507    3.251289    0.051442   -0.073329    0.279814
    9.800000    2.870039    3.098677    2.893045   -0.093306    0.133438    0.140091
    9.900000    2.794505    2.692590    2.823891   -0.110573    0.128623    0.012403
   10.000000    4.494327    2.825900    3.066759    0.002359   -0.018346   -0.267250
   10.100000    3.517135    2.901018    2.976765   -0.205759    0.116499    0.006067
   10.200000    3.590956    2.813131    2.780133   -0.237457    0.119364    0.099560
   10.300000    3.202162    3.120239    2.912655   -0.481614   -0.119462    0.163275
   10.400000    3.149094    3.195303    2.593464   -0.149308   -0.020779    0.150309
   10.500000    3.631409    3.126907    2.945901   -0.130656   -0.278075    0.119452
   10.600000    3.045411    3.195187    3.299569   -0.117810   -0.188534    0.079476
   10.700000    3.407129    3.348637    2.907186   -0.202536    0.082901    0.060515
   10.800000    3.242211    3.228117    3.221034   -0.049434   -0.123641    0.164802
   10.900000    3.221522    3.350571    3.112487   -0.158391   -0.117999    0.117699
   11.000000    3.505159    3.490695    3.426421   -0.033973    0.015120    0.129150
   11.100000    3.355191    3.386010    3.416380   -0.064941   -0.152622    0.105502
   11.200000    3.159573    3.402401    3.253186   -0.108025   -0.098566   -0.032535
   11.300000    3.281190    3.255412    3.245035    0.066155   -0.015823   -0.036810
   11.400000    3.461302    3.253007    3.466389    0.164427   -0.085391    0.011368
   11.500000    3.281462    3.444055    3.187809   -0.105341   -0.075022    0.009136
   11.600000    3.228629    3.021417    2.965774    0.102475    0.057025   -0.053223
   11.700000    3.173270    3.524669    3.153263    0.074024   -0.095903   -0.056314
   11.800000    3.281166    3.315825    3.196663   -0.091096    0.100328    0.086339
   11.900000    2.995329    2.731590    2.732092   -0.081191   -0.032660    0.028042
   12.000000    2.934459    3.155119    2.935852    0.155705   -0.071792   -0.057226
   12.100000    3.116863    3.025794    3.106625    0.183492   -0.181792   -0.021767
   12.200000    4.147696    3.076942    3.159364    0.241680   -0.136161   -0.141161
   12.300000    3.061434    3.181932    3.192827    0.007293   -0.056244   -0.024988
   12.400000    3.221586    3.202093    3.402861    0.057904   -0.181318   -0.063397
   12.500000    3.071530    2.976567    3.063887    0.049062    0.091633    0.069404
   12.600000    2.791688    2.947918    3.181747    0.038762   -0.236673   -0.048293
   12.700000    3.192733    3.168239    3.316210    0.061878   -0.106488    0.026042
   12.800000    3.000559    2.887816    3.047452   -0.013476    0.042904   -0.058994
   12.900000    2.867365    2.827627    2.930973    0.124012    0.078825   -0.256343
   13.000000    2.996921    2.788481    3.152149    0.157995    0.121489   -0.035771
   13.500000    2.464270    2.712520    2.917683    0.017975   -0.001010    0.089478
   14.000000    2.358511    2.418862    2.393202    0.071690   -0.169988   -0.057091
   14.500000    2.190668    2.062477    2.076519   -0.045546   -0.042877    0.018715
   15.000000    1.640167    1.786241    1.686953   -0.043851    0.015808   -0.088916
   15.500000    1.465935    1.447874    1.501433    0.032764    0.161719   -0.017615
   16.000000    1.248973    1.278393    1.277182    0.008209    0.020745    0.035865
   16.500000    1.714333    1.382910    2.279742   -0.010963    0.005936    0.737559
   17.000000    1.071210    1.044039    1.069369   -0.020939   -0.037944    0.004684
   17.500000    0.921761    1.006142    1.018020   -0.000243    0.007265   -0.030109
   18.000000    0.847247    0.845459    0.879312   -0.032785   -0.012133    0.027809
   18.500000    0.839682    0.773198    0.786932    0.001108   -0.003477    0.022168
   19.000000    0.711646    0.700077    0.670081   -0.033945    0.015722    0.022824
   19.500000    0.696503    0.688645    0.692654   -0.015847   -0.001204   -0.016450
   20.000000    0.584774    0.566557    0.584643   -0.014305   -0.002856   -0.015263
   20.500000    0.500198    0.554883    0.512470    0.024164   -0.006968   -0.011219
   21.000000    0.424449    0.424575    0.427201    0.008891    0.002073    0.002696
   21.500000    0.372458    0.360897    0.381099    0.003559   -0.001379   -0.016671
   22.000000    0.339040    0.312437    0.337907   -0.001261    0.000554   -0.006710
   22.500000    0.308403    0.300888    0.301727    0.017007   -0.003197   -0.009102
   23.000000    0.247656    0.271163    0.256434    0.003687   -0.006199   -0.010696
   23.500000    0.245110    0.230460    0.235883    0.010570   -0.002011    0.000927
   24.000000    0.206663    0.209531    0.213330   -0.006145    0.003305   -0.002588
```

Every transition under 30 eV was moved up by the 0.918 eV that brings the gap to HSE06's, with its dipole kept, and ε₁ was found again. That takes the mean static permittivity from 3.36 to 3.10, with principal values from 3.06 to 3.13.

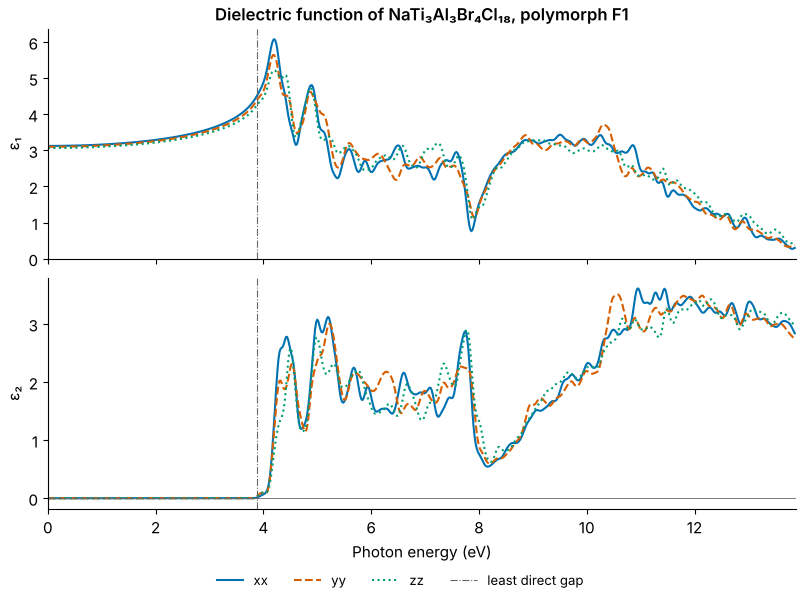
Ordering F1-533 (P1). The real (top) and imaginary (bottom) diagonal parts of the dielectric tensor from independent transitions in r²SCAN+rVV10, moved up by 0.92 eV to HSE06's gap, smoothed by 0.05 eV.

The table gives the tensor that results, in the axes above, each value as a mean over 0.02 eV. The complex index is n + ik = √ε, the absorption coefficient is α = 4πk/λ, and the reflectance face on is |(√ε − 1)/(√ε + 1)|². In the table n, k and α are those of the mean of the tensor's diagonal, and R is the mean over its three principal polarisations.

| Energy (eV) | ε₁ xx | ε₁ yy | ε₁ zz | ε₁ xy | ε₁ xz | ε₁ yz | ε₂ xx | ε₂ yy | ε₂ zz | ε₂ xy | ε₂ xz | ε₂ yz | n | k | α (1/µm) | R (%) |
| --- | --- | --- | --- | --- | --- | --- | --- | --- | --- | --- | --- | --- | --- | --- | --- | --- |
| 0.0 | 3.12 | 3.10 | 3.07 | 0.02 | -0.01 | -0.01 | 0.00 | 0.00 | 0.00 | 0.00 | 0.00 | 0.00 | 1.759 | 0.000 | 0.00 | 7.6 |
| 0.5 | 3.13 | 3.11 | 3.07 | 0.02 | -0.01 | -0.01 | 0.00 | 0.00 | 0.00 | 0.00 | 0.00 | 0.00 | 1.762 | 0.000 | 0.00 | 7.6 |
| 1.0 | 3.16 | 3.13 | 3.10 | 0.02 | -0.01 | -0.01 | 0.00 | 0.00 | 0.00 | 0.00 | 0.00 | 0.00 | 1.770 | 0.000 | 0.00 | 7.7 |
| 1.5 | 3.21 | 3.18 | 3.15 | 0.02 | -0.01 | -0.01 | 0.00 | 0.00 | 0.00 | 0.00 | 0.00 | 0.00 | 1.783 | 0.000 | 0.00 | 7.9 |
| 2.0 | 3.29 | 3.26 | 3.22 | 0.02 | -0.01 | -0.01 | 0.00 | 0.00 | 0.00 | 0.00 | 0.00 | 0.00 | 1.804 | 0.000 | 0.00 | 8.2 |
| 2.5 | 3.41 | 3.37 | 3.32 | 0.03 | -0.01 | -0.02 | 0.00 | 0.00 | 0.00 | 0.00 | 0.00 | 0.00 | 1.835 | 0.000 | 0.00 | 8.7 |
| 2.9 | 3.55 | 3.50 | 3.45 | 0.04 | -0.01 | -0.02 | 0.00 | 0.00 | 0.00 | 0.00 | 0.00 | 0.00 | 1.871 | 0.000 | 0.00 | 9.2 |
| 3.0 | 3.60 | 3.55 | 3.49 | 0.04 | -0.01 | -0.02 | 0.00 | 0.00 | 0.00 | 0.00 | 0.00 | 0.00 | 1.882 | 0.000 | 0.00 | 9.4 |
| 3.1 | 3.65 | 3.59 | 3.53 | 0.04 | -0.01 | -0.03 | 0.00 | 0.00 | 0.00 | 0.00 | 0.00 | 0.00 | 1.895 | 0.000 | 0.00 | 9.6 |
| 3.2 | 3.70 | 3.65 | 3.58 | 0.04 | -0.01 | -0.03 | 0.00 | 0.00 | 0.00 | 0.00 | 0.00 | 0.00 | 1.909 | 0.000 | 0.00 | 9.8 |
| 3.3 | 3.77 | 3.70 | 3.63 | 0.05 | -0.01 | -0.03 | 0.00 | 0.00 | 0.00 | 0.00 | 0.00 | 0.00 | 1.924 | 0.000 | 0.00 | 10.0 |
| 3.4 | 3.84 | 3.77 | 3.70 | 0.05 | -0.01 | -0.04 | 0.00 | 0.00 | 0.00 | 0.00 | 0.00 | 0.00 | 1.942 | 0.000 | 0.00 | 10.2 |
| 3.5 | 3.93 | 3.85 | 3.77 | 0.06 | -0.01 | -0.04 | 0.00 | 0.00 | 0.00 | 0.00 | 0.00 | 0.00 | 1.962 | 0.000 | 0.00 | 10.5 |
| 3.6 | 4.03 | 3.94 | 3.86 | 0.07 | -0.01 | -0.05 | 0.00 | 0.00 | 0.00 | 0.00 | 0.00 | 0.00 | 1.986 | 0.000 | 0.00 | 10.9 |
| 3.7 | 4.16 | 4.06 | 3.96 | 0.07 | -0.01 | -0.06 | 0.00 | 0.00 | 0.00 | 0.00 | 0.00 | 0.00 | 2.015 | 0.000 | 0.00 | 11.3 |
| 3.8 | 4.32 | 4.21 | 4.09 | 0.09 | -0.01 | -0.08 | 0.00 | 0.00 | 0.00 | 0.00 | 0.00 | 0.00 | 2.051 | 0.000 | 0.00 | 11.9 |
| 3.9 | 4.55 | 4.45 | 4.31 | 0.12 | -0.02 | -0.13 | 0.01 | 0.01 | 0.02 | 0.00 | 0.00 | 0.00 | 2.106 | 0.003 | 0.10 | 12.7 |
| 4.0 | 4.83 | 4.58 | 4.41 | 0.07 | -0.01 | -0.03 | 0.06 | 0.06 | 0.06 | 0.02 | -0.03 | -0.03 | 2.147 | 0.014 | 0.58 | 13.3 |
| 4.1 | 5.37 | 5.11 | 4.78 | 0.09 | 0.12 | -0.12 | 0.11 | 0.07 | 0.06 | 0.06 | -0.05 | -0.03 | 2.256 | 0.018 | 0.75 | 14.9 |
| 4.2 | 6.03 | 5.62 | 5.09 | -0.04 | 0.21 | -0.22 | 1.46 | 1.73 | 1.08 | -0.30 | 0.57 | -0.56 | 2.381 | 0.298 | 12.70 | 17.4 |
| 4.3 | 5.67 | 4.77 | 5.14 | 0.55 | -0.61 | -0.22 | 3.63 | 2.91 | 1.91 | -0.80 | 0.21 | -0.64 | 2.356 | 0.597 | 26.03 | 19.2 |
| 4.4 | 5.13 | 4.65 | 5.07 | 0.75 | -1.02 | -0.19 | 3.00 | 2.11 | 1.68 | 1.26 | -0.88 | -0.35 | 2.279 | 0.496 | 22.12 | 16.8 |
| 4.5 | 3.31 | 4.28 | 3.36 | 0.07 | 0.50 | 0.19 | 1.88 | 2.55 | 3.22 | 0.20 | -0.04 | -0.28 | 2.013 | 0.634 | 28.92 | 15.2 |
| 4.6 | 2.42 | 3.26 | 2.85 | -0.56 | -0.26 | 0.22 | 1.95 | 1.96 | 1.68 | 0.66 | 0.02 | -0.20 | 1.767 | 0.527 | 24.59 | 11.6 |
| 4.7 | 3.96 | 3.58 | 3.93 | -0.08 | 0.06 | 0.22 | 1.01 | 1.27 | 0.94 | 0.16 | -0.17 | -0.01 | 1.974 | 0.271 | 12.92 | 11.5 |
| 4.8 | 4.41 | 4.36 | 4.51 | -0.26 | 0.03 | 0.19 | 1.16 | 0.82 | 1.11 | 0.07 | -0.21 | -0.03 | 2.117 | 0.242 | 11.78 | 13.4 |
| 4.9 | 4.62 | 4.59 | 4.94 | -0.26 | 0.10 | 0.34 | 2.03 | 2.23 | 2.47 | 0.17 | -0.28 | -0.01 | 2.230 | 0.503 | 24.98 | 16.6 |
| 5.0 | 3.49 | 4.44 | 3.74 | -0.74 | -0.04 | 0.35 | 3.40 | 2.26 | 2.92 | -0.10 | 0.25 | 0.11 | 2.088 | 0.685 | 34.70 | 16.7 |
| 5.1 | 3.60 | 4.16 | 3.55 | -0.03 | -0.04 | 0.59 | 2.50 | 2.25 | 2.29 | 0.15 | 0.00 | 0.38 | 2.026 | 0.579 | 29.94 | 14.6 |
| 5.2 | 3.29 | 3.47 | 3.40 | 0.00 | -0.06 | 0.23 | 2.88 | 3.23 | 2.35 | 0.13 | 0.10 | 0.45 | 1.975 | 0.713 | 37.60 | 15.6 |
| 5.3 | 2.39 | 2.90 | 3.31 | 0.43 | -0.24 | -0.02 | 2.29 | 2.70 | 2.19 | -0.17 | 0.19 | 0.40 | 1.816 | 0.659 | 35.40 | 13.5 |
| 5.4 | 2.00 | 2.58 | 2.92 | 0.08 | 0.11 | -0.13 | 1.57 | 2.03 | 2.02 | 0.07 | -0.18 | 0.13 | 1.676 | 0.558 | 30.56 | 10.3 |
| 5.5 | 2.82 | 2.94 | 3.07 | -0.29 | 0.09 | -0.05 | 1.36 | 1.54 | 1.92 | 0.01 | 0.12 | -0.23 | 1.774 | 0.453 | 25.26 | 10.2 |
| 5.6 | 3.27 | 3.38 | 3.33 | -0.13 | -0.15 | 0.23 | 1.99 | 1.81 | 2.03 | 0.03 | -0.10 | 0.10 | 1.895 | 0.513 | 29.12 | 12.3 |
| 5.7 | 2.56 | 2.95 | 3.01 | -0.10 | 0.25 | 0.00 | 2.16 | 2.13 | 2.03 | -0.14 | 0.07 | 0.19 | 1.785 | 0.591 | 34.14 | 11.9 |
| 5.8 | 2.32 | 2.76 | 2.41 | 0.05 | -0.05 | -0.18 | 1.57 | 2.11 | 2.35 | -0.32 | -0.06 | -0.02 | 1.688 | 0.596 | 35.03 | 11.0 |
| 5.9 | 2.93 | 2.67 | 2.42 | 0.15 | 0.13 | -0.14 | 1.90 | 1.95 | 1.53 | 0.08 | -0.04 | -0.18 | 1.716 | 0.523 | 31.26 | 10.2 |
| 6.0 | 2.23 | 2.74 | 2.39 | 0.06 | 0.03 | 0.07 | 1.78 | 1.68 | 1.53 | 0.05 | 0.07 | -0.07 | 1.646 | 0.506 | 30.74 | 9.3 |
| 6.1 | 2.67 | 2.93 | 2.81 | 0.07 | 0.02 | -0.05 | 1.40 | 1.85 | 1.58 | 0.24 | -0.15 | -0.25 | 1.737 | 0.463 | 28.62 | 9.9 |
| 6.2 | 2.70 | 2.67 | 2.86 | -0.09 | 0.10 | 0.14 | 1.55 | 2.07 | 1.56 | 0.20 | 0.10 | -0.13 | 1.730 | 0.499 | 31.38 | 10.3 |
| 6.3 | 2.84 | 2.57 | 2.95 | -0.09 | 0.08 | 0.36 | 1.66 | 2.18 | 1.59 | 0.24 | 0.03 | -0.26 | 1.748 | 0.518 | 33.09 | 10.9 |
| 6.4 | 2.86 | 2.19 | 2.71 | -0.40 | -0.10 | 0.30 | 1.33 | 1.96 | 1.48 | 0.25 | 0.03 | -0.03 | 1.676 | 0.474 | 30.76 | 9.7 |
| 6.5 | 3.10 | 2.12 | 2.92 | -0.59 | 0.06 | 0.41 | 1.67 | 1.45 | 1.17 | 0.04 | -0.20 | 0.05 | 1.701 | 0.421 | 27.75 | 9.3 |
| 6.6 | 2.69 | 2.73 | 3.25 | -0.28 | 0.39 | 0.27 | 2.02 | 1.33 | 1.56 | -0.28 | 0.14 | 0.22 | 1.763 | 0.464 | 31.06 | 10.1 |
| 6.7 | 2.43 | 2.62 | 2.49 | -0.09 | 0.05 | 0.05 | 1.65 | 1.62 | 2.00 | -0.26 | 0.02 | 0.39 | 1.671 | 0.526 | 35.69 | 9.8 |
| 6.8 | 2.54 | 2.49 | 2.38 | -0.11 | -0.15 | -0.12 | 1.67 | 1.45 | 1.61 | -0.13 | 0.12 | 0.11 | 1.644 | 0.479 | 33.03 | 9.0 |
| 6.9 | 2.68 | 2.86 | 2.55 | 0.06 | 0.13 | -0.16 | 1.90 | 1.66 | 1.28 | -0.14 | 0.22 | 0.00 | 1.708 | 0.473 | 33.05 | 9.6 |
| 7.0 | 2.59 | 2.72 | 3.12 | 0.07 | -0.16 | 0.17 | 1.77 | 2.13 | 1.32 | -0.23 | -0.02 | -0.03 | 1.749 | 0.498 | 35.32 | 10.5 |
| 7.1 | 2.46 | 2.54 | 2.87 | -0.09 | -0.05 | -0.09 | 2.09 | 1.80 | 1.74 | 0.20 | 0.20 | 0.41 | 1.711 | 0.549 | 39.53 | 10.7 |
| 7.2 | 2.03 | 2.62 | 3.29 | 0.01 | -0.04 | -0.16 | 1.39 | 1.85 | 1.95 | -0.32 | -0.03 | 0.28 | 1.704 | 0.507 | 36.98 | 10.0 |
| 7.3 | 2.60 | 2.98 | 3.31 | 0.14 | -0.05 | -0.02 | 1.47 | 1.88 | 2.07 | -0.22 | 0.12 | 0.10 | 1.794 | 0.504 | 37.28 | 10.9 |
| 7.4 | 2.85 | 2.52 | 2.63 | 0.29 | -0.22 | -0.35 | 1.64 | 1.80 | 2.16 | -0.07 | -0.11 | 0.01 | 1.721 | 0.542 | 40.67 | 10.7 |
| 7.5 | 2.43 | 2.48 | 2.60 | 0.01 | 0.18 | -0.39 | 1.42 | 1.79 | 1.88 | 0.31 | -0.24 | -0.21 | 1.663 | 0.510 | 38.75 | 9.5 |
| 7.6 | 3.22 | 2.62 | 2.87 | 0.47 | 0.01 | 0.09 | 2.28 | 2.30 | 1.75 | 0.24 | 0.01 | -0.17 | 1.802 | 0.585 | 45.07 | 12.1 |
| 7.7 | 2.22 | 2.11 | 2.44 | -0.42 | 0.37 | 0.07 | 2.56 | 2.01 | 2.34 | 0.32 | -0.48 | -0.35 | 1.657 | 0.696 | 54.32 | 12.6 |
| 7.8 | 0.96 | 2.05 | 1.66 | -0.11 | -0.22 | 0.77 | 2.61 | 2.18 | 2.91 | -0.21 | 0.29 | 0.05 | 1.510 | 0.851 | 67.26 | 14.9 |
| 7.9 | 0.85 | 1.05 | 1.11 | -0.05 | 0.00 | 0.42 | 0.90 | 1.82 | 1.67 | -0.09 | -0.12 | 0.18 | 1.178 | 0.620 | 49.66 | 8.5 |
| 8.0 | 1.66 | 1.62 | 1.78 | -0.16 | 0.08 | -0.14 | 0.72 | 0.81 | 1.53 | -0.08 | 0.18 | 0.04 | 1.352 | 0.377 | 30.58 | 4.8 |
| 8.1 | 1.89 | 1.76 | 1.51 | -0.07 | -0.08 | 0.19 | 0.53 | 0.72 | 0.70 | -0.06 | -0.07 | -0.01 | 1.334 | 0.244 | 20.06 | 3.2 |
| 8.2 | 2.31 | 2.24 | 2.09 | -0.07 | 0.01 | 0.12 | 0.56 | 0.53 | 0.56 | -0.03 | 0.06 | 0.02 | 1.499 | 0.184 | 15.28 | 4.5 |
| 8.3 | 2.56 | 2.49 | 2.63 | -0.06 | -0.05 | 0.05 | 0.65 | 0.65 | 0.69 | -0.01 | -0.01 | 0.02 | 1.613 | 0.206 | 17.29 | 6.1 |
| 8.4 | 2.68 | 2.58 | 2.41 | -0.03 | -0.08 | 0.19 | 0.64 | 0.67 | 0.89 | 0.02 | -0.06 | 0.00 | 1.616 | 0.227 | 19.30 | 6.3 |
| 8.5 | 2.92 | 2.85 | 2.70 | -0.09 | 0.05 | 0.19 | 0.87 | 0.79 | 0.84 | 0.06 | -0.06 | 0.15 | 1.698 | 0.246 | 21.22 | 7.5 |
| 8.6 | 2.94 | 3.04 | 2.90 | -0.20 | -0.01 | 0.06 | 1.04 | 0.88 | 0.85 | 0.08 | -0.03 | 0.17 | 1.742 | 0.266 | 23.15 | 8.2 |
| 8.7 | 3.00 | 3.12 | 3.06 | -0.24 | -0.02 | 0.11 | 0.87 | 0.95 | 1.06 | -0.13 | -0.06 | 0.12 | 1.771 | 0.272 | 23.95 | 8.6 |
| 8.8 | 3.26 | 3.37 | 3.30 | -0.18 | 0.14 | 0.04 | 1.00 | 1.06 | 1.10 | -0.12 | 0.01 | 0.18 | 1.842 | 0.286 | 25.48 | 9.7 |
| 8.9 | 3.27 | 3.53 | 3.28 | -0.10 | -0.09 | -0.01 | 1.39 | 1.53 | 1.29 | -0.22 | 0.04 | 0.16 | 1.871 | 0.375 | 33.86 | 10.7 |
| 9.0 | 3.30 | 3.04 | 3.25 | -0.19 | -0.14 | 0.03 | 1.34 | 1.50 | 1.43 | -0.18 | -0.02 | 0.09 | 1.830 | 0.389 | 35.47 | 10.3 |
| 9.1 | 3.08 | 3.18 | 3.29 | 0.01 | 0.09 | -0.01 | 1.58 | 1.87 | 1.72 | -0.36 | -0.11 | 0.26 | 1.845 | 0.468 | 43.15 | 11.3 |
| 9.2 | 3.21 | 3.00 | 3.32 | 0.09 | 0.04 | -0.25 | 1.58 | 1.63 | 1.73 | -0.14 | -0.18 | 0.18 | 1.838 | 0.448 | 41.76 | 11.0 |
| 9.3 | 3.32 | 3.03 | 3.13 | -0.01 | 0.22 | 0.03 | 1.60 | 1.53 | 1.93 | -0.13 | -0.15 | -0.06 | 1.837 | 0.459 | 43.29 | 11.1 |
| 9.4 | 3.11 | 3.22 | 3.10 | 0.10 | 0.18 | 0.03 | 1.63 | 1.69 | 1.96 | -0.20 | 0.00 | 0.11 | 1.837 | 0.478 | 45.56 | 11.3 |
| 9.5 | 3.44 | 3.16 | 3.10 | 0.17 | 0.27 | -0.20 | 1.84 | 1.72 | 1.97 | -0.12 | 0.13 | 0.00 | 1.865 | 0.494 | 47.54 | 11.8 |
| 9.6 | 3.21 | 3.27 | 3.09 | 0.03 | 0.04 | -0.05 | 2.10 | 1.91 | 2.14 | -0.11 | 0.18 | -0.03 | 1.869 | 0.549 | 53.38 | 12.4 |
| 9.7 | 3.31 | 3.27 | 2.94 | 0.02 | -0.09 | 0.03 | 2.12 | 2.05 | 2.20 | -0.24 | 0.23 | -0.05 | 1.869 | 0.568 | 55.85 | 12.7 |
| 9.8 | 3.12 | 3.15 | 2.97 | 0.12 | -0.05 | -0.04 | 1.97 | 1.84 | 1.87 | -0.07 | 0.04 | 0.11 | 1.830 | 0.517 | 51.37 | 11.6 |
| 9.9 | 3.31 | 3.28 | 2.98 | 0.15 | 0.07 | -0.09 | 2.06 | 1.97 | 1.99 | -0.11 | -0.01 | 0.06 | 1.866 | 0.537 | 53.88 | 12.2 |
| 10.0 | 3.22 | 3.12 | 2.95 | 0.03 | -0.14 | -0.20 | 2.44 | 2.26 | 2.27 | 0.06 | 0.23 | -0.04 | 1.866 | 0.622 | 63.09 | 13.3 |
| 10.1 | 3.01 | 3.25 | 2.94 | 0.00 | -0.12 | 0.11 | 2.24 | 2.16 | 2.39 | 0.05 | -0.04 | -0.15 | 1.855 | 0.609 | 62.39 | 13.0 |
| 10.2 | 3.25 | 3.32 | 3.05 | 0.15 | -0.14 | -0.04 | 2.23 | 2.16 | 2.15 | -0.22 | -0.05 | 0.03 | 1.882 | 0.579 | 59.89 | 12.9 |
| 10.3 | 3.41 | 3.93 | 3.22 | 0.05 | -0.07 | 0.08 | 2.98 | 2.64 | 2.49 | -0.03 | -0.17 | 0.13 | 1.995 | 0.678 | 70.74 | 15.4 |
| 10.4 | 3.23 | 3.72 | 3.00 | 0.38 | 0.22 | -0.37 | 2.75 | 3.26 | 2.69 | 0.12 | -0.08 | 0.30 | 1.965 | 0.737 | 77.73 | 15.9 |
| 10.5 | 2.79 | 2.76 | 2.88 | -0.25 | 0.28 | 0.21 | 2.82 | 3.49 | 2.84 | 0.47 | -0.10 | -0.26 | 1.865 | 0.817 | 86.99 | 16.1 |
| 10.6 | 2.84 | 2.51 | 3.17 | -0.53 | 0.32 | -0.03 | 2.67 | 3.58 | 2.86 | 0.29 | 0.14 | -0.11 | 1.870 | 0.811 | 87.16 | 16.2 |
| 10.7 | 2.81 | 2.19 | 2.37 | -0.23 | 0.00 | 0.19 | 3.17 | 3.37 | 2.93 | 0.26 | 0.10 | -0.02 | 1.797 | 0.878 | 95.19 | 16.5 |
| 10.8 | 3.04 | 2.47 | 2.65 | -0.19 | -0.02 | -0.04 | 2.91 | 2.74 | 2.75 | -0.08 | 0.06 | 0.15 | 1.820 | 0.769 | 84.23 | 14.8 |
| 10.9 | 3.35 | 2.14 | 2.30 | -0.21 | 0.10 | 0.00 | 3.64 | 3.46 | 3.33 | 0.23 | -0.20 | -0.32 | 1.862 | 0.933 | 103.10 | 18.0 |
| 11.0 | 2.38 | 2.30 | 2.37 | -0.23 | 0.17 | -0.08 | 3.36 | 2.86 | 2.93 | -0.13 | 0.10 | 0.12 | 1.760 | 0.867 | 96.61 | 15.9 |
| 11.1 | 2.58 | 2.55 | 2.31 | -0.18 | 0.17 | -0.19 | 3.40 | 2.73 | 2.87 | -0.28 | 0.02 | 0.15 | 1.786 | 0.841 | 94.56 | 15.6 |
| 11.2 | 2.34 | 2.37 | 2.15 | -0.03 | 0.21 | -0.28 | 3.09 | 3.19 | 2.90 | -0.36 | 0.03 | -0.03 | 1.748 | 0.875 | 99.34 | 15.9 |
| 11.3 | 1.67 | 2.12 | 2.08 | -0.04 | 0.15 | -0.18 | 3.58 | 3.37 | 2.86 | -0.07 | 0.21 | -0.13 | 1.698 | 0.963 | 110.26 | 17.2 |
| 11.4 | 2.31 | 2.30 | 2.67 | -0.10 | 0.20 | -0.29 | 3.35 | 2.95 | 2.61 | -0.12 | 0.12 | -0.21 | 1.769 | 0.840 | 97.04 | 15.5 |
| 11.5 | 1.24 | 1.99 | 1.93 | 0.35 | -0.53 | 0.27 | 3.00 | 3.13 | 3.24 | -0.19 | 0.32 | -0.26 | 1.625 | 0.961 | 112.03 | 17.3 |
| 11.6 | 2.02 | 2.19 | 2.11 | 0.12 | -0.14 | 0.10 | 3.32 | 3.24 | 2.91 | -0.16 | 0.08 | 0.03 | 1.718 | 0.918 | 107.94 | 16.5 |
| 11.7 | 1.73 | 1.98 | 2.14 | 0.26 | -0.03 | -0.13 | 3.47 | 3.54 | 3.44 | -0.12 | 0.07 | -0.02 | 1.723 | 1.010 | 119.78 | 18.4 |
| 11.8 | 1.77 | 1.76 | 1.92 | 0.05 | -0.13 | 0.07 | 3.47 | 3.61 | 3.34 | 0.05 | 0.15 | -0.19 | 1.694 | 1.026 | 122.72 | 18.5 |
| 11.9 | 1.66 | 1.76 | 2.02 | 0.26 | -0.08 | -0.09 | 3.59 | 3.49 | 3.38 | -0.04 | 0.11 | 0.05 | 1.695 | 1.028 | 124.02 | 18.6 |
| 12.0 | 1.39 | 1.55 | 1.79 | 0.13 | -0.12 | -0.04 | 3.26 | 3.30 | 3.21 | -0.01 | 0.03 | -0.10 | 1.612 | 1.011 | 122.99 | 17.9 |
| 12.1 | 1.22 | 1.48 | 1.41 | -0.01 | -0.14 | 0.10 | 3.11 | 3.42 | 3.44 | 0.04 | -0.09 | -0.11 | 1.576 | 1.056 | 129.48 | 18.7 |
| 12.2 | 1.54 | 1.12 | 1.59 | 0.24 | -0.07 | 0.15 | 3.31 | 3.47 | 3.22 | -0.04 | 0.02 | 0.00 | 1.587 | 1.050 | 129.87 | 18.7 |
| 12.3 | 1.33 | 1.21 | 1.32 | 0.16 | -0.15 | -0.03 | 3.37 | 3.37 | 3.45 | 0.06 | 0.02 | 0.04 | 1.568 | 1.084 | 135.10 | 19.3 |
| 12.4 | 1.35 | 1.19 | 1.02 | -0.05 | -0.02 | 0.00 | 3.11 | 3.34 | 3.40 | 0.06 | -0.04 | 0.06 | 1.529 | 1.074 | 134.92 | 19.0 |
| 12.5 | 1.16 | 1.07 | 1.19 | 0.13 | 0.03 | -0.03 | 3.18 | 3.09 | 3.07 | 0.00 | -0.16 | 0.08 | 1.493 | 1.043 | 132.16 | 18.2 |
| 12.6 | 1.36 | 1.31 | 1.18 | 0.12 | -0.07 | -0.04 | 3.03 | 3.34 | 3.17 | 0.06 | 0.05 | 0.01 | 1.534 | 1.036 | 132.27 | 18.1 |
| 12.7 | 0.94 | 0.81 | 1.11 | -0.01 | 0.06 | -0.14 | 3.46 | 3.37 | 3.11 | -0.11 | 0.02 | 0.07 | 1.484 | 1.116 | 143.67 | 20.0 |
| 12.8 | 0.85 | 0.77 | 0.91 | 0.13 | 0.04 | -0.09 | 2.99 | 2.83 | 2.78 | -0.01 | -0.01 | -0.01 | 1.384 | 1.036 | 134.36 | 18.1 |
| 12.9 | 1.14 | 1.15 | 1.29 | 0.31 | -0.18 | -0.17 | 2.99 | 3.17 | 3.02 | 0.13 | 0.08 | 0.01 | 1.496 | 1.023 | 133.71 | 17.9 |
| 13.0 | 0.74 | 0.75 | 1.25 | 0.04 | 0.00 | -0.03 | 3.67 | 3.20 | 3.04 | 0.29 | -0.18 | -0.19 | 1.472 | 1.121 | 147.73 | 20.1 |
| 13.1 | 0.72 | 0.82 | 0.89 | -0.02 | -0.02 | -0.02 | 3.36 | 3.14 | 3.24 | 0.14 | 0.03 | -0.09 | 1.442 | 1.126 | 149.51 | 20.2 |
| 13.2 | 0.70 | 0.76 | 0.88 | -0.06 | 0.07 | 0.16 | 3.07 | 3.15 | 3.19 | 0.09 | -0.11 | -0.19 | 1.416 | 1.108 | 148.21 | 19.8 |
| 13.3 | 0.62 | 0.67 | 0.79 | 0.07 | 0.02 | 0.07 | 3.17 | 3.08 | 3.14 | 0.10 | -0.14 | -0.15 | 1.396 | 1.121 | 151.06 | 20.2 |
| 13.4 | 0.55 | 0.63 | 0.72 | 0.08 | -0.01 | 0.05 | 2.92 | 2.80 | 2.92 | 0.05 | 0.08 | 0.05 | 1.339 | 1.076 | 146.12 | 19.2 |
| 13.5 | 0.49 | 0.56 | 0.88 | 0.04 | -0.09 | -0.01 | 2.92 | 2.98 | 3.01 | 0.05 | 0.08 | -0.18 | 1.357 | 1.093 | 149.59 | 19.6 |
| 13.6 | 0.59 | 0.50 | 0.72 | -0.05 | -0.06 | 0.15 | 3.09 | 3.02 | 3.19 | 0.12 | 0.00 | -0.05 | 1.372 | 1.130 | 155.81 | 20.5 |
| 13.7 | 0.32 | 0.32 | 0.41 | 0.02 | 0.04 | 0.08 | 2.99 | 2.96 | 3.22 | 0.04 | -0.09 | 0.12 | 1.308 | 1.168 | 162.15 | 21.8 |
| 13.8 | 0.19 | 0.33 | 0.38 | -0.01 | -0.06 | 0.04 | 2.93 | 2.78 | 3.00 | 0.17 | -0.08 | 0.03 | 1.269 | 1.144 | 160.01 | 21.4 |
| 14.0 | -0.02 | 0.25 | 0.35 | -0.11 | -0.05 | 0.02 | 2.89 | 2.96 | 3.23 | 0.09 | 0.10 | 0.07 | 1.270 | 1.192 | 169.12 | 22.8 |
| 14.5 | 0.02 | 0.02 | -0.24 | -0.17 | -0.10 | -0.01 | 2.38 | 2.57 | 2.70 | 0.05 | 0.00 | 0.07 | 1.115 | 1.144 | 168.19 | 22.9 |
| 15.0 | -0.29 | -0.21 | -0.34 | -0.08 | -0.05 | 0.06 | 2.32 | 2.32 | 2.23 | 0.11 | -0.06 | -0.04 | 1.007 | 1.137 | 172.91 | 24.3 |
| 15.5 | -0.35 | -0.28 | -0.31 | 0.02 | 0.00 | 0.06 | 1.97 | 1.89 | 2.01 | 0.00 | 0.00 | 0.04 | 0.913 | 1.069 | 168.02 | 24.0 |
| 16.0 | -0.42 | -0.31 | -0.34 | -0.02 | 0.00 | 0.07 | 1.70 | 1.68 | 1.71 | -0.06 | -0.08 | 0.04 | 0.830 | 1.023 | 165.83 | 24.5 |
| 16.5 | -0.26 | -0.38 | -0.27 | 0.05 | 0.05 | -0.05 | 1.42 | 1.52 | 1.44 | 0.05 | -0.03 | 0.05 | 0.770 | 0.948 | 158.55 | 23.6 |
| 17.0 | -0.16 | -0.22 | -0.22 | 0.00 | 0.02 | -0.03 | 1.23 | 1.36 | 1.20 | -0.01 | -0.04 | 0.03 | 0.734 | 0.860 | 148.10 | 21.6 |
| 17.5 | -0.10 | -0.34 | -0.23 | 0.07 | -0.12 | -0.07 | 1.26 | 1.27 | 1.38 | 0.04 | -0.01 | 0.02 | 0.742 | 0.878 | 155.79 | 22.2 |
| 18.0 | 0.03 | 0.00 | 0.04 | -0.05 | 0.03 | -0.02 | 1.28 | 1.23 | 1.31 | -0.06 | -0.04 | -0.04 | 0.805 | 0.790 | 144.06 | 17.1 |
| 18.5 | -0.10 | -0.10 | -0.14 | 0.00 | 0.02 | -0.04 | 0.89 | 0.90 | 0.93 | -0.02 | 0.01 | -0.05 | 0.633 | 0.717 | 134.39 | 20.4 |
| 19.0 | -0.06 | -0.13 | -0.07 | 0.01 | 0.02 | -0.01 | 0.93 | 0.88 | 0.88 | 0.02 | 0.01 | -0.04 | 0.638 | 0.701 | 134.98 | 19.7 |
| 19.5 | -0.09 | -0.06 | -0.08 | 0.01 | 0.02 | 0.02 | 0.82 | 0.76 | 0.77 | 0.01 | 0.00 | 0.00 | 0.596 | 0.657 | 129.85 | 20.0 |
| 20.0 | -0.11 | -0.04 | -0.05 | -0.01 | 0.00 | 0.00 | 0.72 | 0.71 | 0.74 | 0.00 | 0.00 | 0.00 | 0.574 | 0.629 | 127.47 | 20.1 |
| 20.5 | -0.02 | -0.01 | -0.05 | 0.02 | -0.01 | 0.00 | 0.66 | 0.61 | 0.68 | -0.01 | 0.03 | 0.01 | 0.558 | 0.583 | 121.17 | 19.3 |
| 21.0 | -0.04 | 0.00 | -0.08 | 0.01 | -0.01 | 0.00 | 0.54 | 0.60 | 0.59 | -0.01 | 0.01 | 0.00 | 0.519 | 0.557 | 118.55 | 20.7 |
| 21.5 | 0.04 | 0.01 | 0.00 | 0.01 | 0.01 | 0.00 | 0.50 | 0.49 | 0.47 | 0.00 | -0.01 | -0.01 | 0.500 | 0.484 | 105.45 | 19.5 |
| 22.0 | 0.05 | 0.06 | 0.08 | 0.00 | -0.01 | 0.00 | 0.44 | 0.42 | 0.45 | 0.01 | 0.01 | 0.00 | 0.503 | 0.435 | 97.02 | 17.8 |
| 22.5 | 0.10 | 0.12 | 0.10 | 0.00 | -0.01 | 0.00 | 0.39 | 0.37 | 0.37 | 0.01 | -0.01 | 0.00 | 0.499 | 0.378 | 86.25 | 16.5 |
| 23.0 | 0.13 | 0.15 | 0.13 | 0.01 | 0.00 | 0.00 | 0.34 | 0.33 | 0.35 | 0.00 | 0.00 | -0.01 | 0.503 | 0.339 | 79.08 | 15.3 |
| 23.5 | 0.18 | 0.19 | 0.20 | 0.00 | 0.01 | 0.00 | 0.29 | 0.31 | 0.29 | 0.00 | -0.01 | 0.00 | 0.523 | 0.282 | 67.12 | 12.8 |
| 24.0 | 0.22 | 0.23 | 0.24 | 0.00 | 0.01 | 0.00 | 0.26 | 0.27 | 0.27 | 0.01 | -0.01 | -0.01 | 0.538 | 0.245 | 59.63 | 11.3 |
| 24.5 | 0.26 | 0.25 | 0.26 | 0.00 | 0.00 | 0.00 | 0.23 | 0.23 | 0.24 | 0.00 | 0.00 | 0.00 | 0.549 | 0.213 | 52.82 | 10.2 |
| 25.0 | 0.29 | 0.28 | 0.28 | 0.00 | 0.00 | -0.01 | 0.21 | 0.21 | 0.20 | 0.00 | 0.00 | 0.00 | 0.564 | 0.183 | 46.41 | 9.0 |

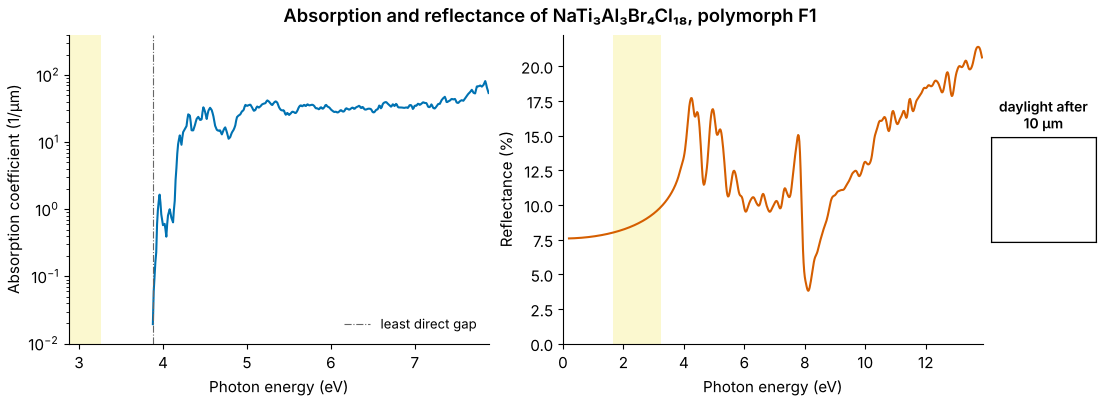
Ordering F1-533 (P1). The absorption coefficient of the mean permittivity (left), and the reflectance face on as a mean over polarisations, smoothed by 0.05 eV (middle), moved up by 0.92 eV to HSE06's gap. Yellow marks the visible range. The square is the colour of daylight after 10 µm of the crystal, with no loss to reflection.

Daylight that has passed 10 µm of the crystal has the CIELAB coordinates L* 100, a* 0, b* 0, which is colourless. With no shift it has L* 100, a* -1, b* 2, which is colourless. Daylight and the eye are the CIE's standards, D65 and the observer of 1931. Excitons, which are left out, absorb below the gap, and so could colour it.

These are the most prominent peaks of the mean ε₂ between bands below 14 eV, after smoothing by 0.1 eV. The shares are those of the transitions within 0.25 eV of each, by the shells on which they start and end.

| Energy (eV) | ε₂ | Largest shares |
| --- | --- | --- |
| 4.48 | 2.20 | Br p → Ti d 57% and Cl p → Ti d 27% |
| 5.16 | 2.65 | Cl p → Ti d 45% and Br p → Ti d 36% |
| 7.72 | 2.42 | Cl p → Ti d 51% and Cl p → Cl p 9% |
| 11.94 | 3.38 | Cl p → Cl p 20% and Cl p → Al p 9% |

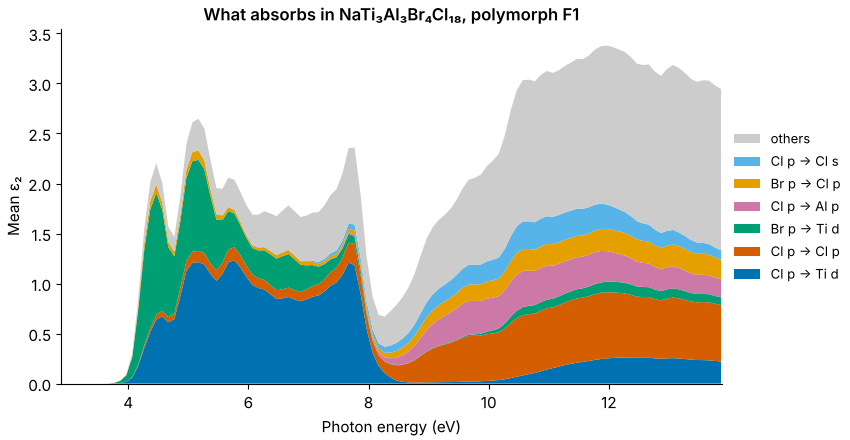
Ordering F1-533 (P1). The mean ε₂, moved up by 0.92 eV to HSE06's gap, smoothed by 0.1 eV and split by the shells on which its transitions start and end. The shares are those at the coarser mesh's points, by the states' weights in the atoms' spheres.

#### Energy loss and films

A fast electron loses energy in proportion to −Im(1/ε), which peaks at a plasmon, where ε₁ passes through zero. A peak at which ε₁ stays far from zero comes from transitions between bands, and the main plasmon can lie above the range shown. Local fields, which are left out, move such peaks, and transitions above 30 eV count here only by their static part. The curve is highest near the end of its range, and isn't reliable there, since local fields can damp such a rise strongly and the calculated bands are running out.

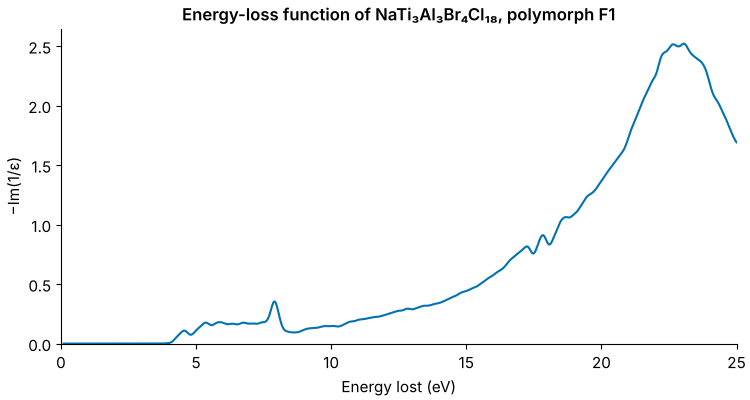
Ordering F1-533 (P1). The loss function of the mean permittivity, as fast electrons would see it at small angles, moved up by 0.92 eV to HSE06's gap, smoothed by 0.1 eV.

| Peak (eV) | −Im(1/ε) | ε₁ there | ε₂ there |
| --- | --- | --- | --- |
| 7.90 | 0.35 | 1.00 | 1.46 |
| 23.04 | 2.52 | 0.15 | 0.32 |

A free-standing film of thickness d passes the share |(1 − r²) e^(iδ) / (1 − r² e^(2iδ))|² of the light, with r = (√ε − 1)/(√ε + 1) and δ = 2π √ε d/λ. The table gives it in %, for the mean permittivity.

| Wavelength (nm) | 50 nm | 200 nm | 1000 nm |
| --- | --- | --- | --- |
| 193 | 19.7 | 0.2 | 0.0 |
| 248 | 14.4 | 0.1 | 0.0 |
| 355 | 66.1 | 83.6 | 99.0 |
| 405 | 68.6 | 92.9 | 74.3 |
| 486 | 73.5 | 70.5 | 71.4 |
| 589 | 78.9 | 85.4 | 92.9 |
| 656 | 81.8 | 96.7 | 72.2 |
| 1064 | 91.6 | 78.5 | 78.5 |
| 1550 | 95.8 | 73.9 | 82.5 |
| 2500 | 98.3 | 82.4 | 75.3 |

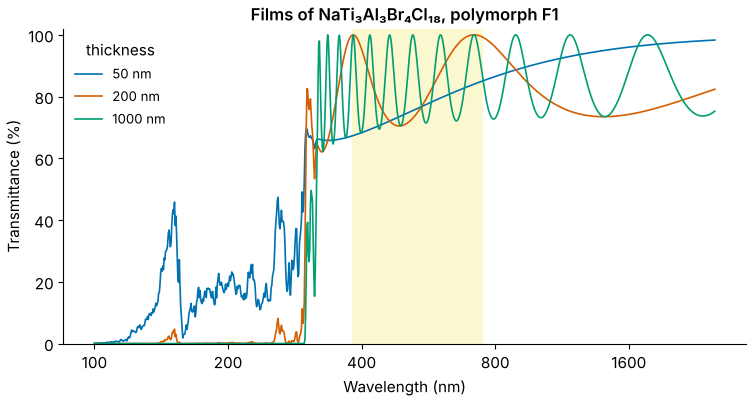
Ordering F1-533 (P1). The transmittance of free-standing films of fine grains, with their interference fringes, moved up by 0.92 eV to HSE06's gap. Yellow marks the visible range.

#### Refractive index

Under the gap the principal indices are the roots of the tensor's eigenvalues, and the birefringence is the greatest less the least. The lattice's part, which lowers the index in the infrared, is left out.

| Wavelength (nm) | Least | Middle | Greatest | Mean | Birefringence |
| --- | --- | --- | --- | --- | --- |
| 355 | 1.935 | 1.956 | 1.989 | 1.960 | 0.054 |
| 405 | 1.872 | 1.886 | 1.911 | 1.890 | 0.039 |
| 486 | 1.825 | 1.837 | 1.856 | 1.839 | 0.030 |
| 589 | 1.798 | 1.808 | 1.824 | 1.810 | 0.026 |
| 656 | 1.787 | 1.797 | 1.812 | 1.799 | 0.025 |
| 1064 | 1.763 | 1.772 | 1.785 | 1.773 | 0.021 |
| 1550 | 1.756 | 1.764 | 1.777 | 1.766 | 0.021 |
| 2500 | 1.753 | 1.760 | 1.773 | 1.762 | 0.020 |
| 5000 | 1.751 | 1.759 | 1.771 | 1.760 | 0.020 |

The Abbe number is (n₅₈₉ − 1)/(n₄₈₆ − n₆₅₆) = 0.8097/0.04032 = 20. Infrared phonons and excitons, which are missing, would both lower it.

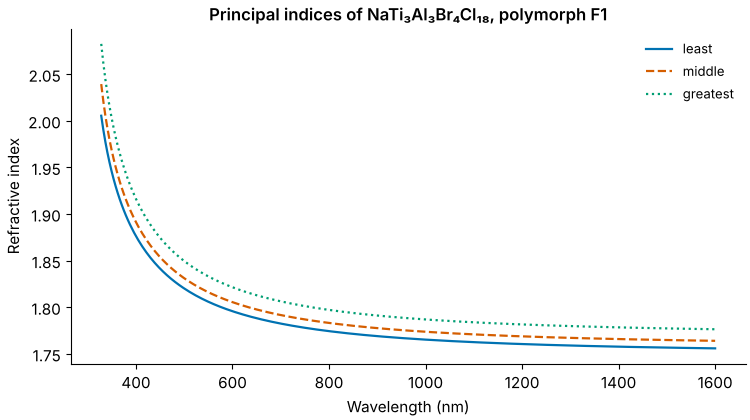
Ordering F1-533 (P1). The three principal refractive indices where the crystal doesn't absorb by direct transitions, moved up by 0.92 eV to HSE06's gap. The lattice's part is left out.

Up to 2.91 eV the mean permittivity fits Sellmeier's form n² = 2.0853 + 1.0106 λ²/(λ² − 0.05224), with λ in µm, and misses by 2.8e-04 as a root mean square. From it come the group index, n − λ dn/dλ, and the dispersion of the group velocity, λ³/(2πc²) d²n/dλ². The lattice's part, which turns the dispersion negative in the infrared, is left out.

| Wavelength (nm) | Index | Group index | Dispersion (fs²/mm) |
| --- | --- | --- | --- |
| 486 | 1.839 | 2.040 | 694 |
| 589 | 1.810 | 1.926 | 443 |
| 656 | 1.799 | 1.887 | 360 |
| 1064 | 1.773 | 1.802 | 173 |
| 1550 | 1.766 | 1.779 | 110 |
| 2500 | 1.762 | 1.767 | 65 |

#### Excitons

The band structure's run gave the edges' curvatures along x, y and z, as inverse masses in units of the free electron's: 0.094, 0.168, 0.000 for holes and 0.010, 0.142, 0.005 for electrons. Their means are 0.087 and 0.052, so the reduced mass is μ = 1/(0.087 + 0.052) = 7.160. With the electronic permittivity ε = 3.10, the hydrogen model binds an exciton by 13.606 eV × μ/ε² = 10166 meV, at a radius of 0.529 Å × ε/μ = 0.2 Å. That radius is under 8 Å, the least at which the model is trusted here, so the number only says that the exciton is tightly bound.

#### As a solar absorber

A film of thickness d with a mirror behind it absorbs the share 1 − exp(−2αd) of each energy in the standard spectrum AM1.5G (ASTM G173, 1000 W/m²), which gives its short-circuit current J. Its dark current is taken as the emission of a perfect absorber with its gap of 3.8795 eV, without spin–orbit coupling, at 300 K: J₀ = 2πq (kT)³ (x² + 2x + 2) exp(−x)/(h³c²) = 4.19e-59 mA/cm², with q the electron's charge and x the gap over kT. So a weak edge lowers the current, and isn't allowed to raise the open-circuit voltage, V = kT ln(J/J₀ + 1)/q. The efficiency is the greatest power on the diode's curve, J × V × the fill factor, over the sunlight's. All the sunlight above the gap would give 0.0 mA/cm² and 0.1%, which is Shockley and Queisser's limit. Defects, reflection and transport are left out.

| Thickness (nm) | J (mA/cm²) | Share of the light above the gap (%) | V (V) | Fill factor | Efficiency (%) |
| --- | --- | --- | --- | --- | --- |
| 50 | 0.00 | 5 | 3.314 | 0.955 | 0.0 |
| 100 | 0.00 | 10 | 3.331 | 0.955 | 0.0 |
| 200 | 0.01 | 19 | 3.347 | 0.955 | 0.0 |
| 500 | 0.01 | 37 | 3.364 | 0.955 | 0.0 |
| 1000 | 0.02 | 54 | 3.373 | 0.955 | 0.1 |
| 2000 | 0.03 | 69 | 3.380 | 0.955 | 0.1 |
| 5000 | 0.03 | 83 | 3.385 | 0.955 | 0.1 |

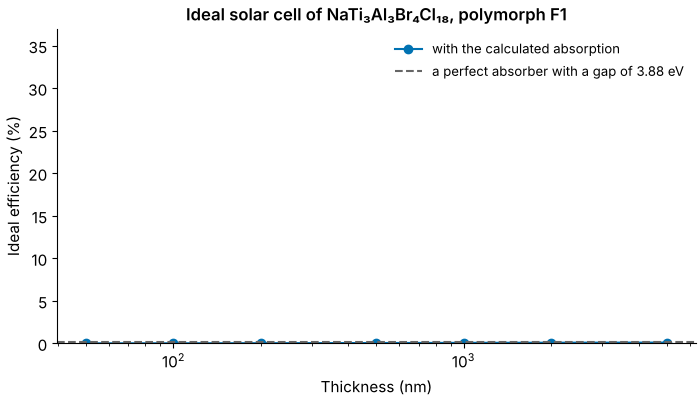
Ordering F1-533 (P1). An ideal solar cell's efficiency against the film's thickness, with two passes of the light and a perfect absorber's dark current.

#### Error bars

Each value was found again from the coarser mesh's spectrum, and with the gap raised by its own error bar. Its error bar is the root of the sum of the two changes' squares. That covers the sampling of the Brillouin zone alone, and not along a₂ and a₃, where both meshes have the same count. The last column has each value with r²SCAN+rVV10's own gap, and so shows how much it hangs on the functional. Neither covers excitons, local fields or the lattice's motion.

|  | Finer mesh | Coarser mesh | Gap raised by its error bar | ± | With no shift |
| --- | --- | --- | --- | --- | --- |
| Mean electronic permittivity after the shift | 3.096 | 3.068 | 3.095 | 0.028 | 3.355 |
| Least principal permittivity | 3.063 | 3.037 | 3.063 | 0.027 | 3.314 |
| Greatest principal permittivity | 3.133 | 3.106 | 3.132 | 0.027 | 3.404 |
| Mean index at 589 nm | 1.8097 | 1.8007 | 1.8095 | 0.0090 | 1.9213 |
| Birefringence at 589 nm without local fields | 0.0260 | 0.0260 | 0.0260 | 0.0000 | 0.0393 |
| Abbe number | 20.1 | 20.3 | 20.1 | 0.2 | 10.5 |
| Energy at which absorption first reaches 1 per µm (eV) | 3.940 | 3.948 | 3.942 | 0.008 | 3.030 |
| Absorption 0.5 eV above the least direct gap (1/µm) | 17.77 | 16.17 | 17.73 | 1.60 | 13.87 |
| Absorption 1 eV above the least direct gap (1/µm) | 23.38 | 20.46 | 23.50 | 2.92 | 18.90 |
| Ideal solar efficiency of a 500 nm film (%) | 0.04 | 0.04 | 0.04 | 0.00 | 3.40 |
| Ideal solar efficiency of a 2 µm film (%) | 0.08 | 0.07 | 0.08 | 0.01 | 4.40 |
| Solar limit of a perfect absorber with the same gap (%) | 0.12 | 0.12 | 0.12 | 0.00 | 5.08 |
| Reflectance at 589 nm (%) | 8.30 | 8.17 | 8.30 | 0.13 | 9.95 |

The error bar of HSE06's gaps is the 0.0017 eV between its two meshes, and covers the mesh alone.

### Ordering F1-216 (P1)

#### Set-up

The cell has 58 atoms, and these vectors in Å, which fix the axes x, y and z and all fractional coordinates: a₁ = (9.2971, 0.0373, 0.0161); a₂ = (-0.4980, 13.0000, -0.0151); a₃ = (-1.1474, -1.5073, 14.4024). The ground state is that of r²SCAN+rVV10 in VASP, at 600 eV on a 2×2×2 mesh, with 412 valence electrons.

```
       N       E                     dE             d eps       ncg     rms          rms(c)
DAV:   1    -0.549976006732E+03   -0.54998E+03   -0.10222E+01  6885   0.169E+01    0.767E+00
DAV:   2    -0.549671881272E+03    0.30413E+00   -0.21267E+00  7770   0.153E+01    0.595E+00
DAV:   3    -0.549269483050E+03    0.40240E+00   -0.44419E-01  7770   0.935E+00    0.348E+00
DAV:   4    -0.549270437409E+03   -0.95436E-03   -0.14086E-01  8070   0.235E+00    0.644E-01
DAV:   5    -0.549269507685E+03    0.92972E-03   -0.43026E-02  7905   0.144E+00    0.528E-01
DAV:   6    -0.549265742597E+03    0.37651E-02   -0.52047E-03  7830   0.663E-01    0.311E-01
DAV:   7    -0.549265534003E+03    0.20859E-03   -0.23455E-03  7935   0.137E-01    0.118E-01
DAV:   8    -0.549265513834E+03    0.20169E-04   -0.15185E-04  5865   0.773E-02    0.633E-02
DAV:   9    -0.549265492083E+03    0.21752E-04   -0.52025E-05  4500   0.674E-02    0.284E-02
DAV:  10    -0.549265486318E+03    0.57648E-05   -0.72546E-05  3600   0.415E-02
   1 F= -.54926549E+03 E0= -.54926549E+03  d E =-.220729E-40
```

Its density was then held while many empty bands were found on other meshes. ε₂ is the sum of the squared dipoles of all the vertical transitions at each energy, integrated by tetrahedra, and ε₁ follows from it by the Kramers–Kronig relation. This treats electrons and holes as independent, so it has no excitons, no local fields and no transitions that need a phonon. These are the optical run's main settings.

```
ENCUT = 600
NBANDS = 679
ISMEAR = -5
SIGMA = 0.03
METAGGA = R2SCAN
LUSE_VDW = True
BPARAM = 11.95
CPARAM = 0.0093
ICHARG = 11
LOPTICS = True
OMEGAMAX = 120
NEDOS = 12001
CSHIFT = 1e-06
```

#### Convergence

On the 2×2×2 mesh VASP's real part begins with the static tensor:

```
  frequency dependent      REAL DIELECTRIC FUNCTION (independent particle, no local field effects) density-density
     E(ev)        X           Y           Z          XY          YZ          ZX
    0.000000    3.391359    3.325156    3.271821    0.034609   -0.029970   -0.001452
```

On the 3×2×2 mesh VASP's real part begins with the static tensor:

```
  frequency dependent      REAL DIELECTRIC FUNCTION (independent particle, no local field effects) density-density
     E(ev)        X           Y           Z          XY          YZ          ZX
    0.000000    3.439945    3.363578    3.307865    0.037983   -0.031988   -0.000608
```

| Mesh | Distinct points | Bands | Complete to (eV) | Least direct gap (eV) | ε₁(0) along x | Along y | Along z | Mean |
| --- | --- | --- | --- | --- | --- | --- | --- | --- |
| 2×2×2 | 8 | 720 | 25.26 | 2.892 | 3.391 | 3.325 | 3.272 | 3.329 |
| 3×2×2 | 8 | 720 | 25.26 | 2.892 | 3.440 | 3.364 | 3.308 | 3.370 |

A run is complete up to its top band's lowest level, measured from the valence top. VASP rounds the number of bands up to suit its processors, so two meshes can have unlike numbers. The finer mesh is the one used from here on. As a check, the static limit was also summed directly from the dipoles at the mesh's points, as ε = 1 + (8π e²/V) Σ w r²/ΔE, where r² is the squared dipole as a mean over x, y and z, with e² = 14.400 eV Å, V = 1741.00 Å³ and w each point's weight with its spins. That gives 3.317, against 3.370 from VASP. Up to 23 eV, where both runs are complete, this sum is 3.286 on the coarser mesh and 3.286 on the finer. The table shows how this sum and the oscillator strengths build up with the transitions' energy.

| Up to (eV) | ε₁(0) so far | Electrons' worth of strength |
| --- | --- | --- |
| 3 | 1.002 | 0.02 |
| 4 | 1.239 | 3.89 |
| 5 | 1.553 | 11.78 |
| 6 | 1.745 | 19.13 |
| 7 | 1.930 | 29.13 |
| 8 | 2.004 | 34.38 |
| 9 | 2.136 | 46.52 |
| 10 | 2.317 | 67.31 |
| 12 | 2.692 | 124.40 |
| 14 | 2.970 | 183.20 |
| 16 | 3.119 | 224.75 |
| 18 | 3.201 | 254.55 |
| 20 | 3.251 | 276.97 |
| 22 | 3.278 | 292.00 |
| 24 | 3.293 | 301.92 |
| 26 | 3.301 | 308.30 |
| 28 | 3.304 | 310.70 |
| 30 | 3.304 | 311.04 |
| all | 3.317 | 334.36 |

A complete set of bands would give about the cell's 412 electrons, so 78 are missing, all in transitions above 25.26 eV. One electron's strength at the energy ΔE adds (4π e² ħ²/mV)/ΔE² = 0.79 eV²/ΔE² to the static permittivity. So the permittivity here is too low, by at most 78 × 0.79/25.26² = 0.10, and by less as far as those transitions lie higher.

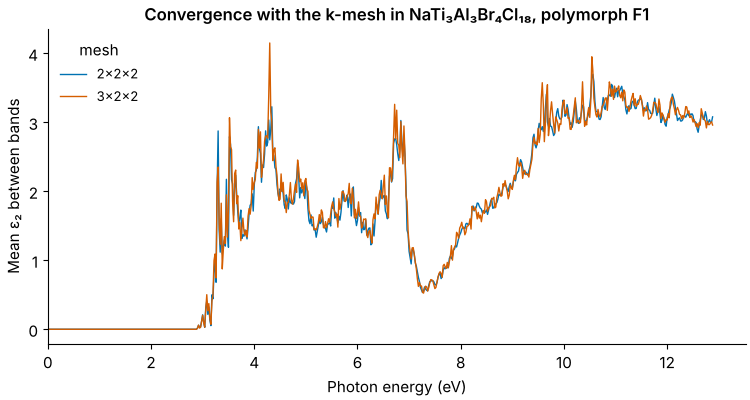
Ordering F1-216 (P1). The mean ε₂ of transitions between bands on each k-mesh, as calculated, with no shift and no further smoothing.

#### The gap

The band edges were sought on the finer mesh and in a further run at the held density, at Γ and at the band edges' own points. These are VASP's levels in eV round the gap, where the edges and the least direct gap lie.

```
 k-point     1 :       0.0000    0.0000    0.0000
  band No.  band energies     occupation
    205      -0.9123      2.00000
    206      -0.8148      2.00000
    207       2.0771      0.00000
    208       2.0844      0.00000
 k-point     2 :       0.3333    0.0000    0.0000
  band No.  band energies     occupation
    205      -0.9119      2.00000
    206      -0.8375      2.00000
    207       2.0753      0.00000
    208       2.0913      0.00000
```

So r²SCAN+rVV10 has the valence top at Γ and the conduction bottom at (0.333, 0, 0), and its gap is 2.0753 − (-0.8148) = 2.890 eV. The least direct gap is 2.892 eV, at Γ.

A semilocal functional tends to make gaps too narrow, so the levels were calculated again in the hybrid HSE06. A gap needs fewer k-points than a spectrum does. It was run at 500 eV on a 2×2×1 mesh, with the band edges' own points added at no weight where the mesh lacks them. r²SCAN was run first with the same settings and no rVV10, to give the starting orbitals and a gap to compare with.

```
 k-point     1 :       0.0000    0.0000    0.0000
  band No.  band energies     occupation
    205      -0.9079      2.00000
    206      -0.8105      2.00000
    207       2.0797      0.00000
    208       2.0863      0.00000
 k-point     2 :       0.5000    0.0000    0.0000
  band No.  band energies     occupation
    205      -0.9083      2.00000
    206      -0.8419      2.00000
    207       2.0775      0.00000
    208       2.0955      0.00000
```

Its gap is 2.0775 − (-0.8105) = 2.888 eV, and its least direct gap among these few points 2.890 eV. The hybrid then took these settings and cycles.

```
ENCUT = 500
NBANDS = 240
GGA = PE
LHFCALC = True
HFSCREEN = 0.20787
PRECFOCK = Fast
```

```
       N       E                     dE             d eps       ncg     rms          rms(c)
DAV:   1    -0.304266641841E+03   -0.30427E+03   -0.66782E+00  3856   0.192E+01    0.142E+01
DAV:   2    -0.304019870728E+03    0.24677E+00   -0.64018E-01  4256   0.532E+00    0.130E+01
DAV:   3    -0.304043394645E+03   -0.23524E-01   -0.25223E-01  4416   0.312E+00    0.106E+01
DAV:   4    -0.304043780903E+03   -0.38626E-03   -0.34425E-02  3744   0.714E-01    0.804E+00
DAV:   5    -0.304034906053E+03    0.88748E-02   -0.78218E-03  2576   0.767E-01    0.601E+00
DAV:   6    -0.304036414081E+03   -0.15080E-02   -0.16971E-02  3216   0.343E-01    0.449E+00
DAV:   7    -0.304035659945E+03    0.75414E-03   -0.81504E-04  1632   0.364E-01    0.336E+00
DAV:   8    -0.304035556174E+03    0.10377E-03   -0.11422E-03  1488   0.204E-01
   1 F= -.30403556E+03 E0= -.30403556E+03  d E =-.206636E-15
```

These are its levels at every point that was run.

```
 k-point     1 :       0.0000    0.0000    0.0000
  band No.  band energies     occupation
    205      -1.3545      2.00000
    206      -1.2552      2.00000
    207       2.5597      0.00000
    208       2.5655      0.00000
 k-point     2 :       0.5000    0.0000    0.0000
  band No.  band energies     occupation
    205      -1.3533      2.00000
    206      -1.2872      2.00000
    207       2.5555      0.00000
    208       2.5750      0.00000
 k-point     3 :       0.0000    0.5000    0.0000
  band No.  band energies     occupation
    205      -1.3752      2.00000
    206      -1.2748      2.00000
    207       2.5663      0.00000
    208       2.5776      0.00000
 k-point     4 :       0.5000    0.5000    0.0000
  band No.  band energies     occupation
    205      -1.3714      2.00000
    206      -1.2865      2.00000
    207       2.5721      0.00000
    208       2.5801      0.00000
 k-point     5 :       0.3333    0.0000    0.0000
  band No.  band energies     occupation
    205      -1.3530      2.00000
    206      -1.2777      2.00000
    207       2.5565      0.00000
    208       2.5727      0.00000
```

The valence top lies at Γ and the conduction bottom at (0.5, 0, 0), so the gap is 2.5555 − (-1.2552) = 3.811 eV. Among these points the least direct gap is 3.815 eV, at Γ. At the same settings the hybrid thus changes the gap by +0.923 eV. Those settings, with no rVV10, a lower cutoff and fewer points, take the gap from r²SCAN+rVV10's 2.890 to 2.888 eV, which no error bar here covers. Against the gap of the spectrum's own bands, HSE06's lies 3.8107 − 2.8901 = 0.9206 eV higher. Moving all their empty levels up by that puts their least direct gap at 2.892 + 0.921 = 3.81 eV.

For an error bar both were run again on a 2×1×1 mesh. First r²SCAN, then HSE06:

```
 k-point     1 :       0.0000    0.0000    0.0000
  band No.  band energies     occupation
    205      -0.9075      2.00000
    206      -0.8104      2.00000
    207       2.0797      0.00000
    208       2.0864      0.00000
 k-point     2 :       0.5000    0.0000    0.0000
  band No.  band energies     occupation
    205      -0.9082      2.00000
    206      -0.8417      2.00000
    207       2.0775      0.00000
    208       2.0956      0.00000
```

```
 k-point     1 :       0.0000    0.0000    0.0000
  band No.  band energies     occupation
    205      -1.3547      2.00000
    206      -1.2553      2.00000
    207       2.5598      0.00000
    208       2.5656      0.00000
 k-point     2 :       0.5000    0.0000    0.0000
  band No.  band energies     occupation
    205      -1.3534      2.00000
    206      -1.2872      2.00000
    207       2.5557      0.00000
    208       2.5751      0.00000
```

Here the gaps are 2.0775 − (-0.8104) = 2.888 eV and 2.5557 − (-1.2553) = 3.811 eV, so the hybrid's change is +0.923 eV. HSE06's gaps on the two meshes differ by |3.8107 − 3.8110| = 0.0003 eV.

Heavy atoms' orbitals make up part of the band edges, so r²SCAN was also run with spinors and spin–orbit coupling, self-consistently on a 2×1×1 mesh with the band edges' own points added. Without the coupling it gave edges that are already printed above. These are the edges with it, where each level holds one electron.

```
 k-point     1 :       0.0000    0.0000    0.0000
  band No.  band energies     occupation
    409      -0.8678      1.00000
    410      -0.8678      1.00000
    411      -0.7620      1.00000
    412      -0.7620      1.00000
    413       2.0806      0.00000
    414       2.0806      0.00000
    415       2.0874      0.00000
    416       2.0875      0.00000
 k-point     2 :       0.5000    0.0000    0.0000
  band No.  band energies     occupation
    409      -0.8488      1.00000
    410      -0.8487      1.00000
    411      -0.7751      1.00000
    412      -0.7751      1.00000
    413       2.0785      0.00000
    414       2.0785      0.00000
    415       2.0965      0.00000
    416       2.0965      0.00000
```

The gap goes from 2.0775 − (-0.8104) = 2.888 eV to 2.0785 − (-0.7620) = 2.841 eV, a change of -0.047 eV. Added to HSE06's gap, that gives 3.76 eV. The spectrum below leaves the coupling out.

#### Which transitions are allowed

A transition's oscillator strength along an axis is f = ΔE |r|² / (ħ²/2m), with r the dipole between its two states, read from VASP's file WAVEDER. It is added up over degenerate levels, for one spin. ħ²/2m is 3.810 eV Å². Here and below, physical constants are CODATA's. V1 is the highest filled band and C1 the lowest empty one. Here a transition counts as allowed if f reaches 0.05 along some axis, as forbidden if it stays under 0.001, and as weak in between. These are the lowest at the points of the further run, among those from at most the 11 highest filled bands to at most the 7 lowest empty ones, with r²SCAN+rVV10's own energies.

At Γ:

| ΔE (eV) | From | To | r² along x, y, z (Å²) | f along x | f along y | f along z | Kind |
| --- | --- | --- | --- | --- | --- | --- | --- |
| 2.892 | V1 (Br p 85% and Cl p 11%) | C1 (Ti d 90%) | 0.0009, 0.0002, 0.0053 | 0.0007 | 0.0001 | 0.0040 | weak |
| 2.899 | V1 (Br p 85% and Cl p 11%) | C2 (Ti d 90%) | 0.0020, 0.0007, 0.0001 | 0.0015 | 0.0006 | 0.0001 | weak |
| 2.954 | V1 (Br p 85% and Cl p 11%) | C3 (Ti d 88%) | 0.0062, 0.0095, 0.0021 | 0.0048 | 0.0073 | 0.0016 | weak |
| 2.981 | V1 (Br p 85% and Cl p 11%) | C4 (Ti d 88%) | 0.0001, 0.0014, 0.0000 | 0.0001 | 0.0011 | 0.0000 | weak |
| 2.989 | V2 (Br p 86% and Cl p 12%) | C1 (Ti d 90%) | 0.0009, 0.0003, 0.0047 | 0.0007 | 0.0002 | 0.0037 | weak |
| 2.997 | V2 (Br p 86% and Cl p 12%) | C2 (Ti d 90%) | 0.0063, 0.0030, 0.0013 | 0.0050 | 0.0024 | 0.0010 | weak |
| 3.051 | V2 (Br p 86% and Cl p 12%) | C3 (Ti d 88%) | 0.0083, 0.0003, 0.0005 | 0.0066 | 0.0002 | 0.0004 | weak |
| 3.063 | V3 (Br p 83% and Cl p 14%) | C1 (Ti d 90%) | 0.0006, 0.0005, 0.0003 | 0.0005 | 0.0004 | 0.0003 | forbidden |
| 3.070 | V3 (Br p 83% and Cl p 14%) | C2 (Ti d 90%) | 0.0014, 0.0001, 0.0003 | 0.0012 | 0.0001 | 0.0002 | weak |
| 3.079 | V2 (Br p 86% and Cl p 12%) | C4 (Ti d 88%) | 0.0107, 0.0042, 0.0118 | 0.0087 | 0.0034 | 0.0096 | weak |
| 3.120 | V4 (Br p 77% and Cl p 21%) | C1 (Ti d 90%) | 0.0002, 0.0006, 0.0016 | 0.0002 | 0.0005 | 0.0013 | weak |
| 3.125 | V3 (Br p 83% and Cl p 14%) | C3 (Ti d 88%) | 0.0178, 0.0312, 0.0260 | 0.0146 | 0.0256 | 0.0213 | weak |

At (0.333, 0, 0):

| ΔE (eV) | From | To | r² along x, y, z (Å²) | f along x | f along y | f along z | Kind |
| --- | --- | --- | --- | --- | --- | --- | --- |
| 2.913 | V1 (Br p 87%) | C1 (Ti d 90%) | 0.0074, 0.0002, 0.0046 | 0.0057 | 0.0002 | 0.0035 | weak |
| 2.929 | V1 (Br p 87%) | C2 (Ti d 89% and Cl p 10%) | 0.0003, 0.0005, 0.0005 | 0.0002 | 0.0004 | 0.0004 | forbidden |
| 2.983 | V1 (Br p 87%) | C3 (Ti d 88%) | 0.0016, 0.0047, 0.0034 | 0.0013 | 0.0037 | 0.0027 | weak |
| 2.987 | V2 (Br p 87% and Cl p 10%) | C1 (Ti d 90%) | 0.0171, 0.0007, 0.0003 | 0.0134 | 0.0005 | 0.0002 | weak |
| 3.003 | V2 (Br p 87% and Cl p 10%) | C2 (Ti d 89% and Cl p 10%) | 0.0023, 0.0006, 0.0050 | 0.0018 | 0.0005 | 0.0040 | weak |
| 3.009 | V1 (Br p 87%) | C4 (Ti d 88%) | 0.0054, 0.0023, 0.0028 | 0.0043 | 0.0018 | 0.0022 | weak |
| 3.026 | V3 (Br p 84% and Cl p 14%) | C1 (Ti d 90%) | 0.0013, 0.0001, 0.0002 | 0.0010 | 0.0001 | 0.0001 | weak |
| 3.042 | V3 (Br p 84% and Cl p 14%) | C2 (Ti d 89% and Cl p 10%) | 0.0046, 0.0110, 0.0006 | 0.0037 | 0.0088 | 0.0005 | weak |
| 3.057 | V2 (Br p 87% and Cl p 10%) | C3 (Ti d 88%) | 0.0020, 0.0026, 0.0027 | 0.0016 | 0.0021 | 0.0022 | weak |
| 3.084 | V2 (Br p 87% and Cl p 10%) | C4 (Ti d 88%) | 0.0210, 0.0042, 0.0046 | 0.0170 | 0.0034 | 0.0037 | weak |
| 3.095 | V3 (Br p 84% and Cl p 14%) | C3 (Ti d 88%) | 0.0096, 0.0413, 0.0122 | 0.0078 | 0.0336 | 0.0099 | weak |
| 3.108 | V4 (Br p 78% and Cl p 18%) | C1 (Ti d 90%) | 0.0038, 0.0014, 0.0009 | 0.0031 | 0.0012 | 0.0007 | weak |

The lowest transition, at Γ, goes from Br p 85% and Cl p 11% to Ti d 90%. It is weak, with f = 0.004 along z. The lowest allowed one at the points listed lies 0.313 eV higher, at Γ.

#### The spectrum

These are rows of VASP's imaginary part, every 0.1 eV and then every 0.5, on the 3×2×2 mesh, from just under the gap, before any shift.

```
  frequency dependent IMAGINARY DIELECTRIC FUNCTION (independent particle, no local field effects) density-density
     E(ev)      X         Y         Z        XY        YZ        ZX
    2.600000    0.000000    0.000000    0.000000    0.000000    0.000000    0.000000
    2.700000    0.000000    0.000000    0.000000    0.000000    0.000000    0.000000
    2.800000    0.000000    0.000000    0.000000    0.000000    0.000000    0.000000
    2.900000    0.015799    0.001847    0.021054    0.002144   -0.002724   -0.014041
    3.000000    0.389881    0.111389    0.176110    0.161605   -0.066929   -0.117316
    3.100000    0.110355    0.296943    0.083598    0.165893   -0.151115   -0.079213
    3.200000    0.906376    0.225809    0.434806    0.189785    0.075125    0.184791
    3.300000    4.277656    1.079886    1.109286    0.597121   -0.196636    1.182523
    3.400000    0.756196    1.881147    0.695732   -0.273562   -0.632470    0.105534
    3.500000    1.350097    1.439254    0.677497    0.362557   -0.210627   -0.109462
    3.600000    0.878373    0.550709    0.670619   -0.060369   -0.126480   -0.106337
    3.700000    1.586535    1.007455    1.219470    0.396220   -0.092476   -0.260348
    3.800000    2.022746    1.520124    1.279567    0.764553   -0.207940   -0.096427
    3.900000    1.776612    1.911988    1.373514    0.438389    0.125060   -0.238376
    4.000000    2.686399    1.926139    2.027942    0.336335    0.487899    0.288281
    4.100000    1.506767    1.990906    1.719384    0.008724    0.248690    0.143137
    4.200000    2.604931    2.060226    2.463387    0.449866    0.099016    0.423128
    4.300000    6.202229    4.423919    4.251060    0.539796   -0.569650   -1.661496
    4.400000    2.889229    2.904173    2.221208   -0.719044   -0.512847    0.358627
    4.500000    1.606557    1.944746    1.821809   -0.219177    0.049375   -0.362876
    4.600000    1.575925    2.017135    2.073848    0.010398   -0.016719   -0.107275
    4.700000    1.805036    2.902858    2.348523    0.412830    0.598872    0.161842
    4.800000    1.425093    3.106574    1.914137   -0.128308    0.339078   -0.189910
    4.900000    2.053916    2.101568    2.611075    0.030400    0.040714   -0.042312
    5.000000    2.016645    2.453646    1.953213   -0.125649   -0.403496    0.043600
    5.100000    1.565503    1.676170    1.692725    0.105576   -0.245191    0.142075
    5.200000    1.393827    1.359421    1.275274    0.369650    0.044855    0.098766
    5.300000    1.565307    2.367088    1.392885    0.408303    0.181037    0.092765
    5.400000    1.387851    1.504621    1.299445    0.166770   -0.136111    0.022629
    5.500000    2.300173    1.981649    1.169493   -0.226362   -0.231986    0.103068
    5.600000    2.882458    1.461203    1.205827   -0.052104   -0.106565    0.000804
    5.700000    2.193137    1.728504    2.472603   -0.221881   -0.254480    0.340510
    5.800000    2.021181    2.183680    1.519597   -0.194460   -0.401576   -0.017561
    5.900000    2.249350    2.371593    1.956327    0.344324   -0.302185    0.008089
    6.000000    1.474085    1.926648    1.748158    0.308310    0.005169   -0.193669
    6.100000    1.159928    1.947782    1.407013    0.277801    0.041828    0.130389
    6.200000    1.295116    1.232591    1.227319    0.140054    0.324727    0.019227
    6.300000    1.983460    1.468540    2.160388   -0.317593    0.225751   -0.130672
    6.400000    1.161825    1.260794    1.912366   -0.223530   -0.034325   -0.059769
    6.500000    1.723463    1.778122    2.227996   -0.092547    0.079831   -0.433615
    6.600000    1.511974    1.446896    1.712528    0.192761    0.139014   -0.003970
    6.700000    3.974709    2.500675    2.739428   -0.188402   -0.265127    0.241810
    6.800000    2.300717    2.850299    2.814665    0.488078   -0.081914   -0.005673
    6.900000    2.298958    2.706303    3.413133   -0.082092    0.168035   -0.094165
    7.000000    0.701894    1.335279    1.404636    0.143721    0.358164    0.064478
    7.100000    0.897337    0.861168    1.462201   -0.084431   -0.024152    0.096938
    7.200000    0.535002    0.653748    0.881842   -0.032632   -0.071730   -0.069035
    7.300000    0.570205    0.549160    0.678743   -0.054609    0.120259    0.013554
    7.400000    0.614833    0.661812    0.789868   -0.027129   -0.069246    0.011784
    7.500000    0.564115    0.544236    0.631591   -0.010821    0.023065   -0.022942
    7.600000    0.871425    0.900879    0.804377   -0.010862    0.164606    0.005028
    7.700000    1.139345    0.731500    0.869472   -0.040212    0.208340   -0.121588
    7.800000    1.000069    1.052620    0.986112   -0.118331    0.163734   -0.101668
    7.900000    1.120872    1.155265    1.360552   -0.085619    0.166832   -0.042017
    8.000000    1.246295    1.734222    1.614789   -0.162089    0.410098   -0.079279
    8.100000    1.291835    1.533663    1.404707   -0.190878    0.139899   -0.023857
    8.200000    1.287178    1.540188    1.404647   -0.272881    0.191579   -0.150792
    8.300000    1.506132    1.932156    1.768237   -0.298437    0.117744   -0.203893
    8.400000    1.696382    1.327072    1.609584   -0.203182    0.055440   -0.082741
    8.500000    1.764148    1.764238    2.181558   -0.167060   -0.028128    0.051852
    8.600000    1.754792    1.795159    2.207936    0.024079    0.051808    0.164946
    8.700000    1.870836    1.970593    2.050723   -0.095347    0.044503    0.170217
    8.800000    1.998193    1.825490    1.941591   -0.149379    0.066925    0.100542
    8.900000    2.110660    1.875116    2.173495   -0.177509    0.109534    0.038442
    9.000000    1.972104    2.065411    1.959621   -0.173402    0.065048    0.086129
    9.100000    2.676901    2.695889    2.275479    0.059220    0.082567    0.412939
    9.200000    2.117469    2.175687    2.200201   -0.136800    0.026285    0.226148
    9.300000    2.203973    2.166497    2.213886   -0.014930    0.025585   -0.060808
    9.400000    2.804542    2.753219    2.488575    0.160336    0.191002    0.018269
    9.500000    2.850086    3.613381    2.919401    0.564124    0.286049    0.082977
    9.600000    3.108539    4.351567    3.113314    0.851339   -0.211412   -0.196014
    9.700000    2.574953    2.898954    2.567058    0.170203    0.121670    0.043857
    9.800000    2.918982    3.112096    3.150349    0.298313    0.098853    0.037273
    9.900000    2.990508    2.680655    2.869356   -0.125732    0.153961    0.022880
   10.000000    3.984576    2.854665    2.947118   -0.038743    0.085614   -0.013234
   10.100000    3.509044    2.993609    2.804630   -0.061335   -0.061260   -0.013622
   10.200000    3.743230    3.204944    2.958576   -0.054076   -0.204177   -0.103357
   10.300000    3.115217    3.238373    2.692604   -0.294401    0.060014    0.123962
   10.400000    3.025014    2.882436    2.670225   -0.159676   -0.037470    0.147881
   10.500000    3.060514    3.217648    2.807017   -0.214662   -0.199287    0.188196
   10.600000    3.444593    3.113536    3.201971   -0.175433   -0.085418    0.210633
   10.700000    3.134768    3.151547    2.882335   -0.146678   -0.030957    0.011118
   10.800000    3.438895    3.405012    3.225513   -0.137283    0.037256    0.053071
   10.900000    3.795467    3.686184    3.368190   -0.184233   -0.211638   -0.045943
   11.000000    3.640582    3.494105    3.299819   -0.233815    0.134430    0.127235
   11.100000    3.112224    3.266776    3.443627   -0.028540   -0.268030    0.046448
   11.200000    3.341793    3.182759    3.132568    0.005699    0.114459    0.081605
   11.300000    3.026939    3.377017    3.520660    0.010780   -0.085594   -0.074107
   11.400000    3.182998    3.202198    3.174923    0.112601   -0.013740   -0.017129
   11.500000    3.175596    3.449435    3.277569    0.096004   -0.012864   -0.020733
   11.600000    3.192208    3.130661    3.454470   -0.094035    0.079443   -0.088379
   11.700000    3.195821    3.182553    2.993605   -0.051722   -0.093597   -0.081259
   11.800000    3.130307    3.245313    3.040408   -0.133916    0.040352    0.142656
   11.900000    3.276346    3.263227    3.122926   -0.030074   -0.120755    0.090884
   12.000000    3.006271    3.046008    3.003012    0.149611   -0.046070    0.038247
   12.100000    3.764937    3.170229    3.299751    0.250336   -0.162858   -0.224859
   12.200000    3.229807    3.011060    3.019410    0.224918   -0.110649   -0.126465
   12.300000    2.988841    3.081173    3.365490    0.117861    0.063038   -0.056971
   12.400000    3.011224    3.038809    3.185655    0.095924   -0.117610    0.059913
   12.500000    2.993881    2.764146    3.060374   -0.007485   -0.094886    0.078889
   12.600000    2.905060    2.890485    2.826787   -0.001226   -0.118100    0.006553
   12.700000    3.097182    3.062693    3.178573    0.188812    0.058005    0.007776
   12.800000    2.911187    2.742228    2.997438    0.089933    0.052159    0.012789
   13.000000    3.021500    2.827105    3.257270    0.084338   -0.100973    0.063748
   13.500000    2.618686    2.700956    2.748088    0.053286   -0.042548    0.008778
   14.000000    2.402694    2.428230    2.199712    0.027661   -0.049041   -0.025104
   14.500000    1.858175    1.834885    1.899938    0.079137   -0.015544   -0.001755
   15.000000    1.473849    1.699189    1.625676    0.038446   -0.019203   -0.064459
   15.500000    1.362356    1.550001    1.526097   -0.035698    0.103342   -0.049418
   16.000000    1.251428    1.281125    1.336689    0.014684    0.012117   -0.053647
   16.500000    1.189053    1.284669    1.275792   -0.002432   -0.011281   -0.017486
   17.000000    1.004629    0.984909    0.976794   -0.015800   -0.058026    0.000731
   17.500000    0.942275    1.075530    0.989572   -0.003441    0.026796   -0.017829
   18.000000    0.938569    0.917353    0.908202   -0.032240   -0.025488    0.034019
   18.500000    0.792733    0.743353    0.781734   -0.025761   -0.020694    0.018672
   19.000000    0.729496    0.694613    0.746861   -0.008232    0.006667    0.030895
   19.500000    0.630224    0.681419    0.732733   -0.009059    0.004136    0.017090
   20.000000    0.580632    0.598214    0.573957   -0.009483    0.007698    0.002815
   20.500000    0.530305    0.560192    0.496584    0.020478    0.004184   -0.017286
   21.000000    0.460542    0.452652    0.447985    0.009262   -0.001703    0.033504
   21.500000    0.370585    0.372058    0.383992   -0.006658    0.008552    0.003074
   22.000000    0.366989    0.342919    0.363375    0.000939   -0.003743   -0.010841
   22.500000    0.297998    0.305510    0.285747    0.001561   -0.001328   -0.010724
   23.000000    0.262695    0.258347    0.259253    0.007376   -0.007517   -0.007354
   23.500000    0.242338    0.223389    0.239071    0.009329    0.000580    0.008320
   24.000000    0.219800    0.197520    0.198829   -0.002670    0.001925    0.004717
```

Every transition under 30 eV was moved up by the 0.921 eV that brings the gap to HSE06's, with its dipole kept, and ε₁ was found again. That takes the mean static permittivity from 3.37 to 3.11, with principal values from 3.05 to 3.17.

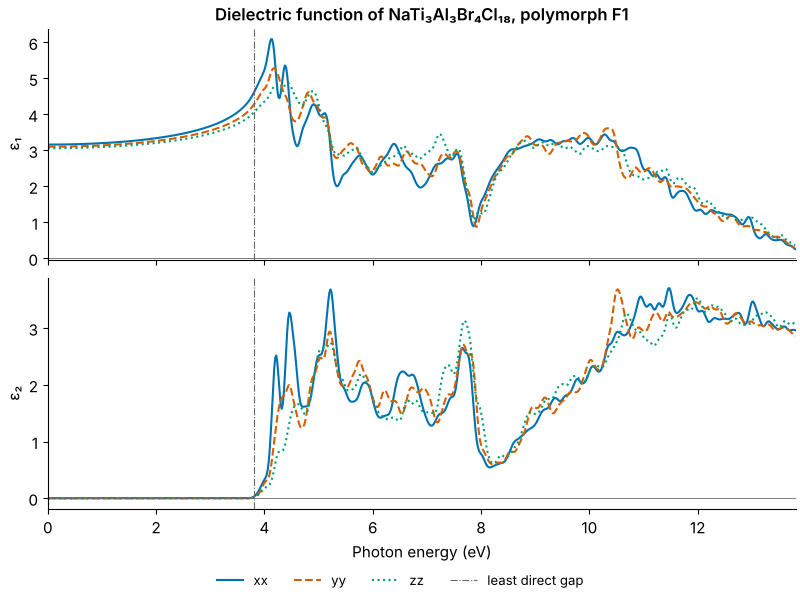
Ordering F1-216 (P1). The real (top) and imaginary (bottom) diagonal parts of the dielectric tensor from independent transitions in r²SCAN+rVV10, moved up by 0.92 eV to HSE06's gap, smoothed by 0.05 eV.

The table gives the tensor that results, in the axes above, each value as a mean over 0.02 eV. The complex index is n + ik = √ε, the absorption coefficient is α = 4πk/λ, and the reflectance face on is |(√ε − 1)/(√ε + 1)|². In the table n, k and α are those of the mean of the tensor's diagonal, and R is the mean over its three principal polarisations.

| Energy (eV) | ε₁ xx | ε₁ yy | ε₁ zz | ε₁ xy | ε₁ xz | ε₁ yz | ε₂ xx | ε₂ yy | ε₂ zz | ε₂ xy | ε₂ xz | ε₂ yz | n | k | α (1/µm) | R (%) |
| --- | --- | --- | --- | --- | --- | --- | --- | --- | --- | --- | --- | --- | --- | --- | --- | --- |
| 0.0 | 3.16 | 3.10 | 3.06 | 0.03 | 0.00 | -0.02 | 0.00 | 0.00 | 0.00 | 0.00 | 0.00 | 0.00 | 1.763 | 0.000 | 0.00 | 7.6 |
| 0.5 | 3.17 | 3.11 | 3.07 | 0.03 | 0.00 | -0.02 | 0.00 | 0.00 | 0.00 | 0.00 | 0.00 | 0.00 | 1.765 | 0.000 | 0.00 | 7.7 |
| 1.0 | 3.20 | 3.14 | 3.09 | 0.03 | 0.00 | -0.03 | 0.00 | 0.00 | 0.00 | 0.00 | 0.00 | 0.00 | 1.773 | 0.000 | 0.00 | 7.8 |
| 1.5 | 3.25 | 3.19 | 3.14 | 0.03 | 0.00 | -0.03 | 0.00 | 0.00 | 0.00 | 0.00 | 0.00 | 0.00 | 1.787 | 0.000 | 0.00 | 8.0 |
| 2.0 | 3.34 | 3.26 | 3.21 | 0.04 | 0.00 | -0.03 | 0.00 | 0.00 | 0.00 | 0.00 | 0.00 | 0.00 | 1.808 | 0.000 | 0.00 | 8.3 |
| 2.5 | 3.47 | 3.37 | 3.31 | 0.05 | 0.00 | -0.04 | 0.00 | 0.00 | 0.00 | 0.00 | 0.00 | 0.00 | 1.839 | 0.000 | 0.00 | 8.7 |
| 2.9 | 3.62 | 3.51 | 3.43 | 0.06 | 0.00 | -0.05 | 0.00 | 0.00 | 0.00 | 0.00 | 0.00 | 0.00 | 1.876 | 0.000 | 0.00 | 9.3 |
| 3.0 | 3.67 | 3.55 | 3.46 | 0.07 | 0.00 | -0.05 | 0.00 | 0.00 | 0.00 | 0.00 | 0.00 | 0.00 | 1.888 | 0.000 | 0.00 | 9.4 |
| 3.1 | 3.73 | 3.60 | 3.51 | 0.07 | 0.00 | -0.06 | 0.00 | 0.00 | 0.00 | 0.00 | 0.00 | 0.00 | 1.900 | 0.000 | 0.00 | 9.6 |
| 3.2 | 3.79 | 3.65 | 3.55 | 0.08 | 0.00 | -0.06 | 0.00 | 0.00 | 0.00 | 0.00 | 0.00 | 0.00 | 1.914 | 0.000 | 0.00 | 9.8 |
| 3.3 | 3.87 | 3.71 | 3.60 | 0.08 | 0.00 | -0.07 | 0.00 | 0.00 | 0.00 | 0.00 | 0.00 | 0.00 | 1.930 | 0.000 | 0.00 | 10.1 |
| 3.4 | 3.95 | 3.78 | 3.66 | 0.09 | 0.00 | -0.08 | 0.00 | 0.00 | 0.00 | 0.00 | 0.00 | 0.00 | 1.949 | 0.000 | 0.00 | 10.3 |
| 3.5 | 4.05 | 3.86 | 3.73 | 0.11 | 0.00 | -0.09 | 0.00 | 0.00 | 0.00 | 0.00 | 0.00 | 0.00 | 1.970 | 0.000 | 0.00 | 10.7 |
| 3.6 | 4.18 | 3.96 | 3.81 | 0.13 | 0.00 | -0.10 | 0.00 | 0.00 | 0.00 | 0.00 | 0.00 | 0.00 | 1.995 | 0.000 | 0.00 | 11.0 |
| 3.7 | 4.34 | 4.08 | 3.91 | 0.15 | -0.01 | -0.12 | 0.00 | 0.00 | 0.00 | 0.00 | 0.00 | 0.00 | 2.027 | 0.000 | 0.00 | 11.5 |
| 3.8 | 4.58 | 4.25 | 4.05 | 0.20 | -0.03 | -0.16 | 0.00 | 0.00 | 0.00 | 0.00 | 0.00 | 0.00 | 2.072 | 0.000 | 0.00 | 12.2 |
| 3.9 | 4.99 | 4.49 | 4.24 | 0.31 | -0.03 | -0.22 | 0.13 | 0.13 | 0.07 | 0.10 | -0.06 | -0.08 | 2.139 | 0.026 | 1.02 | 13.1 |
| 4.0 | 5.19 | 4.71 | 4.35 | 0.34 | 0.02 | -0.25 | 0.68 | 0.43 | 0.38 | 0.44 | -0.42 | -0.34 | 2.182 | 0.113 | 4.60 | 14.0 |
| 4.1 | 6.28 | 5.12 | 4.62 | 0.53 | 0.25 | -0.19 | 0.45 | 0.37 | 0.39 | 0.22 | -0.23 | -0.32 | 2.312 | 0.087 | 3.61 | 15.6 |
| 4.2 | 6.68 | 5.52 | 4.98 | -0.13 | 0.71 | -0.33 | 4.20 | 1.33 | 0.75 | 1.67 | 0.91 | 0.21 | 2.431 | 0.431 | 18.33 | 19.1 |
| 4.3 | 4.21 | 4.65 | 4.30 | -0.16 | -0.68 | 0.05 | 0.96 | 1.20 | 0.55 | -0.34 | 0.28 | -0.40 | 2.105 | 0.214 | 9.35 | 13.2 |
| 4.4 | 5.62 | 4.34 | 4.77 | 0.15 | -0.22 | 0.22 | 1.83 | 1.22 | 1.02 | -0.15 | -0.19 | 0.04 | 2.236 | 0.303 | 13.51 | 15.3 |
| 4.5 | 3.00 | 3.36 | 4.66 | 0.40 | 0.37 | 0.50 | 2.42 | 1.51 | 1.70 | 0.27 | -0.53 | -0.78 | 1.975 | 0.476 | 21.71 | 13.7 |
| 4.6 | 2.76 | 3.66 | 4.39 | 0.04 | -0.34 | 0.16 | 2.32 | 1.85 | 1.63 | 0.27 | 0.09 | -0.19 | 1.961 | 0.493 | 22.99 | 13.3 |
| 4.7 | 3.80 | 4.17 | 4.04 | 0.04 | 0.25 | 0.63 | 1.76 | 1.32 | 1.74 | 0.69 | -0.20 | -0.13 | 2.039 | 0.394 | 18.76 | 13.4 |
| 4.8 | 3.98 | 4.95 | 4.50 | 0.00 | -0.25 | 0.44 | 1.56 | 1.64 | 1.69 | 0.33 | -0.03 | 0.02 | 2.150 | 0.379 | 18.46 | 14.5 |
| 4.9 | 4.45 | 4.07 | 4.59 | -0.21 | 0.09 | 0.21 | 2.12 | 2.04 | 1.92 | -0.04 | 0.16 | 0.07 | 2.143 | 0.474 | 23.52 | 15.1 |
| 5.0 | 3.90 | 4.57 | 4.29 | -0.33 | -0.04 | 0.24 | 3.02 | 2.57 | 3.05 | 0.28 | -0.03 | 0.33 | 2.167 | 0.664 | 33.67 | 17.3 |
| 5.1 | 4.39 | 3.94 | 3.84 | 0.05 | -0.03 | 0.24 | 2.44 | 2.08 | 2.82 | 0.28 | 0.28 | 0.08 | 2.097 | 0.583 | 30.15 | 15.6 |
| 5.2 | 4.40 | 3.73 | 3.91 | -0.44 | -0.85 | -0.26 | 4.31 | 2.99 | 2.75 | 0.43 | 0.23 | -0.03 | 2.150 | 0.779 | 41.07 | 18.5 |
| 5.3 | 2.11 | 3.09 | 2.87 | -0.35 | 0.10 | -0.08 | 2.76 | 2.56 | 2.48 | -0.24 | -0.07 | 0.09 | 1.794 | 0.725 | 38.93 | 14.0 |
| 5.4 | 2.08 | 3.02 | 2.88 | -0.11 | -0.14 | 0.16 | 1.80 | 1.83 | 1.98 | -0.28 | -0.20 | 0.08 | 1.719 | 0.544 | 29.79 | 10.6 |
| 5.5 | 2.15 | 3.01 | 2.77 | 0.13 | 0.21 | -0.05 | 1.93 | 2.02 | 1.66 | -0.11 | -0.29 | 0.02 | 1.714 | 0.545 | 30.39 | 10.8 |
| 5.6 | 2.59 | 3.45 | 3.09 | 0.02 | 0.20 | 0.35 | 1.66 | 2.25 | 1.94 | -0.04 | 0.00 | 0.10 | 1.824 | 0.534 | 30.31 | 11.6 |
| 5.7 | 2.67 | 3.37 | 3.17 | -0.07 | 0.17 | 0.08 | 1.74 | 2.26 | 2.04 | -0.16 | -0.08 | 0.18 | 1.836 | 0.548 | 31.68 | 11.9 |
| 5.8 | 2.86 | 2.28 | 2.81 | -0.09 | 0.13 | -0.06 | 2.11 | 2.18 | 2.14 | 0.09 | 0.03 | 0.05 | 1.741 | 0.616 | 36.20 | 11.8 |
| 5.9 | 2.70 | 2.56 | 2.71 | -0.20 | 0.25 | -0.17 | 2.00 | 2.31 | 2.12 | -0.02 | -0.14 | -0.13 | 1.742 | 0.616 | 36.81 | 11.8 |
| 6.0 | 2.26 | 2.46 | 2.33 | -0.05 | 0.13 | 0.00 | 1.64 | 1.85 | 1.53 | -0.02 | 0.11 | -0.29 | 1.617 | 0.516 | 31.39 | 9.1 |
| 6.1 | 2.58 | 2.69 | 2.49 | 0.06 | 0.10 | 0.09 | 1.41 | 1.35 | 1.61 | 0.16 | 0.02 | -0.07 | 1.667 | 0.437 | 27.03 | 8.7 |
| 6.2 | 2.78 | 2.87 | 2.65 | -0.14 | 0.06 | 0.09 | 1.43 | 1.92 | 1.35 | 0.21 | 0.22 | -0.04 | 1.724 | 0.454 | 28.55 | 9.6 |
| 6.3 | 2.95 | 2.55 | 2.83 | -0.14 | -0.09 | -0.02 | 1.45 | 1.78 | 1.45 | -0.01 | 0.08 | -0.24 | 1.726 | 0.451 | 28.82 | 9.7 |
| 6.4 | 3.43 | 2.79 | 2.74 | -0.16 | -0.06 | -0.09 | 1.91 | 1.61 | 1.47 | -0.19 | 0.14 | -0.07 | 1.789 | 0.465 | 30.17 | 10.5 |
| 6.5 | 2.88 | 2.50 | 2.96 | -0.16 | 0.05 | -0.07 | 2.31 | 1.44 | 1.18 | -0.10 | 0.04 | -0.07 | 1.734 | 0.474 | 31.23 | 10.0 |
| 6.6 | 2.44 | 3.12 | 3.35 | -0.27 | 0.08 | -0.03 | 2.09 | 1.65 | 1.70 | -0.08 | 0.12 | -0.38 | 1.796 | 0.505 | 33.78 | 11.2 |
| 6.7 | 2.54 | 2.88 | 2.80 | -0.06 | -0.18 | 0.12 | 2.08 | 2.06 | 1.47 | -0.02 | 0.10 | -0.40 | 1.740 | 0.537 | 36.47 | 10.9 |
| 6.8 | 2.17 | 2.76 | 2.86 | 0.05 | -0.12 | 0.25 | 1.75 | 1.88 | 1.84 | 0.00 | -0.14 | -0.29 | 1.698 | 0.536 | 36.93 | 10.4 |
| 6.9 | 1.90 | 2.71 | 2.84 | -0.09 | 0.12 | 0.37 | 1.49 | 2.03 | 1.31 | 0.16 | -0.20 | -0.11 | 1.649 | 0.488 | 34.15 | 9.3 |
| 7.0 | 2.03 | 2.39 | 2.91 | -0.21 | 0.23 | 0.40 | 1.29 | 1.71 | 1.42 | 0.16 | 0.13 | -0.10 | 1.627 | 0.453 | 32.12 | 8.6 |
| 7.1 | 2.46 | 2.12 | 2.83 | -0.30 | -0.09 | 0.17 | 1.20 | 1.51 | 1.43 | -0.01 | 0.00 | 0.44 | 1.627 | 0.424 | 30.49 | 8.1 |
| 7.2 | 2.68 | 2.68 | 3.56 | -0.41 | -0.13 | -0.02 | 1.40 | 1.03 | 1.33 | -0.21 | -0.01 | 0.28 | 1.761 | 0.356 | 25.94 | 9.1 |
| 7.3 | 2.56 | 2.84 | 3.19 | -0.06 | -0.10 | -0.24 | 1.52 | 1.65 | 2.13 | -0.42 | 0.17 | 0.36 | 1.765 | 0.501 | 37.04 | 10.7 |
| 7.4 | 2.89 | 2.69 | 3.08 | 0.32 | -0.27 | -0.02 | 1.56 | 1.87 | 2.25 | -0.37 | -0.14 | 0.15 | 1.779 | 0.533 | 39.94 | 11.3 |
| 7.5 | 2.56 | 2.84 | 2.82 | 0.18 | 0.32 | -0.09 | 1.41 | 1.81 | 1.88 | -0.02 | -0.05 | 0.09 | 1.728 | 0.492 | 37.38 | 10.1 |
| 7.6 | 3.36 | 2.93 | 3.20 | -0.05 | -0.10 | -0.43 | 2.17 | 2.57 | 2.34 | 0.03 | 0.32 | -0.04 | 1.885 | 0.625 | 48.15 | 13.6 |
| 7.7 | 1.89 | 1.81 | 1.98 | 0.13 | 0.03 | 0.70 | 2.32 | 2.73 | 3.07 | 0.32 | -0.22 | -0.36 | 1.612 | 0.840 | 65.57 | 14.7 |
| 7.8 | 0.99 | 2.06 | 1.71 | -0.09 | -0.03 | 0.30 | 2.32 | 2.28 | 2.61 | 0.08 | 0.17 | 0.16 | 1.496 | 0.804 | 63.55 | 13.3 |
| 7.9 | 0.74 | 0.54 | 1.14 | -0.02 | 0.23 | 0.15 | 0.80 | 2.03 | 1.51 | 0.31 | -0.08 | 0.53 | 1.109 | 0.652 | 52.19 | 8.8 |
| 8.0 | 1.69 | 1.46 | 1.15 | -0.12 | 0.05 | -0.12 | 0.87 | 0.85 | 1.83 | -0.11 | 0.16 | 0.01 | 1.283 | 0.461 | 37.39 | 5.9 |
| 8.1 | 1.89 | 1.67 | 1.45 | -0.10 | -0.02 | -0.01 | 0.49 | 0.58 | 0.80 | -0.02 | -0.03 | 0.01 | 1.315 | 0.238 | 19.50 | 3.0 |
| 8.2 | 2.28 | 2.08 | 1.99 | -0.12 | 0.00 | 0.09 | 0.52 | 0.49 | 0.56 | -0.06 | 0.02 | 0.05 | 1.466 | 0.179 | 14.86 | 4.1 |
| 8.3 | 2.49 | 2.41 | 2.46 | -0.06 | 0.02 | 0.01 | 0.57 | 0.59 | 0.64 | -0.04 | -0.02 | -0.03 | 1.577 | 0.191 | 16.06 | 5.5 |
| 8.4 | 2.65 | 2.57 | 2.37 | -0.06 | -0.06 | 0.19 | 0.65 | 0.55 | 0.74 | -0.05 | -0.02 | 0.04 | 1.604 | 0.201 | 17.13 | 5.9 |
| 8.5 | 2.99 | 2.87 | 2.73 | -0.08 | -0.02 | 0.18 | 0.78 | 0.90 | 0.74 | 0.03 | -0.01 | 0.19 | 1.709 | 0.237 | 20.38 | 7.6 |
| 8.6 | 3.06 | 2.87 | 2.95 | -0.17 | 0.03 | 0.08 | 1.05 | 0.79 | 0.98 | -0.02 | -0.19 | 0.24 | 1.742 | 0.270 | 23.55 | 8.2 |
| 8.7 | 3.08 | 3.29 | 3.20 | -0.14 | -0.03 | 0.10 | 0.98 | 0.99 | 0.97 | -0.11 | -0.04 | 0.20 | 1.807 | 0.271 | 23.91 | 9.1 |
| 8.8 | 3.12 | 3.39 | 3.28 | -0.19 | 0.07 | 0.02 | 1.15 | 1.08 | 1.34 | -0.05 | -0.03 | 0.13 | 1.836 | 0.324 | 28.92 | 9.9 |
| 8.9 | 3.18 | 3.47 | 3.17 | -0.12 | 0.03 | 0.04 | 1.24 | 1.51 | 1.64 | -0.09 | 0.04 | 0.24 | 1.852 | 0.395 | 35.62 | 10.7 |
| 9.0 | 3.21 | 3.05 | 3.09 | -0.18 | -0.04 | -0.02 | 1.30 | 1.47 | 1.35 | -0.19 | 0.00 | 0.07 | 1.805 | 0.380 | 34.69 | 9.9 |
| 9.1 | 3.24 | 3.16 | 3.20 | 0.03 | 0.11 | -0.16 | 1.62 | 1.64 | 1.54 | -0.46 | -0.11 | 0.32 | 1.842 | 0.434 | 40.05 | 11.0 |
| 9.2 | 3.16 | 2.97 | 3.16 | 0.05 | 0.16 | -0.20 | 1.58 | 1.86 | 1.88 | -0.33 | -0.21 | 0.21 | 1.825 | 0.486 | 45.29 | 11.3 |
| 9.3 | 3.32 | 2.91 | 3.08 | 0.12 | 0.17 | -0.15 | 1.67 | 1.52 | 1.77 | -0.20 | -0.06 | 0.08 | 1.819 | 0.455 | 42.84 | 10.8 |
| 9.4 | 3.15 | 3.29 | 3.27 | 0.10 | 0.24 | -0.17 | 1.78 | 1.72 | 2.12 | -0.20 | -0.01 | -0.01 | 1.867 | 0.501 | 47.77 | 11.9 |
| 9.5 | 3.32 | 3.24 | 3.15 | 0.19 | 0.23 | -0.09 | 1.72 | 1.73 | 1.95 | 0.00 | 0.08 | -0.01 | 1.862 | 0.483 | 46.50 | 11.6 |
| 9.6 | 3.26 | 3.37 | 3.13 | 0.02 | 0.04 | 0.02 | 1.74 | 1.81 | 1.76 | -0.05 | 0.15 | -0.11 | 1.865 | 0.475 | 46.19 | 11.6 |
| 9.7 | 3.41 | 3.23 | 2.89 | 0.01 | 0.02 | 0.04 | 1.90 | 1.86 | 2.03 | -0.01 | 0.12 | 0.05 | 1.857 | 0.520 | 51.10 | 11.9 |
| 9.8 | 3.05 | 3.33 | 2.82 | -0.02 | 0.06 | 0.01 | 2.12 | 1.85 | 2.24 | -0.08 | 0.07 | 0.06 | 1.839 | 0.563 | 55.92 | 12.3 |
| 9.9 | 3.24 | 3.38 | 3.09 | 0.09 | 0.04 | -0.07 | 1.99 | 2.19 | 1.97 | -0.18 | 0.13 | 0.10 | 1.880 | 0.546 | 54.79 | 12.5 |
| 10.0 | 3.57 | 3.46 | 3.10 | 0.27 | 0.07 | -0.20 | 2.30 | 2.58 | 2.19 | -0.03 | 0.25 | 0.16 | 1.936 | 0.609 | 61.68 | 13.9 |
| 10.1 | 3.03 | 3.07 | 2.93 | 0.13 | -0.06 | 0.03 | 2.35 | 2.37 | 2.36 | -0.04 | 0.11 | -0.09 | 1.849 | 0.639 | 65.45 | 13.3 |
| 10.2 | 3.30 | 3.30 | 2.93 | 0.36 | -0.17 | -0.05 | 2.19 | 2.26 | 2.29 | -0.14 | 0.00 | 0.05 | 1.880 | 0.597 | 61.77 | 13.2 |
| 10.3 | 3.60 | 3.70 | 3.21 | 0.26 | -0.12 | 0.05 | 2.49 | 2.57 | 2.32 | 0.16 | 0.04 | 0.07 | 1.973 | 0.624 | 65.19 | 14.5 |
| 10.4 | 3.24 | 3.68 | 3.10 | 0.60 | 0.06 | -0.35 | 2.64 | 2.85 | 2.54 | 0.01 | -0.18 | 0.20 | 1.952 | 0.685 | 72.25 | 15.2 |
| 10.5 | 3.06 | 3.01 | 3.09 | 0.14 | 0.16 | -0.11 | 3.41 | 4.36 | 2.93 | 1.09 | -0.38 | -0.41 | 1.968 | 0.906 | 96.45 | 18.1 |
| 10.6 | 2.76 | 2.11 | 2.96 | -0.36 | 0.29 | 0.01 | 2.99 | 4.20 | 3.43 | 0.53 | -0.24 | -0.68 | 1.872 | 0.946 | 101.60 | 18.3 |
| 10.7 | 2.94 | 2.16 | 2.35 | -0.19 | 0.03 | 0.14 | 2.86 | 3.13 | 3.39 | 0.28 | 0.15 | 0.04 | 1.800 | 0.869 | 94.27 | 16.4 |
| 10.8 | 2.98 | 2.44 | 2.16 | -0.39 | 0.03 | -0.06 | 3.13 | 2.64 | 3.20 | 0.01 | 0.06 | 0.13 | 1.795 | 0.833 | 91.15 | 15.7 |
| 10.9 | 3.24 | 2.36 | 2.29 | -0.26 | -0.01 | -0.05 | 3.49 | 3.31 | 3.05 | 0.33 | -0.14 | -0.20 | 1.849 | 0.888 | 98.11 | 17.0 |
| 11.0 | 2.35 | 2.37 | 2.11 | -0.25 | 0.19 | -0.18 | 3.31 | 3.05 | 2.82 | -0.02 | -0.01 | -0.04 | 1.746 | 0.877 | 97.78 | 16.0 |
| 11.1 | 2.69 | 2.58 | 2.28 | -0.23 | 0.20 | -0.08 | 3.35 | 3.02 | 2.91 | -0.30 | 0.09 | -0.10 | 1.804 | 0.858 | 96.51 | 16.0 |
| 11.2 | 2.24 | 2.30 | 2.37 | -0.14 | 0.15 | -0.06 | 3.12 | 3.36 | 2.61 | -0.31 | 0.10 | 0.06 | 1.748 | 0.868 | 98.48 | 15.8 |
| 11.3 | 1.70 | 1.90 | 2.31 | -0.22 | 0.25 | -0.15 | 3.47 | 3.30 | 2.91 | -0.09 | 0.21 | -0.07 | 1.696 | 0.951 | 108.95 | 17.1 |
| 11.4 | 2.17 | 2.33 | 2.48 | -0.12 | 0.16 | -0.16 | 3.46 | 3.28 | 2.90 | -0.27 | 0.27 | -0.10 | 1.774 | 0.905 | 104.60 | 16.6 |
| 11.5 | 1.37 | 1.81 | 1.93 | 0.36 | -0.59 | 0.21 | 3.68 | 3.10 | 3.29 | -0.39 | 0.38 | -0.15 | 1.653 | 1.016 | 118.38 | 18.5 |
| 11.6 | 1.78 | 1.92 | 2.15 | 0.18 | -0.24 | 0.03 | 3.28 | 3.24 | 2.83 | -0.18 | 0.04 | -0.04 | 1.677 | 0.929 | 109.17 | 16.5 |
| 11.7 | 1.91 | 2.02 | 2.23 | 0.20 | -0.02 | -0.01 | 3.29 | 3.32 | 3.26 | -0.10 | 0.08 | -0.05 | 1.722 | 0.956 | 113.32 | 17.3 |
| 11.8 | 1.87 | 2.09 | 1.99 | 0.03 | -0.28 | -0.11 | 3.76 | 3.47 | 3.51 | -0.23 | 0.27 | -0.34 | 1.743 | 1.027 | 122.82 | 18.7 |
| 11.9 | 1.49 | 1.78 | 2.05 | 0.06 | -0.09 | 0.11 | 3.66 | 3.57 | 3.33 | -0.19 | 0.04 | -0.09 | 1.690 | 1.041 | 125.57 | 18.8 |
| 12.0 | 1.28 | 1.50 | 1.68 | 0.42 | -0.05 | -0.02 | 3.10 | 3.44 | 3.64 | -0.09 | -0.05 | -0.09 | 1.611 | 1.053 | 128.10 | 18.9 |
| 12.1 | 1.28 | 1.34 | 1.39 | 0.15 | -0.05 | 0.16 | 3.45 | 3.48 | 3.39 | 0.04 | 0.02 | -0.09 | 1.585 | 1.085 | 133.07 | 19.4 |
| 12.2 | 1.32 | 1.48 | 1.73 | 0.18 | -0.12 | 0.09 | 3.01 | 3.43 | 3.24 | -0.06 | 0.03 | -0.14 | 1.592 | 1.013 | 125.21 | 17.8 |
| 12.3 | 1.38 | 1.22 | 1.32 | 0.13 | -0.18 | -0.01 | 3.32 | 3.31 | 3.39 | 0.20 | 0.09 | 0.09 | 1.564 | 1.068 | 133.10 | 18.9 |
| 12.4 | 1.31 | 1.14 | 1.26 | 0.06 | 0.01 | -0.02 | 3.15 | 3.41 | 3.60 | 0.07 | 0.02 | 0.07 | 1.557 | 1.088 | 136.70 | 19.3 |
| 12.5 | 1.21 | 1.07 | 1.27 | -0.08 | -0.10 | 0.06 | 3.19 | 3.04 | 3.29 | 0.00 | -0.07 | 0.06 | 1.512 | 1.049 | 132.95 | 18.4 |
| 12.6 | 1.25 | 1.19 | 1.19 | 0.11 | -0.05 | -0.07 | 3.12 | 3.09 | 2.99 | -0.05 | -0.03 | -0.03 | 1.502 | 1.021 | 130.42 | 17.8 |
| 12.7 | 1.08 | 1.10 | 1.02 | -0.01 | 0.14 | 0.00 | 3.25 | 3.41 | 3.17 | -0.10 | 0.15 | -0.01 | 1.501 | 1.090 | 140.30 | 19.3 |
| 12.8 | 0.82 | 0.92 | 1.02 | 0.22 | -0.06 | -0.08 | 3.21 | 3.09 | 2.88 | -0.02 | 0.09 | -0.08 | 1.434 | 1.067 | 138.37 | 18.8 |
| 12.9 | 1.09 | 0.94 | 1.09 | 0.28 | -0.16 | 0.03 | 2.98 | 3.03 | 3.12 | 0.05 | 0.06 | -0.02 | 1.458 | 1.043 | 136.33 | 18.3 |
| 13.0 | 0.98 | 0.84 | 1.25 | 0.12 | -0.14 | -0.03 | 3.93 | 3.09 | 3.03 | 0.32 | -0.22 | -0.13 | 1.504 | 1.114 | 146.74 | 19.8 |
| 13.1 | 0.74 | 0.86 | 0.94 | 0.02 | -0.07 | 0.06 | 3.26 | 2.99 | 3.29 | 0.19 | -0.04 | -0.06 | 1.438 | 1.105 | 146.68 | 19.7 |
| 13.2 | 0.59 | 0.68 | 0.97 | 0.04 | 0.05 | 0.15 | 2.90 | 2.96 | 3.29 | 0.14 | -0.04 | -0.02 | 1.395 | 1.094 | 146.37 | 19.6 |
| 13.3 | 0.58 | 0.68 | 0.70 | 0.09 | -0.04 | 0.06 | 3.35 | 3.16 | 3.16 | 0.11 | 0.04 | -0.02 | 1.404 | 1.147 | 154.67 | 20.9 |
| 13.4 | 0.53 | 0.54 | 0.55 | -0.04 | -0.02 | 0.04 | 3.08 | 2.94 | 3.19 | -0.01 | 0.02 | -0.11 | 1.352 | 1.135 | 154.17 | 20.7 |
| 13.5 | 0.52 | 0.58 | 0.59 | 0.04 | -0.06 | 0.02 | 2.98 | 3.05 | 2.91 | -0.03 | -0.01 | -0.11 | 1.341 | 1.111 | 152.05 | 20.1 |
| 13.6 | 0.43 | 0.43 | 0.54 | 0.01 | -0.05 | 0.25 | 3.15 | 3.08 | 3.19 | 0.20 | -0.06 | -0.05 | 1.350 | 1.162 | 160.24 | 21.5 |
| 13.7 | 0.44 | 0.34 | 0.48 | 0.11 | -0.03 | 0.12 | 2.94 | 3.07 | 3.02 | -0.02 | 0.01 | -0.05 | 1.315 | 1.144 | 158.91 | 21.2 |
| 13.8 | 0.20 | 0.28 | 0.31 | 0.02 | -0.08 | 0.09 | 2.94 | 2.81 | 3.13 | 0.15 | -0.13 | 0.06 | 1.272 | 1.164 | 162.86 | 22.0 |
| 14.0 | 0.20 | 0.28 | 0.21 | -0.01 | 0.06 | 0.06 | 2.88 | 2.68 | 2.98 | 0.03 | -0.02 | 0.01 | 1.242 | 1.146 | 162.55 | 21.6 |
| 14.5 | -0.01 | -0.01 | -0.16 | -0.03 | -0.06 | -0.01 | 2.65 | 2.64 | 2.72 | -0.03 | -0.09 | 0.06 | 1.142 | 1.168 | 171.66 | 23.3 |
| 15.0 | -0.25 | -0.19 | -0.22 | 0.07 | 0.02 | 0.03 | 2.27 | 2.12 | 2.20 | 0.06 | 0.00 | -0.03 | 0.998 | 1.102 | 167.53 | 23.3 |
| 15.5 | -0.27 | -0.32 | -0.27 | -0.04 | -0.04 | 0.07 | 1.97 | 2.01 | 1.94 | -0.01 | 0.07 | -0.02 | 0.924 | 1.067 | 167.69 | 23.6 |
| 16.0 | -0.38 | -0.24 | -0.27 | 0.02 | -0.03 | 0.07 | 1.64 | 1.72 | 1.68 | -0.03 | -0.06 | 0.00 | 0.839 | 1.000 | 162.24 | 23.5 |
| 16.5 | -0.30 | -0.30 | -0.27 | -0.02 | 0.06 | -0.02 | 1.43 | 1.52 | 1.46 | -0.02 | -0.04 | 0.01 | 0.778 | 0.945 | 158.12 | 23.3 |
| 17.0 | -0.19 | -0.28 | -0.34 | -0.02 | 0.08 | -0.01 | 1.24 | 1.35 | 1.23 | -0.02 | -0.01 | 0.02 | 0.718 | 0.886 | 152.73 | 23.2 |
| 17.5 | -0.19 | -0.24 | -0.26 | -0.01 | -0.03 | -0.07 | 1.27 | 1.28 | 1.38 | -0.04 | 0.05 | 0.03 | 0.742 | 0.883 | 156.54 | 22.1 |
| 18.0 | 0.02 | -0.04 | 0.05 | 0.03 | -0.02 | -0.06 | 1.50 | 1.22 | 1.30 | -0.16 | 0.14 | -0.07 | 0.821 | 0.817 | 148.99 | 17.7 |
| 18.5 | -0.15 | -0.19 | -0.21 | 0.01 | 0.03 | -0.04 | 0.94 | 0.90 | 0.90 | -0.03 | -0.02 | -0.02 | 0.612 | 0.747 | 140.09 | 22.5 |
| 19.0 | -0.10 | -0.18 | -0.09 | 0.02 | 0.02 | 0.04 | 0.97 | 0.95 | 0.92 | 0.04 | -0.03 | -0.04 | 0.644 | 0.733 | 141.19 | 20.5 |
| 19.5 | -0.03 | -0.09 | -0.03 | 0.00 | 0.03 | 0.02 | 0.83 | 0.77 | 0.81 | -0.01 | 0.02 | -0.05 | 0.613 | 0.654 | 129.27 | 19.1 |
| 20.0 | -0.07 | -0.05 | -0.05 | -0.02 | 0.00 | 0.01 | 0.73 | 0.67 | 0.70 | 0.00 | 0.00 | -0.02 | 0.567 | 0.616 | 124.86 | 20.0 |
| 20.5 | -0.02 | -0.04 | -0.05 | -0.01 | -0.02 | 0.00 | 0.65 | 0.65 | 0.63 | -0.02 | 0.00 | 0.00 | 0.550 | 0.586 | 121.67 | 19.9 |
| 21.0 | -0.02 | 0.00 | -0.01 | 0.02 | -0.02 | 0.00 | 0.59 | 0.59 | 0.59 | -0.02 | 0.00 | -0.02 | 0.540 | 0.548 | 116.72 | 19.2 |
| 21.5 | 0.03 | 0.01 | 0.00 | 0.01 | 0.02 | 0.00 | 0.48 | 0.49 | 0.47 | 0.01 | -0.02 | -0.01 | 0.498 | 0.487 | 106.06 | 19.7 |
| 22.0 | 0.04 | 0.04 | 0.07 | 0.02 | -0.02 | 0.00 | 0.44 | 0.42 | 0.44 | 0.00 | 0.01 | 0.01 | 0.493 | 0.441 | 98.31 | 18.7 |
| 22.5 | 0.13 | 0.11 | 0.10 | 0.00 | 0.00 | 0.00 | 0.39 | 0.39 | 0.37 | 0.01 | -0.01 | 0.00 | 0.505 | 0.379 | 86.44 | 16.2 |
| 23.0 | 0.14 | 0.16 | 0.15 | 0.00 | 0.01 | -0.01 | 0.32 | 0.32 | 0.34 | 0.00 | 0.00 | 0.01 | 0.506 | 0.324 | 75.60 | 14.7 |
| 23.5 | 0.17 | 0.18 | 0.19 | 0.00 | 0.01 | -0.01 | 0.29 | 0.30 | 0.29 | 0.01 | 0.00 | 0.00 | 0.516 | 0.288 | 68.49 | 13.3 |
| 24.0 | 0.22 | 0.24 | 0.23 | 0.00 | 0.00 | 0.00 | 0.27 | 0.26 | 0.26 | 0.01 | -0.01 | 0.00 | 0.537 | 0.244 | 59.23 | 11.3 |
| 24.5 | 0.26 | 0.25 | 0.25 | -0.01 | -0.01 | 0.00 | 0.24 | 0.23 | 0.24 | 0.01 | 0.00 | -0.01 | 0.549 | 0.215 | 53.28 | 10.2 |
| 25.0 | 0.28 | 0.30 | 0.29 | 0.00 | 0.00 | 0.00 | 0.20 | 0.20 | 0.20 | -0.01 | 0.00 | 0.00 | 0.566 | 0.177 | 44.96 | 8.9 |

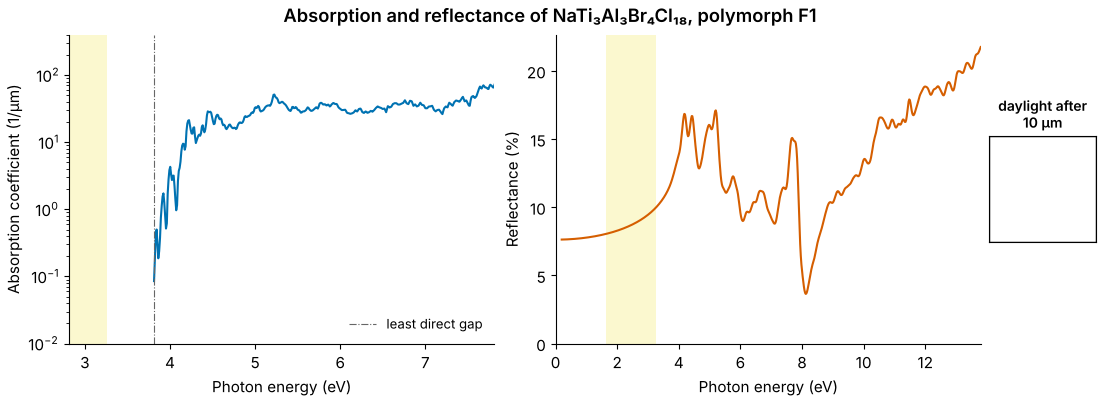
Ordering F1-216 (P1). The absorption coefficient of the mean permittivity (left), and the reflectance face on as a mean over polarisations, smoothed by 0.05 eV (middle), moved up by 0.92 eV to HSE06's gap. Yellow marks the visible range. The square is the colour of daylight after 10 µm of the crystal, with no loss to reflection.

Daylight that has passed 10 µm of the crystal has the CIELAB coordinates L* 100, a* 0, b* 0, which is colourless. With no shift it has L* 100, a* -4, b* 6, which is pale yellow-green. Daylight and the eye are the CIE's standards, D65 and the observer of 1931. Excitons, which are left out, absorb below the gap, and so could colour it.

These are the most prominent peaks of the mean ε₂ between bands below 14 eV, after smoothing by 0.1 eV. The shares are those of the transitions within 0.25 eV of each, by the shells on which they start and end.

| Energy (eV) | ε₂ | Largest shares |
| --- | --- | --- |
| 4.50 | 1.95 | Br p → Ti d 57% and Cl p → Ti d 27% |
| 5.20 | 2.82 | Cl p → Ti d 45% and Br p → Ti d 35% |
| 6.72 | 1.89 | Cl p → Ti d 49%, Br p → Ti d 19% and Ti d → Ti d 10% |
| 7.70 | 2.61 | Cl p → Ti d 52% and Cl p → Cl p 8% |
| 11.92 | 3.43 | Cl p → Cl p 20% and Cl p → Al p 9% |

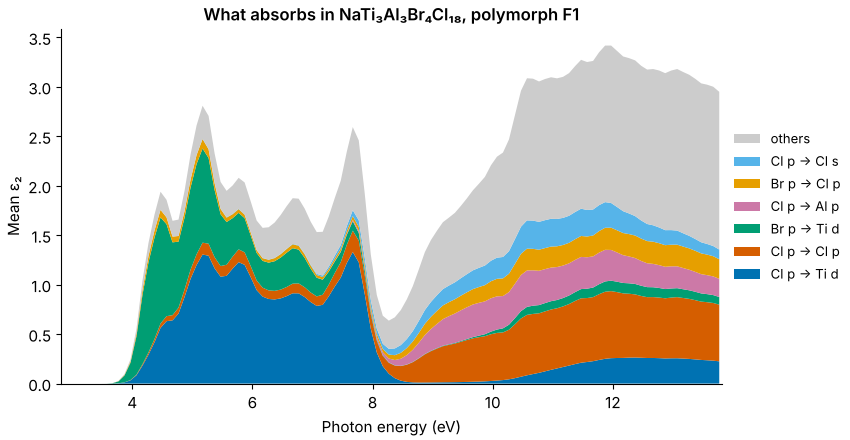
Ordering F1-216 (P1). The mean ε₂, moved up by 0.92 eV to HSE06's gap, smoothed by 0.1 eV and split by the shells on which its transitions start and end. The shares are those at the coarser mesh's points, by the states' weights in the atoms' spheres.

#### Energy loss and films

A fast electron loses energy in proportion to −Im(1/ε), which peaks at a plasmon, where ε₁ passes through zero. A peak at which ε₁ stays far from zero comes from transitions between bands, and the main plasmon can lie above the range shown. Local fields, which are left out, move such peaks, and transitions above 30 eV count here only by their static part. The curve is highest near the end of its range, and isn't reliable there, since local fields can damp such a rise strongly and the calculated bands are running out.

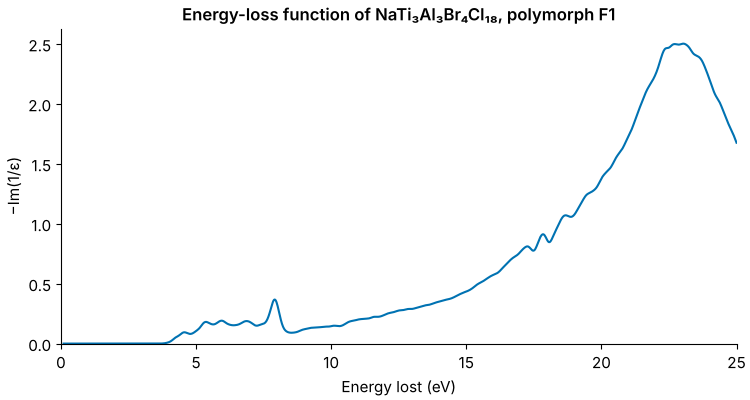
Ordering F1-216 (P1). The loss function of the mean permittivity, as fast electrons would see it at small angles, moved up by 0.92 eV to HSE06's gap, smoothed by 0.1 eV.

| Peak (eV) | −Im(1/ε) | ε₁ there | ε₂ there |
| --- | --- | --- | --- |
| 7.92 | 0.37 | 1.00 | 1.24 |
| 23.02 | 2.50 | 0.15 | 0.34 |

A free-standing film of thickness d passes the share |(1 − r²) e^(iδ) / (1 − r² e^(2iδ))|² of the light, with r = (√ε − 1)/(√ε + 1) and δ = 2π √ε d/λ. The table gives it in %, for the mean permittivity.

| Wavelength (nm) | 50 nm | 200 nm | 1000 nm |
| --- | --- | --- | --- |
| 193 | 17.3 | 0.1 | 0.0 |
| 248 | 15.0 | 0.1 | 0.0 |
| 355 | 65.9 | 82.4 | 96.1 |
| 405 | 68.4 | 93.3 | 72.4 |
| 486 | 73.2 | 70.3 | 71.8 |
| 589 | 78.7 | 85.0 | 91.7 |
| 656 | 81.6 | 96.5 | 72.0 |
| 1064 | 91.5 | 78.4 | 77.9 |
| 1550 | 95.7 | 73.8 | 82.1 |
| 2500 | 98.3 | 82.2 | 75.0 |

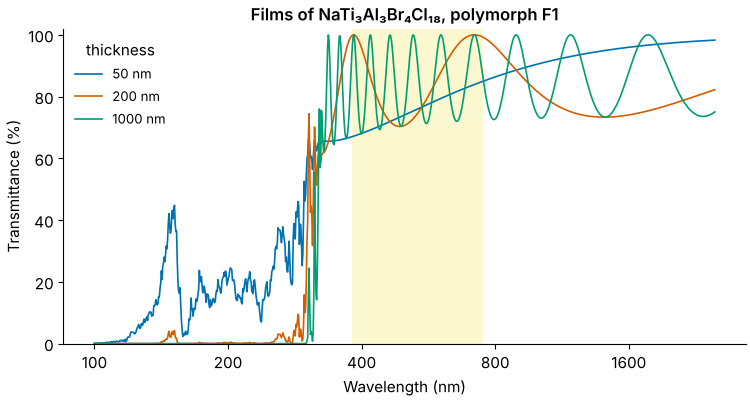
Ordering F1-216 (P1). The transmittance of free-standing films of fine grains, with their interference fringes, moved up by 0.92 eV to HSE06's gap. Yellow marks the visible range.

#### Refractive index

Under the gap the principal indices are the roots of the tensor's eigenvalues, and the birefringence is the greatest less the least. The lattice's part, which lowers the index in the infrared, is left out.

| Wavelength (nm) | Least | Middle | Greatest | Mean | Birefringence |
| --- | --- | --- | --- | --- | --- |
| 355 | 1.916 | 1.963 | 2.024 | 1.968 | 0.108 |
| 405 | 1.860 | 1.892 | 1.934 | 1.895 | 0.074 |
| 486 | 1.816 | 1.841 | 1.873 | 1.843 | 0.056 |
| 589 | 1.791 | 1.811 | 1.838 | 1.814 | 0.048 |
| 656 | 1.781 | 1.801 | 1.826 | 1.803 | 0.045 |
| 1064 | 1.758 | 1.775 | 1.797 | 1.777 | 0.039 |
| 1550 | 1.751 | 1.768 | 1.789 | 1.769 | 0.037 |
| 2500 | 1.748 | 1.764 | 1.784 | 1.765 | 0.036 |
| 5000 | 1.746 | 1.762 | 1.782 | 1.763 | 0.036 |

The Abbe number is (n₅₈₉ − 1)/(n₄₈₆ − n₆₅₆) = 0.8135/0.04084 = 20. Infrared phonons and excitons, which are missing, would both lower it.

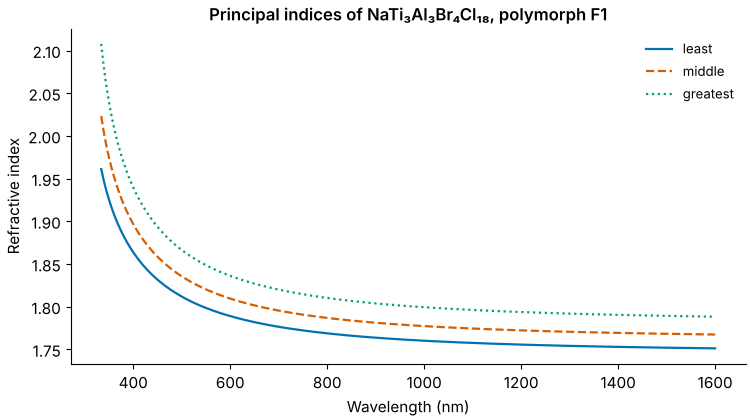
Ordering F1-216 (P1). The three principal refractive indices where the crystal doesn't absorb by direct transitions, moved up by 0.92 eV to HSE06's gap. The lattice's part is left out.

Up to 2.86 eV the mean permittivity fits Sellmeier's form n² = 2.0910 + 1.0167 λ²/(λ² − 0.05258), with λ in µm, and misses by 2.6e-04 as a root mean square. From it come the group index, n − λ dn/dλ, and the dispersion of the group velocity, λ³/(2πc²) d²n/dλ². The lattice's part, which turns the dispersion negative in the infrared, is left out.

| Wavelength (nm) | Index | Group index | Dispersion (fs²/mm) |
| --- | --- | --- | --- |
| 486 | 1.844 | 2.047 | 706 |
| 589 | 1.814 | 1.932 | 449 |
| 656 | 1.803 | 1.892 | 364 |
| 1064 | 1.777 | 1.806 | 175 |
| 1550 | 1.769 | 1.782 | 111 |
| 2500 | 1.765 | 1.770 | 66 |

#### Excitons

The gap is indirect, so this is the exciton between the two band edges, and not the one that light makes directly. The band structure's run gave the edges' curvatures along x, y and z, as inverse masses in units of the free electron's: 0.157, 0.210, 0.010 for holes and 0.010, 0.152, 0.005 for electrons. Their means are 0.126 and 0.056, so the reduced mass is μ = 1/(0.126 + 0.056) = 5.515. With the electronic permittivity ε = 3.11, the hydrogen model binds an exciton by 13.606 eV × μ/ε² = 7770 meV, at a radius of 0.529 Å × ε/μ = 0.3 Å. That radius is under 8 Å, the least at which the model is trusted here, so the number only says that the exciton is tightly bound.

#### As a solar absorber

A film of thickness d with a mirror behind it absorbs the share 1 − exp(−2αd) of each energy in the standard spectrum AM1.5G (ASTM G173, 1000 W/m²), which gives its short-circuit current J. Its dark current is taken as the emission of a perfect absorber with its gap of 3.8107 eV, without spin–orbit coupling, at 300 K: J₀ = 2πq (kT)³ (x² + 2x + 2) exp(−x)/(h³c²) = 5.80e-58 mA/cm², with q the electron's charge and x the gap over kT. So a weak edge lowers the current, and isn't allowed to raise the open-circuit voltage, V = kT ln(J/J₀ + 1)/q. The efficiency is the greatest power on the diode's curve, J × V × the fill factor, over the sunlight's. All the sunlight above the gap would give 0.1 mA/cm² and 0.2%, which is Shockley and Queisser's limit. Defects, reflection and transport are left out.

| Thickness (nm) | J (mA/cm²) | Share of the light above the gap (%) | V (V) | Fill factor | Efficiency (%) |
| --- | --- | --- | --- | --- | --- |
| 50 | 0.01 | 8 | 3.274 | 0.954 | 0.0 |
| 100 | 0.01 | 15 | 3.290 | 0.954 | 0.0 |
| 200 | 0.02 | 25 | 3.304 | 0.955 | 0.1 |
| 500 | 0.03 | 45 | 3.319 | 0.955 | 0.1 |
| 1000 | 0.05 | 62 | 3.328 | 0.955 | 0.1 |
| 2000 | 0.06 | 78 | 3.333 | 0.955 | 0.2 |
| 5000 | 0.07 | 93 | 3.338 | 0.955 | 0.2 |

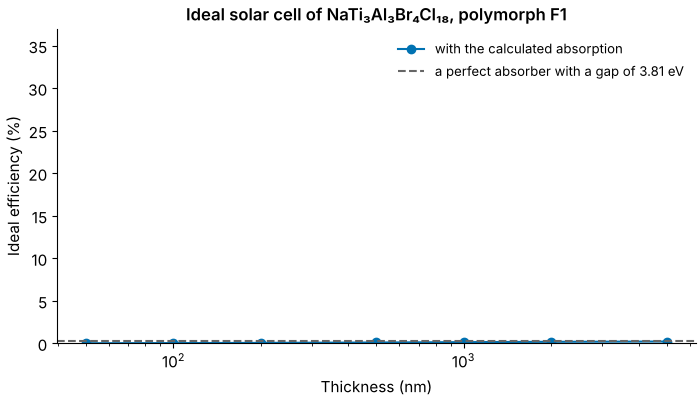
Ordering F1-216 (P1). An ideal solar cell's efficiency against the film's thickness, with two passes of the light and a perfect absorber's dark current.

#### Error bars

Each value was found again from the coarser mesh's spectrum, and with the gap raised by its own error bar. Its error bar is the root of the sum of the two changes' squares. That covers the sampling of the Brillouin zone alone, and not along a₂ and a₃, where both meshes have the same count. The last column has each value with r²SCAN+rVV10's own gap, and so shows how much it hangs on the functional. Neither covers excitons, local fields or the lattice's motion.

|  | Finer mesh | Coarser mesh | Gap raised by its error bar | ± | With no shift |
| --- | --- | --- | --- | --- | --- |
| Mean electronic permittivity after the shift | 3.107 | 3.074 | 3.107 | 0.033 | 3.370 |
| Least principal permittivity | 3.047 | 3.019 | 3.047 | 0.028 | 3.292 |
| Greatest principal permittivity | 3.173 | 3.133 | 3.173 | 0.040 | 3.457 |
| Mean index at 589 nm | 1.8135 | 1.8030 | 1.8135 | 0.0105 | 1.9269 |
| Birefringence at 589 nm without local fields | 0.0477 | 0.0437 | 0.0477 | 0.0040 | 0.0744 |
| Abbe number | 19.9 | 20.1 | 19.9 | 0.2 | 10.3 |
| Energy at which absorption first reaches 1 per µm (eV) | 3.899 | 3.898 | 3.900 | 0.002 | 2.987 |
| Absorption 0.5 eV above the least direct gap (1/µm) | 10.56 | 11.73 | 10.62 | 1.17 | 8.11 |
| Absorption 1 eV above the least direct gap (1/µm) | 19.40 | 18.28 | 19.39 | 1.12 | 15.54 |
| Ideal solar efficiency of a 500 nm film (%) | 0.11 | 0.11 | 0.11 | 0.00 | 4.37 |
| Ideal solar efficiency of a 2 µm film (%) | 0.18 | 0.19 | 0.18 | 0.01 | 5.37 |
| Solar limit of a perfect absorber with the same gap (%) | 0.24 | 0.24 | 0.24 | 0.00 | 5.95 |
| Reflectance at 589 nm (%) | 8.36 | 8.21 | 8.36 | 0.15 | 10.03 |

The error bar of HSE06's gaps is the 0.0003 eV between its two meshes, and covers the mesh alone.

### Means over the orderings

The weights are scaled to add to one: 0.608, 0.201 and 0.191. The spread is the weighted standard deviation, and the error bar is the weighted mean of the orderings' own.

|  | F1-1070 (P1) | F1-533 (P1) | F1-216 (P1) | Weighted mean | Spread |
| --- | --- | --- | --- | --- | --- |
| Gap in r²SCAN+rVV10 (eV) | 2.99 | 2.96 | 2.89 | 2.97 | 0.04 |
| Least direct gap in r²SCAN+rVV10 (eV) | 3.00 | 2.96 | 2.89 | 2.97 | 0.04 |
| Gap in HSE06 (eV) | 3.92 | 3.88 | 3.81 | 3.89 ± 0.01 | 0.04 |
| Least direct gap after the shift (eV) | 3.92 | 3.88 | 3.81 | 3.89 ± 0.01 | 0.04 |
| Change of the gap by spin–orbit coupling (eV) | -0.07 | -0.05 | -0.05 | -0.06 | 0.01 |
| Gap in HSE06 with r²SCAN's spin–orbit change (eV) | 3.85 | 3.82 | 3.76 | 3.83 ± 0.01 | 0.03 |
| Mean electronic permittivity after the shift | 3.11 | 3.10 | 3.11 | 3.11 ± 0.04 | 0.01 |
| Most that the missing bands could add to it, by the sum rule | 0.10 | 0.10 | 0.10 | 0.10 | 0.00 |
| Least principal permittivity | 3.09 | 3.06 | 3.05 | 3.07 ± 0.04 | 0.02 |
| Greatest principal permittivity | 3.14 | 3.13 | 3.17 | 3.15 ± 0.04 | 0.01 |
| Mean permittivity with no shift | 3.38 | 3.36 | 3.37 | 3.37 | 0.01 |
| Mean index at 589 nm | 1.815 | 1.810 | 1.814 | 1.814 ± 0.013 | 0.002 |
| Birefringence at 589 nm without local fields | 0.021 | 0.026 | 0.048 | 0.027 ± 0.001 | 0.010 |
| Abbe number | 20 | 20 | 20 | 20 ± 1 | 0 |
| Energy at which absorption first reaches 1 per µm (eV) | 4.03 | 3.94 | 3.90 | 3.99 ± 0.01 | 0.06 |
| Absorption 0.5 eV above the least direct gap (1/µm) | 26.6 | 17.8 | 10.6 | 21.8 ± 1.3 | 6.4 |
| Absorption 1 eV above the least direct gap (1/µm) | 26.5 | 23.4 | 19.4 | 24.5 ± 2.8 | 2.7 |
| Exciton's radius in the hydrogen model (Å) | 0.2 | 0.2 | 0.3 | 0.2 | 0.0 |
| Ideal solar efficiency of a 500 nm film (%) | 0.0 | 0.0 | 0.1 | 0.0 ± 0.1 | 0.0 |
| Ideal solar efficiency of a 2 µm film (%) | 0.0 | 0.1 | 0.2 | 0.1 ± 0.1 | 0.1 |
| Solar limit of a perfect absorber with the same gap (%) | 0.1 | 0.1 | 0.2 | 0.1 ± 0.1 | 0.1 |
| Reflectance at 589 nm (%) | 8.4 | 8.3 | 8.4 | 8.4 ± 0.2 | 0.0 |

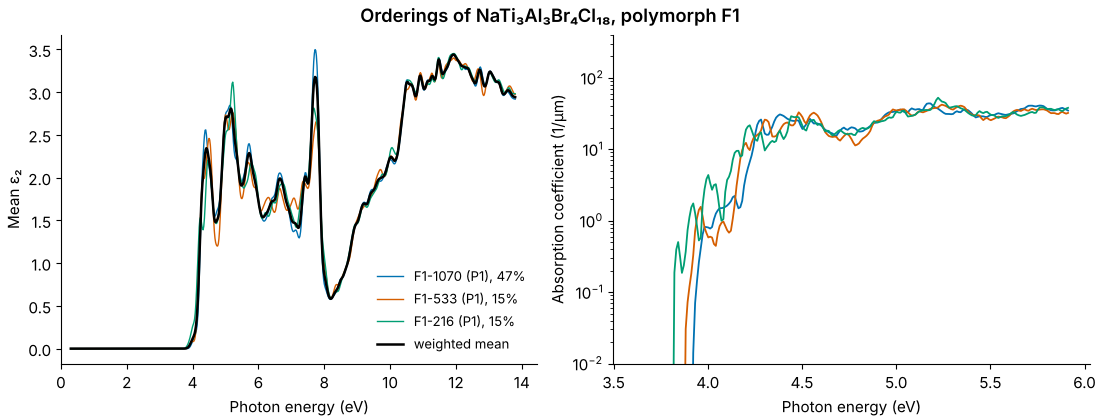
The mean ε₂ of each ordering, with the weight that it stands for at 300 K, and their weighted mean, smoothed by 0.05 eV (left), and each one's absorption near its edge (right). Any shift is each ordering's own.

### Limits

The shift rests on HSE06. Another hybrid can give another gap, which the error bars don't cover.

The exciton's radius is too small for the hydrogen model, so its binding is only a rough size.

Local fields differ between the axes, so they can change the birefringence by far more than its error bar here. A self-consistent response to a field includes them, and this spectrum doesn't.

Further known sources of error: the limited number of empty bands.

## Carrier masses and polarons

The bands are VASP's, in r²SCAN, with a Hubbard U where the polymorph has one.

### Carrier masses and polarons of NaTi3Al3Br4Cl18 (F1)

The values are means over the orderings F1-1 (1%), F1-1070 (47%) and F1-533 (15%), by the shares that they stand for at 300 K. The other 37% of the polymorph is left out, and may differ. Each is treated as a perfect crystal, so the scattering by disorder among them is left out.

### Ordering F1-1

#### The bands

The cell, in Å, is the one relaxed in r²SCAN+rVV10, with 58 atoms. Tensors below are in its Cartesian frame, directions in square brackets are the nearest short multiples of its vectors, within 8°, and k-points are fractions of its reciprocal vectors.

```
    9.2826     0.0040     0.0052
   -0.4659    13.0463    -0.0003
   -1.1984    -1.5503    14.3666
```

The density was found in r²SCAN without spin–orbit coupling, in VASP, with plane waves to 500 eV on a 3×2×2 mesh. rVV10, which serves the forces, is left out.

VASP printed these iterations, with the energy, its change and the residuals:

```
       N       E                     dE             d eps       ncg     rms          rms(c)
DAV:   1    -0.564006809083E+03   -0.56401E+03   -0.10090E+01  7215   0.181E+01    0.851E+00
DAV:   2    -0.563375406321E+03    0.63140E+00   -0.31893E+00  7860   0.178E+01    0.687E+00
DAV:   3    -0.562750466542E+03    0.62494E+00   -0.63526E-01  7680   0.109E+01    0.352E+00
DAV:   4    -0.562776658916E+03   -0.26192E-01   -0.19928E-01  8025   0.273E+00    0.103E+00
DAV:   5    -0.562758511071E+03    0.18148E-01   -0.55485E-02  7635   0.203E+00    0.515E-01
DAV:   6    -0.562754848803E+03    0.36623E-02   -0.10476E-02  7875   0.730E-01    0.303E-01
DAV:   7    -0.562754821885E+03    0.26918E-04   -0.38877E-03  7965   0.220E-01    0.121E-01
DAV:   8    -0.562754812730E+03    0.91545E-05   -0.20469E-04  4275   0.169E-01    0.570E-02
DAV:   9    -0.562754757593E+03    0.55137E-04   -0.79736E-05  3480   0.117E-01    0.373E-02
DAV:  10    -0.562754757660E+03   -0.67608E-07   -0.10286E-04  2880   0.583E-02
   1 F= -.56275476E+03 E0= -.56275476E+03  d E =-.147655E-35
```

Transport needs the bands' slopes within a few kT of each edge, which a uniform mesh smooths over where a valley is narrow. So the levels were found on a 6×4×4 mesh, and its spacing was then halved, up to three times, wherever a band bends sharply near an edge. That gave 156 distinct k-points, 52 of them on the uniform mesh. 36 valence and 30 conduction bands come within 1.2 eV of the edges, and BoltzTraP2 fitted each by a Fourier series that reaches 106 Å in real space. The density, the levels and the fit took 10756 s on 60 CPUs (AMD EPYC).

These are the levels in eV that VASP returned at those k-points, beginning with the nearest to either edge. V1 is the highest valence level and C1 the lowest conduction level.

| k | V3 | V2 | V1 | C1 | C2 | C3 |
| --- | --- | --- | --- | --- | --- | --- |
| (0.5, 0, 0.5) | −0.9975 | −0.9602 | −0.6911 | 2.1135 | 2.1543 | 2.1610 |
| (0.333, 0, 0.5) | −1.0184 | −0.9517 | −0.6913 | 2.1137 | 2.1517 | 2.1591 |
| (0.333, 0, −0.25) | −1.0183 | −0.9503 | −0.6912 | 2.1137 | 2.1515 | 2.1589 |
| (0.5, 0, 0.25) | −0.9981 | −0.9583 | −0.6914 | 2.1137 | 2.1542 | 2.1608 |
| (0, 0, 0) | −1.0551 | −0.9239 | −0.6913 | 2.1138 | 2.1433 | 2.1529 |
| (0, 0, 0.25) | −1.0544 | −0.9252 | −0.6917 | 2.1138 | 2.1435 | 2.1530 |
| (0.333, 0, 0.25) | −1.0191 | −0.9497 | −0.6917 | 2.1138 | 2.1515 | 2.1589 |
| (0.5, 0, 0) | −0.9986 | −0.9564 | −0.6916 | 2.1138 | 2.1540 | 2.1606 |
| (0.167, 0, −0.25) | −1.0488 | −0.9337 | −0.6913 | 2.1139 | 2.1461 | 2.1551 |
| (0, 0, 0.5) | −1.0538 | −0.9265 | −0.6920 | 2.1139 | 2.1438 | 2.1532 |
| (0.167, 0, 0) | −1.0490 | −0.9321 | −0.6914 | 2.1139 | 2.1459 | 2.1548 |
| (0.167, 0, 0.25) | −1.0487 | −0.9332 | −0.6918 | 2.1139 | 2.1461 | 2.1550 |
| (0.167, 0, 0.5) | −1.0484 | −0.9348 | −0.6918 | 2.1139 | 2.1463 | 2.1553 |
| (0.333, 0, 0) | −1.0190 | −0.9483 | −0.6915 | 2.1139 | 2.1513 | 2.1587 |
| (0.167, 0.25, −0.25) | −1.0085 | −0.9600 | −0.7412 | 2.1235 | 2.1481 | 2.1543 |
| (0.167, 0.25, 0.5) | −1.0077 | −0.9580 | −0.7418 | 2.1236 | 2.1482 | 2.1545 |
| (0.167, 0.25, 0) | −1.0090 | −0.9578 | −0.7415 | 2.1237 | 2.1477 | 2.1541 |
| (0.167, 0.25, 0.25) | −1.0081 | −0.9558 | −0.7421 | 2.1237 | 2.1478 | 2.1544 |
| (0, 0.25, 0) | −1.0090 | −0.9459 | −0.7408 | 2.1238 | 2.1449 | 2.1517 |
| (0, 0.25, 0.5) | −1.0071 | −0.9470 | −0.7414 | 2.1238 | 2.1454 | 2.1520 |
| (0, 0.25, −0.25) | −1.0089 | −0.9481 | −0.7409 | 2.1238 | 2.1453 | 2.1517 |
| (0, 0.25, 0.25) | −1.0073 | −0.9449 | −0.7413 | 2.1239 | 2.1450 | 2.1519 |
| (0.333, 0.25, 0.5) | −1.0069 | −0.9636 | −0.7412 | 2.1240 | 2.1526 | 2.1588 |
| (0.333, 0.25, −0.25) | −1.0068 | −0.9665 | −0.7410 | 2.1240 | 2.1524 | 2.1585 |
| (0.333, 0.25, 0) | −1.0077 | −0.9638 | −0.7416 | 2.1241 | 2.1522 | 2.1584 |
| (0.333, 0.25, 0.25) | −1.0077 | −0.9610 | −0.7418 | 2.1241 | 2.1523 | 2.1587 |
| (0.5, 0.25, 0.25) | −0.9978 | −0.9586 | −0.7408 | 2.1245 | 2.1543 | 2.1605 |
| (0.5, 0.25, 0.5) | −0.9970 | −0.9619 | −0.7404 | 2.1245 | 2.1545 | 2.1607 |
| (0.5, 0.25, −0.25) | −0.9968 | −0.9644 | −0.7406 | 2.1245 | 2.1543 | 2.1605 |
| (0.5, 0.25, 0) | −0.9975 | −0.9610 | −0.7410 | 2.1246 | 2.1542 | 2.1603 |
| (0.167, −0.25, 0) | −1.0097 | −0.9419 | −0.7402 | 2.1248 | 2.1465 | 2.1538 |
| (0.167, −0.25, 0.25) | −1.0099 | −0.9443 | −0.7404 | 2.1248 | 2.1468 | 2.1538 |
| (0.167, −0.25, 0.5) | −1.0079 | −0.9435 | −0.7405 | 2.1248 | 2.1469 | 2.1541 |
| (0.167, −0.25, −0.25) | −1.0077 | −0.9411 | −0.7403 | 2.1248 | 2.1465 | 2.1541 |
| (0.333, −0.25, 0.25) | −1.0018 | −0.9544 | −0.7403 | 2.1250 | 2.1516 | 2.1583 |
| (0.333, −0.25, 0.5) | −1.0006 | −0.9530 | −0.7400 | 2.1250 | 2.1517 | 2.1585 |
| (0.333, −0.25, −0.25) | −1.0004 | −0.9500 | −0.7401 | 2.1250 | 2.1514 | 2.1584 |
| (0.333, −0.25, 0) | −1.0015 | −0.9514 | −0.7404 | 2.1251 | 2.1514 | 2.1581 |
| (0.083, 0.375, −0.375) | −1.0059 | −0.9282 | −0.7966 | 2.1338 | 2.1476 | 2.1526 |
| (0.083, 0.375, −0.25) | −1.0058 | −0.9292 | −0.7964 | 2.1338 | 2.1474 | 2.1526 |
| (0.083, 0.375, −0.125) | −1.0056 | −0.9294 | −0.7966 | 2.1338 | 2.1472 | 2.1525 |
| (0.083, 0.375, 0) | −1.0054 | −0.9285 | −0.7970 | 2.1339 | 2.1471 | 2.1524 |
| (0.083, 0.375, 0.5) | −1.0057 | −0.9269 | −0.7971 | 2.1339 | 2.1476 | 2.1527 |
| (0, 0.375, −0.375) | −0.9967 | −0.9299 | −0.7961 | 2.1340 | 2.1469 | 2.1516 |
| (0, 0.375, −0.25) | −0.9967 | −0.9309 | −0.7959 | 2.1340 | 2.1468 | 2.1515 |
| (0, 0.375, −0.125) | −0.9966 | −0.9308 | −0.7960 | 2.1340 | 2.1466 | 2.1514 |
| (0.083, 0.375, 0.125) | −1.0052 | −0.9272 | −0.7975 | 2.1340 | 2.1471 | 2.1524 |
| (0.083, 0.375, 0.25) | −1.0052 | −0.9262 | −0.7977 | 2.1340 | 2.1472 | 2.1525 |
| (0.083, 0.375, 0.375) | −1.0054 | −0.9261 | −0.7975 | 2.1340 | 2.1474 | 2.1526 |
| (0, 0.375, 0) | −0.9964 | −0.9297 | −0.7963 | 2.1341 | 2.1464 | 2.1514 |
| (0, 0.375, 0.5) | −0.9965 | −0.9285 | −0.7964 | 2.1341 | 2.1469 | 2.1516 |
| (0.167, 0.375, −0.375) | −1.0144 | −0.9267 | −0.7969 | 2.1341 | 2.1490 | 2.1546 |
| (0.167, 0.375, −0.25) | −1.0143 | −0.9279 | −0.7967 | 2.1341 | 2.1488 | 2.1545 |
| (0.167, 0.375, −0.125) | −1.0141 | −0.9282 | −0.7970 | 2.1341 | 2.1486 | 2.1544 |
| (0, 0.375, 0.125) | −0.9962 | −0.9282 | −0.7966 | 2.1342 | 2.1464 | 2.1514 |
| (0, 0.375, 0.25) | −0.9962 | −0.9273 | −0.7968 | 2.1342 | 2.1466 | 2.1515 |
| (0, 0.375, 0.375) | −0.9963 | −0.9274 | −0.7967 | 2.1342 | 2.1468 | 2.1516 |
| (0.167, 0.375, 0) | −1.0139 | −0.9275 | −0.7975 | 2.1342 | 2.1485 | 2.1543 |
| (0.167, 0.375, 0.5) | −1.0143 | −0.9254 | −0.7974 | 2.1342 | 2.1490 | 2.1547 |
| (0.167, 0.375, 0.125) | −1.0138 | −0.9261 | −0.7980 | 2.1343 | 2.1485 | 2.1543 |
| (0.167, 0.375, 0.25) | −1.0138 | −0.9250 | −0.7981 | 2.1343 | 2.1486 | 2.1545 |
| (0.167, 0.375, 0.375) | −1.0141 | −0.9247 | −0.7979 | 2.1343 | 2.1488 | 2.1546 |
| (0.25, 0.375, −0.25) | −1.0193 | −0.9272 | −0.7966 | 2.1346 | 2.1507 | 2.1568 |
| (0.25, 0.375, −0.125) | −1.0192 | −0.9276 | −0.7970 | 2.1346 | 2.1505 | 2.1566 |
| (0.25, 0.375, 0) | −1.0191 | −0.9269 | −0.7976 | 2.1347 | 2.1504 | 2.1566 |
| (0.25, 0.375, 0.125) | −1.0191 | −0.9255 | −0.7980 | 2.1347 | 2.1504 | 2.1566 |
| (0.25, 0.375, 0.5) | −1.0193 | −0.9245 | −0.7971 | 2.1347 | 2.1509 | 2.1570 |
| (0.083, −0.375, 0) | −0.9894 | −0.9305 | −0.7956 | 2.1348 | 2.1467 | 2.1517 |
| (0.083, −0.375, 0.125) | −0.9896 | −0.9319 | −0.7954 | 2.1348 | 2.1469 | 2.1517 |
| (0.083, −0.375, 0.25) | −0.9896 | −0.9321 | −0.7953 | 2.1348 | 2.1470 | 2.1518 |
| (0.083, −0.375, 0.375) | −0.9895 | −0.9311 | −0.7954 | 2.1348 | 2.1472 | 2.1518 |
| (0.25, 0.375, 0.25) | −1.0192 | −0.9242 | −0.7981 | 2.1348 | 2.1506 | 2.1568 |
| (0.25, 0.375, 0.375) | −1.0193 | −0.9238 | −0.7977 | 2.1348 | 2.1508 | 2.1570 |
| (0.083, −0.375, 0.5) | −0.9894 | −0.9295 | −0.7956 | 2.1349 | 2.1472 | 2.1519 |
| (0.083, −0.375, −0.375) | −0.9892 | −0.9282 | −0.7958 | 2.1349 | 2.1470 | 2.1519 |
| (0.083, −0.375, −0.25) | −0.9892 | −0.9279 | −0.7958 | 2.1349 | 2.1468 | 2.1518 |
| (0.083, −0.375, −0.125) | −0.9893 | −0.9289 | −0.7958 | 2.1349 | 2.1467 | 2.1518 |
| (0.333, 0.375, −0.25) | −1.0189 | −0.9272 | −0.7962 | 2.1350 | 2.1526 | 2.1588 |
| (0.333, 0.375, 0) | −1.0192 | −0.9268 | −0.7973 | 2.1351 | 2.1524 | 2.1586 |
| (0.333, 0.375, 0.375) | −1.0192 | −0.9235 | −0.7971 | 2.1351 | 2.1527 | 2.1590 |
| (0.333, 0.375, −0.125) | −1.0191 | −0.9276 | −0.7967 | 2.1351 | 2.1524 | 2.1587 |
| (0.333, 0.375, 0.125) | −1.0192 | −0.9252 | −0.7976 | 2.1352 | 2.1525 | 2.1587 |
| (0.333, 0.375, 0.25) | −1.0193 | −0.9239 | −0.7976 | 2.1352 | 2.1526 | 2.1588 |
| (0.417, 0.375, 0.25) | −1.0134 | −0.9239 | −0.7968 | 2.1354 | 2.1542 | 2.1601 |
| (0.417, 0.375, −0.25) | −1.0129 | −0.9277 | −0.7957 | 2.1354 | 2.1541 | 2.1601 |
| (0.417, 0.375, 0) | −1.0131 | −0.9271 | −0.7967 | 2.1355 | 2.1540 | 2.1600 |
| (0.167, −0.375, 0) | −0.9859 | −0.9308 | −0.7951 | 2.1356 | 2.1479 | 2.1534 |
| (0.167, −0.375, 0.125) | −0.9859 | −0.9324 | −0.7949 | 2.1356 | 2.1481 | 2.1534 |
| (0.167, −0.375, 0.25) | −0.9860 | −0.9327 | −0.7948 | 2.1356 | 2.1483 | 2.1534 |
| (0.167, −0.375, 0.375) | −0.9859 | −0.9316 | −0.7948 | 2.1356 | 2.1483 | 2.1534 |
| (0.167, −0.375, 0.5) | −0.9858 | −0.9298 | −0.7948 | 2.1357 | 2.1483 | 2.1535 |
| (0.167, −0.375, −0.375) | −0.9857 | −0.9283 | −0.7949 | 2.1357 | 2.1482 | 2.1535 |
| (0.167, −0.375, −0.25) | −0.9857 | −0.9279 | −0.7951 | 2.1357 | 2.1480 | 2.1535 |
| (0.167, −0.375, −0.125) | −0.9858 | −0.9290 | −0.7951 | 2.1357 | 2.1479 | 2.1534 |
| (0.417, −0.375, −0.375) | −0.9972 | −0.9256 | −0.7948 | 2.1359 | 2.1544 | 2.1598 |
| (0.417, −0.375, −0.125) | −0.9968 | −0.9269 | −0.7955 | 2.1359 | 2.1543 | 2.1596 |
| (0.417, −0.375, 0.125) | −0.9969 | −0.9303 | −0.7952 | 2.1360 | 2.1543 | 2.1596 |
| (0.25, −0.375, 0) | −0.9860 | −0.9307 | −0.7949 | 2.1361 | 2.1501 | 2.1557 |
| (0.25, −0.375, 0.125) | −0.9861 | −0.9324 | −0.7948 | 2.1361 | 2.1502 | 2.1557 |
| (0.25, −0.375, 0.25) | −0.9862 | −0.9326 | −0.7946 | 2.1361 | 2.1503 | 2.1558 |
| (0.25, −0.375, 0.375) | −0.9863 | −0.9314 | −0.7944 | 2.1361 | 2.1504 | 2.1559 |
| (0.25, −0.375, −0.375) | −0.9861 | −0.9279 | −0.7945 | 2.1361 | 2.1502 | 2.1560 |
| (0.25, −0.375, −0.25) | −0.9860 | −0.9275 | −0.7947 | 2.1361 | 2.1501 | 2.1559 |
| (0.25, −0.375, −0.125) | −0.9859 | −0.9287 | −0.7949 | 2.1361 | 2.1500 | 2.1558 |
| (0.333, −0.375, 0) | −0.9898 | −0.9300 | −0.7951 | 2.1361 | 2.1525 | 2.1580 |
| (0.333, −0.375, −0.375) | −0.9902 | −0.9270 | −0.7944 | 2.1361 | 2.1526 | 2.1583 |
| (0.333, −0.375, −0.25) | −0.9899 | −0.9267 | −0.7947 | 2.1361 | 2.1525 | 2.1582 |
| (0.333, −0.375, −0.125) | −0.9898 | −0.9280 | −0.7950 | 2.1361 | 2.1525 | 2.1581 |
| (0.333, −0.375, 0.125) | −0.9899 | −0.9316 | −0.7949 | 2.1362 | 2.1526 | 2.1580 |
| (0.333, −0.375, 0.25) | −0.9902 | −0.9318 | −0.7946 | 2.1362 | 2.1527 | 2.1581 |
| (0, 0.5, 0) | −1.0210 | −0.8756 | −0.8528 | 2.1404 | 2.1464 | 2.1555 |
| (0, 0.5, 0.125) | −1.0210 | −0.8755 | −0.8527 | 2.1404 | 2.1464 | 2.1555 |
| (0, 0.5, 0.25) | −1.0209 | −0.8753 | −0.8525 | 2.1405 | 2.1465 | 2.1555 |
| (0, 0.5, 0.5) | −1.0208 | −0.8749 | −0.8523 | 2.1405 | 2.1467 | 2.1554 |
| (0, 0.5, 0.375) | −1.0208 | −0.8750 | −0.8523 | 2.1405 | 2.1467 | 2.1554 |
| (0.083, 0.5, 0) | −1.0167 | −0.8757 | −0.8527 | 2.1408 | 2.1470 | 2.1561 |
| (0.083, 0.5, 0.125) | −1.0172 | −0.8758 | −0.8527 | 2.1408 | 2.1470 | 2.1561 |
| (0.083, 0.5, −0.25) | −1.0158 | −0.8750 | −0.8522 | 2.1408 | 2.1471 | 2.1560 |
| (0.083, 0.5, −0.125) | −1.0161 | −0.8754 | −0.8525 | 2.1408 | 2.1470 | 2.1561 |
| (0.083, 0.5, 0.25) | −1.0173 | −0.8756 | −0.8525 | 2.1409 | 2.1471 | 2.1561 |
| (0.083, 0.5, 0.375) | −1.0170 | −0.8752 | −0.8522 | 2.1409 | 2.1472 | 2.1560 |
| (0.083, 0.5, 0.5) | −1.0164 | −0.8749 | −0.8520 | 2.1409 | 2.1473 | 2.1559 |
| (0.083, 0.5, −0.375) | −1.0159 | −0.8748 | −0.8520 | 2.1409 | 2.1473 | 2.1560 |
| (0.167, 0.5, 0) | −1.0107 | −0.8758 | −0.8523 | 2.1416 | 2.1485 | 2.1579 |
| (0.167, 0.5, −0.125) | −1.0099 | −0.8754 | −0.8520 | 2.1416 | 2.1485 | 2.1579 |
| (0.167, 0.5, 0.25) | −1.0115 | −0.8758 | −0.8520 | 2.1417 | 2.1486 | 2.1578 |
| (0.167, 0.5, −0.25) | −1.0095 | −0.8749 | −0.8515 | 2.1417 | 2.1487 | 2.1578 |
| (0.167, 0.5, 0.125) | −1.0113 | −0.8760 | −0.8523 | 2.1417 | 2.1485 | 2.1579 |
| (0.167, 0.5, 0.5) | −1.0103 | −0.8749 | −0.8513 | 2.1418 | 2.1489 | 2.1576 |
| (0.167, 0.5, 0.375) | −1.0110 | −0.8754 | −0.8516 | 2.1418 | 2.1488 | 2.1577 |
| (0.167, 0.5, −0.375) | −1.0097 | −0.8747 | −0.8513 | 2.1418 | 2.1488 | 2.1577 |
| (0.25, 0.5, 0) | −1.0077 | −0.8761 | −0.8517 | 2.1423 | 2.1507 | 2.1607 |
| (0.25, 0.5, −0.125) | −1.0070 | −0.8756 | −0.8513 | 2.1423 | 2.1507 | 2.1606 |
| (0.25, 0.5, 0.125) | −1.0084 | −0.8763 | −0.8517 | 2.1424 | 2.1508 | 2.1606 |
| (0.25, 0.5, −0.25) | −1.0066 | −0.8750 | −0.8508 | 2.1424 | 2.1509 | 2.1605 |
| (0.25, 0.5, 0.25) | −1.0086 | −0.8760 | −0.8513 | 2.1425 | 2.1509 | 2.1605 |
| (0.25, 0.5, 0.375) | −1.0082 | −0.8754 | −0.8508 | 2.1425 | 2.1510 | 2.1604 |
| (0.25, 0.5, 0.5) | −1.0075 | −0.8749 | −0.8504 | 2.1425 | 2.1511 | 2.1603 |
| (0.25, 0.5, −0.375) | −1.0068 | −0.8747 | −0.8504 | 2.1425 | 2.1510 | 2.1604 |
| (0.333, 0.5, 0) | −1.0084 | −0.8763 | −0.8511 | 2.1426 | 2.1532 | 2.1612 |
| (0.333, 0.5, −0.25) | −1.0076 | −0.8752 | −0.8500 | 2.1426 | 2.1533 | 2.1614 |
| (0.5, 0.5, 0) | −1.0116 | −0.8766 | −0.8503 | 2.1426 | 2.1562 | 2.1612 |
| (0.333, 0.5, −0.125) | −1.0078 | −0.8758 | −0.8507 | 2.1426 | 2.1532 | 2.1613 |
| (0.417, 0.5, 0) | −1.0107 | −0.8766 | −0.8505 | 2.1426 | 2.1553 | 2.1612 |
| (0.417, 0.5, −0.25) | −1.0105 | −0.8755 | −0.8494 | 2.1426 | 2.1554 | 2.1614 |
| (0.417, 0.5, −0.125) | −1.0104 | −0.8762 | −0.8502 | 2.1426 | 2.1553 | 2.1613 |
| (0.333, 0.5, 0.25) | −1.0094 | −0.8760 | −0.8505 | 2.1427 | 2.1534 | 2.1613 |
| (0.333, 0.5, 0.5) | −1.0085 | −0.8749 | −0.8495 | 2.1427 | 2.1535 | 2.1614 |
| (0.5, 0.5, 0.25) | −1.0122 | −0.8758 | −0.8493 | 2.1427 | 2.1563 | 2.1613 |
| (0.5, 0.5, 0.5) | −1.0127 | −0.8749 | −0.8484 | 2.1427 | 2.1563 | 2.1614 |
| (0.333, 0.5, 0.125) | −1.0091 | −0.8764 | −0.8510 | 2.1427 | 2.1533 | 2.1612 |
| (0.333, 0.5, −0.375) | −1.0078 | −0.8748 | −0.8495 | 2.1427 | 2.1534 | 2.1614 |
| (0.417, 0.5, 0.125) | −1.0113 | −0.8765 | −0.8504 | 2.1427 | 2.1554 | 2.1612 |
| (0.417, 0.5, 0.25) | −1.0117 | −0.8760 | −0.8497 | 2.1427 | 2.1554 | 2.1613 |
| (0.417, 0.5, −0.375) | −1.0109 | −0.8750 | −0.8489 | 2.1427 | 2.1554 | 2.1614 |
| (0.333, 0.5, 0.375) | −1.0091 | −0.8754 | −0.8499 | 2.1428 | 2.1535 | 2.1614 |

BoltzTraP2 returned −0.6909 eV for the valence band's top and 2.1135 eV for the conduction band's bottom. Their difference is a gap of 2.804 eV, against 2.806 eV in the run that relaxed the cell, which had rVV10 and other settings. A semilocal gap is too narrow, and a hybrid functional widens it by mixing in exact exchange. In separate runs in our DFT code, the dielectric-dependent hybrid of r²SCAN made this state's gap 2.785 eV wider than r²SCAN did, so for transport the two sides were moved that much further apart. That matters only for carriers that heat excites across it, and leaves the masses as they are.

A series can swing between its points, so 32 further k-points beside the edges were calculated and kept out of the fit:

| k | V1 calculated | V1 fitted | C1 calculated | C1 fitted |
| --- | --- | --- | --- | --- |
| (0.012, −0.007, 0.011) | −0.6913 | −0.6914 | 2.1138 | 2.1138 |
| (0.009, 0.039, −0.028) | −0.6926 | −0.6931 | 2.1141 | 2.1141 |
| (−0.032, 0.024, 0.071) | −0.6918 | −0.6922 | 2.1139 | 2.1139 |
| (−0.059, 0.102, −0.057) | −0.6999 | −0.7023 | 2.1157 | 2.1157 |
| (0.012, −0.007, 0.261) | −0.6917 | −0.6918 | 2.1139 | 2.1138 |
| (0.009, 0.039, 0.222) | −0.6929 | −0.6934 | 2.1141 | 2.1141 |
| (−0.032, 0.024, 0.321) | −0.6923 | −0.6927 | 2.1140 | 2.1139 |
| (−0.059, 0.102, 0.193) | −0.7000 | −0.7023 | 2.1157 | 2.1157 |
| (0.012, −0.007, −0.489) | −0.6921 | −0.6921 | 2.1139 | 2.1139 |
| (0.009, 0.039, 0.472) | −0.6933 | −0.6938 | 2.1141 | 2.1142 |
| (−0.032, 0.024, −0.429) | −0.6925 | −0.6930 | 2.1140 | 2.1140 |
| (−0.059, 0.102, 0.443) | −0.7005 | −0.7028 | 2.1157 | 2.1157 |
| (0.178, −0.007, 0.011) | −0.6914 | −0.6915 | 2.1139 | 2.1139 |
| (0.175, 0.039, −0.028) | −0.6927 | −0.6931 | 2.1141 | 2.1141 |
| (0.135, 0.024, 0.071) | −0.6920 | −0.6924 | 2.1140 | 2.1139 |
| (0.108, 0.102, −0.057) | −0.7000 | −0.7021 | 2.1155 | 2.1155 |
| (0.178, −0.007, 0.261) | −0.6918 | −0.6919 | 2.1139 | 2.1139 |
| (0.175, 0.039, 0.222) | −0.6931 | −0.6936 | 2.1141 | 2.1141 |
| (0.135, 0.024, 0.321) | −0.6924 | −0.6929 | 2.1140 | 2.1140 |
| (0.108, 0.102, 0.193) | −0.7005 | −0.7026 | 2.1155 | 2.1155 |
| (0.178, −0.007, −0.239) | −0.6913 | −0.6914 | 2.1139 | 2.1139 |
| (0.175, 0.039, −0.278) | −0.6927 | −0.6931 | 2.1140 | 2.1141 |
| (0.135, 0.024, −0.179) | −0.6918 | −0.6922 | 2.1139 | 2.1139 |
| (0.108, 0.102, −0.307) | −0.7002 | −0.7024 | 2.1154 | 2.1155 |
| (0.345, −0.007, 0.011) | −0.6916 | −0.6915 | 2.1139 | 2.1139 |
| (0.342, 0.039, −0.028) | −0.6928 | −0.6931 | 2.1140 | 2.1141 |
| (0.301, 0.024, 0.071) | −0.6921 | −0.6927 | 2.1139 | 2.1140 |
| (0.274, 0.102, −0.057) | −0.7002 | −0.7022 | 2.1155 | 2.1156 |
| (0.345, −0.007, −0.489) | −0.6913 | −0.6912 | 2.1137 | 2.1137 |
| (0.342, 0.039, 0.472) | −0.6927 | −0.6928 | 2.1139 | 2.1139 |
| (0.301, 0.024, −0.429) | −0.6918 | −0.6921 | 2.1138 | 2.1138 |
| (0.274, 0.102, 0.443) | −0.7004 | −0.7014 | 2.1154 | 2.1154 |

Over all the bands, weighted by how near each level is to its edge, the root mean square miss is 0.6 meV. The series doesn't overshoot the calculated edges.

#### Valleys and band edges

A valley is a minimum of a band's distance from the gap. Minima with a barrier of under 15 meV between them count as one valley, which is placed at a point of symmetry if it holds one, and its depth is that of its lowest point. These lie within 0.3 eV of their edge. Copies are those that symmetry makes, less any that are joined in that way, and more copies or bands hold more carriers at the same energy.

| Carriers | k | Depth (eV) | Copies | Bands |
| --- | --- | --- | --- | --- |
| holes | (0.5, 0, 0.5) | 0.000 | 1 | 1 |
| holes | (0.5, 0.5, 0.5) | 0.184 | 1 | 1 |
| holes | (0, 0, 0) | 0.233 | 1 | 1 |
| holes | (0.5, 0, 0.5) | 0.294 | 1 | 1 |
| electrons | (0.5, 0, 0.5) | 0.000 | 1 | 1 |
| electrons | (0, 0, 0) | 0.030 | 1 | 2 |
| electrons | (0, 0.5, 0) | 0.047 | 1 | 1 |
| electrons | (0, 0, 0.5) | 0.234 | 1 | 1 |
| electrons | (0, 0, 0) | 0.253 | 1 | 2 |
| electrons | (0.5, 0.5, 0.5) | 0.274 | 1 | 1 |

The highest valence band is 0.16 eV wide among the calculated points, and the lowest conduction band 0.03 eV.

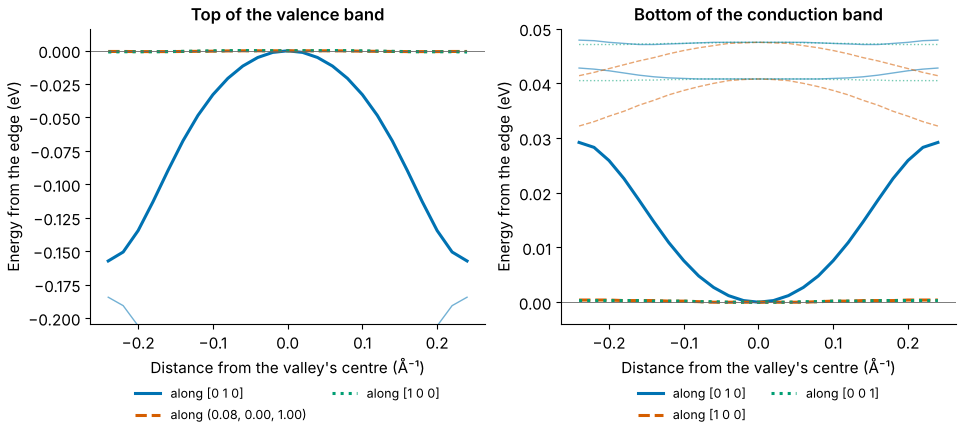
The interpolated bands of ordering F1-1 of NaTi3Al3Br4Cl18 (F1) near each edge, in r²SCAN, along the three principal axes of that side's conductivity. Thick lines are the band at the edge, and thin ones any of the next three that come into view. The two panels have their own scales.

The band at the holes' edge, in eV from that edge, through k = (0.5, 0, 0.5):

| Distance (Å⁻¹) | Along [0 1 0] | Along (0.08, 0.00, 1.00) | Along [1 0 0] |
| --- | --- | --- | --- |
| −0.24 | −0.1573 | −0.0007 | −0.0011 |
| −0.22 | −0.1506 | −0.0007 | −0.0009 |
| −0.20 | −0.1346 | −0.0008 | −0.0009 |
| −0.18 | −0.1129 | −0.0008 | −0.0009 |
| −0.16 | −0.0896 | −0.0008 | −0.0008 |
| −0.14 | −0.0675 | −0.0007 | −0.0006 |
| −0.12 | −0.0485 | −0.0006 | −0.0004 |
| −0.10 | −0.0330 | −0.0005 | −0.0002 |
| −0.08 | −0.0208 | −0.0003 | −0.0001 |
| −0.06 | −0.0116 | −0.0002 | 0.0000 |
| −0.04 | −0.0052 | −0.0002 | −0.0001 |
| −0.02 | −0.0014 | −0.0002 | −0.0001 |
| 0.00 | −0.0002 | −0.0002 | −0.0002 |
| 0.02 | −0.0014 | −0.0002 | −0.0001 |
| 0.04 | −0.0052 | −0.0002 | −0.0001 |
| 0.06 | −0.0116 | −0.0002 | 0.0000 |
| 0.08 | −0.0208 | −0.0003 | −0.0001 |
| 0.10 | −0.0330 | −0.0005 | −0.0002 |
| 0.12 | −0.0485 | −0.0006 | −0.0004 |
| 0.14 | −0.0675 | −0.0007 | −0.0006 |
| 0.16 | −0.0896 | −0.0008 | −0.0008 |
| 0.18 | −0.1129 | −0.0008 | −0.0009 |
| 0.20 | −0.1346 | −0.0008 | −0.0009 |
| 0.22 | −0.1506 | −0.0007 | −0.0009 |
| 0.24 | −0.1573 | −0.0007 | −0.0011 |

Its rise is its mean move away from the gap at ±0.04 Å⁻¹, and a parabola has m/mₑ = 3.81 eV Å² × k² over that rise. These masses are the fitted series' at this one point, and the next section's average over all the warm carriers.

| Along | Rise (meV) | Mass (mₑ) |
| --- | --- | --- |
| [0 1 0] | 5.00 | 1.2 |
| (0.08, 0.00, 1.00) | 0.00 | flat |
| [1 0 0] | −0.10 | flat |

The band at the electrons' edge, in eV from that edge, through k = (0.5, 0, 0.5):

| Distance (Å⁻¹) | Along [0 1 0] | Along [1 0 0] | Along [0 0 1] |
| --- | --- | --- | --- |
| −0.24 | 0.0292 | 0.0004 | 0.0003 |
| −0.22 | 0.0283 | 0.0004 | 0.0003 |
| −0.20 | 0.0259 | 0.0004 | 0.0003 |
| −0.18 | 0.0226 | 0.0003 | 0.0003 |
| −0.16 | 0.0187 | 0.0003 | 0.0003 |
| −0.14 | 0.0147 | 0.0003 | 0.0002 |
| −0.12 | 0.0109 | 0.0002 | 0.0002 |
| −0.10 | 0.0076 | 0.0002 | 0.0002 |
| −0.08 | 0.0048 | 0.0001 | 0.0001 |
| −0.06 | 0.0027 | 0.0000 | 0.0001 |
| −0.04 | 0.0012 | 0.0000 | 0.0000 |
| −0.02 | 0.0003 | 0.0000 | 0.0000 |
| 0.00 | 0.0000 | 0.0000 | 0.0000 |
| 0.02 | 0.0003 | 0.0000 | 0.0000 |
| 0.04 | 0.0012 | 0.0000 | 0.0000 |
| 0.06 | 0.0027 | 0.0000 | 0.0001 |
| 0.08 | 0.0048 | 0.0001 | 0.0001 |
| 0.10 | 0.0076 | 0.0002 | 0.0002 |
| 0.12 | 0.0109 | 0.0002 | 0.0002 |
| 0.14 | 0.0147 | 0.0003 | 0.0002 |
| 0.16 | 0.0187 | 0.0003 | 0.0003 |
| 0.18 | 0.0226 | 0.0003 | 0.0003 |
| 0.20 | 0.0259 | 0.0004 | 0.0003 |
| 0.22 | 0.0283 | 0.0004 | 0.0003 |
| 0.24 | 0.0292 | 0.0004 | 0.0003 |

Its rises and masses are found in the same way.

| Along | Rise (meV) | Mass (mₑ) |
| --- | --- | --- |
| [0 1 0] | 1.20 | 5.1 |
| [1 0 0] | 0.00 | flat |
| [0 0 1] | 0.00 | flat |

#### Effective masses

The mass that counts for conduction averages over every valley and band that the carriers occupy. With one time τ between collisions, σ = ne²τ/m, so the calculated σ/τ and n give the tensor 1/m without any knowledge of τ.

For holes at 300 K, BoltzTraP2 returned these densities and conductivities, with σ/τ in 10¹⁶ S/(m s):

| Fermi level into the band (eV) | Holes per cm³ | xx | xy | xz | yy | yz | zz |
| --- | --- | --- | --- | --- | --- | --- | --- |
| −0.270 | 1.01×10¹⁶ | 0.0001 | −0.0009 | 0.0000 | 0.0246 | 0.0000 | 0.0000 |
| −0.250 | 2.19×10¹⁶ | 0.0001 | −0.0019 | 0.0000 | 0.0532 | 0.0000 | 0.0001 |
| −0.230 | 4.74×10¹⁶ | 0.0003 | −0.0041 | 0.0000 | 0.1154 | 0.0000 | 0.0002 |
| −0.210 | 1.03×10¹⁷ | 0.0007 | −0.0090 | 0.0000 | 0.2501 | 0.0001 | 0.0005 |
| −0.190 | 2.23×10¹⁷ | 0.0015 | −0.0194 | 0.0000 | 0.5420 | 0.0001 | 0.0010 |
| −0.170 | 4.83×10¹⁷ | 0.0032 | −0.0421 | 0.0000 | 1.1742 | 0.0003 | 0.0022 |
| −0.150 | 1.05×10¹⁸ | 0.0070 | −0.0911 | 0.0001 | 2.5422 | 0.0006 | 0.0047 |
| −0.130 | 2.26×10¹⁸ | 0.0152 | −0.1969 | 0.0001 | 5.4968 | 0.0014 | 0.0102 |
| −0.110 | 4.87×10¹⁸ | 0.0327 | −0.4246 | 0.0002 | 11.8504 | 0.0030 | 0.0220 |
| −0.090 | 1.05×10¹⁹ | 0.0701 | −0.9096 | 0.0005 | 25.3900 | 0.0065 | 0.0472 |
| −0.070 | 2.22×10¹⁹ | 0.1485 | −1.9237 | 0.0010 | 53.6958 | 0.0140 | 0.1002 |
| −0.050 | 4.58×10¹⁹ | 0.3064 | −3.9627 | 0.0019 | 110.6160 | 0.0294 | 0.2080 |
| −0.030 | 9.05×10¹⁹ | 0.6033 | −7.7706 | 0.0034 | 216.9380 | 0.0598 | 0.4142 |

Between those rows, the 1.0×10¹⁷ holes per cm³ of a net doping of 10¹⁷ have this σ/τ, in the same unit:

```
    0.000671    -0.008716     0.000005
   -0.008716     0.243285     0.000062
    0.000005     0.000062     0.000451
```

Dividing by ne²/mₑ = 0.2818, also in that unit, gives 1/m in 1/mₑ:

```
    0.00238    -0.03093     0.00002
   -0.03093     0.86334     0.00022
    0.00002     0.00022     0.00160
```

Its principal masses are 1.2 along [0 1 0], over 30 along (0.08, 0.00, 1.00) and over 30 along [1 0 0]. The conductivity mass of grains side by side is their harmonic mean, 3.46 mₑ. The Fermi level lies 0.211 eV from the edge, inside the gap, where one parabolic band of free electrons would hold 7.24×10¹⁵ per cm³. The density-of-states mass is therefore (1.00×10¹⁷/7.24×10¹⁵)^(2/3) = 5.76 mₑ.

With four different tenths of the k-points left out of the fit, though never the two at the edges, the conductivity mass is 3.466, 3.478, 3.471 and 3.478. Its largest change, 0.019 mₑ, is taken as the error from the sampling.

For electrons at 300 K, BoltzTraP2 returned these densities and conductivities, with σ/τ in 10¹⁶ S/(m s):

| Fermi level into the band (eV) | Electrons per cm³ | xx | xy | xz | yy | yz | zz |
| --- | --- | --- | --- | --- | --- | --- | --- |
| −0.300 | 1.22×10¹⁶ | 0.0001 | −0.0001 | 0.0000 | 0.0019 | 0.0000 | 0.0000 |
| −0.280 | 2.65×10¹⁶ | 0.0001 | −0.0001 | 0.0000 | 0.0041 | 0.0000 | 0.0000 |
| −0.260 | 5.75×10¹⁶ | 0.0003 | −0.0003 | 0.0000 | 0.0089 | 0.0000 | 0.0000 |
| −0.240 | 1.25×10¹⁷ | 0.0007 | −0.0007 | 0.0000 | 0.0193 | 0.0000 | 0.0000 |
| −0.220 | 2.70×10¹⁷ | 0.0015 | −0.0014 | 0.0000 | 0.0419 | 0.0000 | 0.0000 |
| −0.200 | 5.86×10¹⁷ | 0.0033 | −0.0031 | 0.0000 | 0.0909 | 0.0000 | 0.0001 |
| −0.180 | 1.27×10¹⁸ | 0.0072 | −0.0067 | 0.0000 | 0.1969 | 0.0000 | 0.0001 |
| −0.160 | 2.75×10¹⁸ | 0.0155 | −0.0145 | 0.0000 | 0.4263 | 0.0000 | 0.0003 |
| −0.140 | 5.95×10¹⁸ | 0.0336 | −0.0314 | 0.0000 | 0.9220 | 0.0000 | 0.0006 |
| −0.120 | 1.29×10¹⁹ | 0.0726 | −0.0678 | 0.0001 | 1.9881 | −0.0001 | 0.0013 |
| −0.100 | 2.77×10¹⁹ | 0.1566 | −0.1453 | 0.0001 | 4.2617 | −0.0002 | 0.0028 |
| −0.080 | 5.94×10¹⁹ | 0.3356 | −0.3076 | 0.0003 | 9.0204 | −0.0004 | 0.0060 |

Between those rows, the 1.0×10¹⁷ electrons per cm³ of a net doping of 10¹⁷ have this σ/τ, in the same unit:

```
    0.000564    -0.000529     0.000000
   -0.000529     0.015516    -0.000001
    0.000000    -0.000001     0.000010
```

Dividing by ne²/mₑ = 0.2818, also in that unit, gives 1/m in 1/mₑ:

```
    0.00200    -0.00188     0.00000
   -0.00188     0.05506     0.00000
    0.00000     0.00000     0.00004
```

Its principal masses are 18 along [0 1 0], over 30 along [1 0 0] and over 30 along [0 0 1]. The conductivity mass of grains side by side is their harmonic mean, 52.5 mₑ, which says only that the band is flat and its carriers are localised. The Fermi level lies 0.246 eV from the edge, inside the gap, where one parabolic band of free electrons would hold 1.87×10¹⁵ per cm³. The density-of-states mass is therefore (1.00×10¹⁷/1.87×10¹⁵)^(2/3) = 14.2 mₑ.

With four different tenths of the k-points left out of the fit, though never the two at the edges, the conductivity mass is 52.27, 52.55, 52.47 and 52.33. Its largest change, 0.28 mₑ, is taken as the error from the sampling. BoltzTraP2's four fits and sums, for both carriers, took 22 s on 4 CPUs (AMD EPYC).

Hotter carriers reach further from the edge, where a band is no longer a parabola and other valleys begin:

| Carriers | T (K) | Lightest | Middle | Heaviest | Conductivity mass | Density-of-states mass |
| --- | --- | --- | --- | --- | --- | --- |
| holes | 300 | 1.16 | over 30 | over 30 | 3.46 | 5.76 |
| holes | 600 | 1.33 | over 30 | over 30 | 3.98 | 3.80 |
| holes | 900 | 1.67 | over 30 | over 30 | 4.97 | 3.11 |
| electrons | 300 | 18.1 | over 30 | over 30 | over 30 | 14.2 |
| electrons | 600 | over 30 | over 30 | over 30 | over 30 | 10.2 |
| electrons | 900 | over 30 | over 30 | over 30 | over 30 | 8.13 |

#### The undoped crystal

A band holds carriers as N = 2(m kT/2πħ²)^(3/2) levels at its edge would, with m the density-of-states mass above. Heat then excites nᵢ = √(N_c N_v) exp(−E_g/2kT) of each kind. The gap is 2.804 + 2.785 = 5.589 eV, with the correction from the dielectric-dependent hybrid of r²SCAN, and is kept at its value for atoms at rest. Hybrids differ in how much exact exchange they mix in, and so in the gap. In the calculation of this polymorph's optics, HSE06 widens it by 3.891 − 2.968 = 0.923 eV. That would multiply nᵢ at 300 K by exp((2.785 − 0.923) eV/2kT), which is about 4.4×10¹⁵, and shows how uncertain nᵢ is.

| T (K) | N_c (per cm³) | N_v (per cm³) | E_g/2kT | nᵢ (per cm³) | Fermi level above the valence top (eV) |
| --- | --- | --- | --- | --- | --- |
| 300 | 1.34×10²¹ | 3.47×10²⁰ | 108.10 | 7.67×10⁻²⁷ | 2.777 |
| 600 | 2.32×10²¹ | 5.26×10²⁰ | 54.05 | 0.00370 | 2.756 |
| 900 | 3.02×10²¹ | 7.17×10²⁰ | 36.03 | 3.30×10⁵ | 2.739 |

### Ordering F1-1070

#### The bands

The cell, in Å, is the one relaxed in r²SCAN+rVV10, with 58 atoms. Tensors below are in its Cartesian frame, directions in square brackets are the nearest short multiples of its vectors, within 8°, and k-points are fractions of its reciprocal vectors.

```
    9.2867     0.0098     0.0513
   -0.5355    12.9881     0.0069
   -1.0877    -1.4756    14.4647
```

The density was found in r²SCAN without spin–orbit coupling, in VASP, with plane waves to 500 eV on a 3×2×2 mesh. rVV10, which serves the forces, is left out.

VASP printed these iterations, with the energy, its change and the residuals:

```
       N       E                     dE             d eps       ncg     rms          rms(c)
DAV:   1    -0.563146132049E+03   -0.56315E+03   -0.96204E+00  6360   0.140E+01    0.710E+00
DAV:   2    -0.562966529282E+03    0.17960E+00   -0.16715E+00  7800   0.123E+01    0.542E+00
DAV:   3    -0.562686030287E+03    0.28050E+00   -0.33039E-01  7740   0.750E+00    0.344E+00
DAV:   4    -0.562681790648E+03    0.42396E-02   -0.14869E-01  7890   0.206E+00    0.589E-01
DAV:   5    -0.562681521550E+03    0.26910E-03   -0.42732E-02  7815   0.119E+00    0.537E-01
DAV:   6    -0.562678136174E+03    0.33854E-02   -0.46673E-03  7500   0.590E-01    0.326E-01
DAV:   7    -0.562677885134E+03    0.25104E-03   -0.24664E-03  7080   0.139E-01    0.113E-01
DAV:   8    -0.562677854645E+03    0.30489E-04   -0.13974E-04  4170   0.777E-02    0.615E-02
DAV:   9    -0.562677838619E+03    0.16026E-04   -0.65318E-05  3270   0.932E-02    0.258E-02
DAV:  10    -0.562677832624E+03    0.59951E-05   -0.70252E-05  2880   0.581E-02
   1 F= -.56267783E+03 E0= -.56267783E+03  d E =-.453636E-36
```

Transport needs the bands' slopes within a few kT of each edge, which a uniform mesh smooths over where a valley is narrow. So the levels were found on a 6×4×4 mesh. No band bends sharply enough near an edge to need a finer spacing there. The mesh has 52 distinct k-points. 45 valence and 30 conduction bands come within 1.2 eV of the edges, and BoltzTraP2 fitted each by a Fourier series that reaches 107 Å in real space. The density, the levels and the fit took 2954 s on 60 CPUs (AMD EPYC).

These are the levels in eV that VASP returned at those k-points, beginning with the nearest to either edge. V1 is the highest valence level and C1 the lowest conduction level.

| k | V3 | V2 | V1 | C1 | C2 | C3 |
| --- | --- | --- | --- | --- | --- | --- |
| (0, 0, 0.5) | −1.0319 | −1.0007 | −0.9333 | 2.0629 | 2.0899 | 2.1211 |
| (0.5, 0, 0) | −1.0203 | −1.0007 | −0.9415 | 2.0604 | 2.0987 | 2.1288 |
| (0, 0, 0.25) | −1.0316 | −0.9955 | −0.9335 | 2.0626 | 2.0897 | 2.1209 |
| (0.5, 0, 0.25) | −1.0215 | −0.9980 | −0.9410 | 2.0606 | 2.0988 | 2.1291 |
| (0.5, 0, 0.5) | −1.0228 | −0.9953 | −0.9404 | 2.0607 | 2.0989 | 2.1293 |
| (0, 0, 0) | −1.0311 | −0.9901 | −0.9337 | 2.0622 | 2.0895 | 2.1208 |
| (0.333, 0, 0) | −1.0255 | −0.9993 | −0.9415 | 2.0608 | 2.0963 | 2.1269 |
| (0.333, 0, −0.25) | −1.0281 | −0.9961 | −0.9407 | 2.0610 | 2.0964 | 2.1271 |
| (0.333, 0, 0.25) | −1.0254 | −1.0004 | −0.9413 | 2.0611 | 2.0965 | 2.1271 |
| (0.333, 0, 0.5) | −1.0280 | −0.9971 | −0.9405 | 2.0613 | 2.0966 | 2.1274 |
| (0.167, 0, 0) | −1.0369 | −0.9935 | −0.9370 | 2.0618 | 2.0917 | 2.1228 |
| (0.167, 0, −0.25) | −1.0370 | −0.9948 | −0.9365 | 2.0620 | 2.0918 | 2.1230 |
| (0.167, 0, 0.25) | −1.0370 | −0.9985 | −0.9369 | 2.0621 | 2.0920 | 2.1230 |
| (0.167, 0, 0.5) | −1.0372 | −0.9997 | −0.9364 | 2.0624 | 2.0921 | 2.1232 |
| (0.167, −0.25, 0.5) | −1.0264 | −1.0001 | −0.9377 | 2.0710 | 2.0942 | 2.1213 |
| (0.167, −0.25, 0.25) | −1.0252 | −1.0003 | −0.9382 | 2.0706 | 2.0943 | 2.1212 |
| (0.167, −0.25, −0.25) | −1.0243 | −0.9941 | −0.9385 | 2.0706 | 2.0940 | 2.1212 |
| (0.167, −0.25, 0) | −1.0238 | −0.9937 | −0.9389 | 2.0702 | 2.0941 | 2.1210 |
| (0, 0.25, 0.5) | −1.0253 | −1.0066 | −0.9392 | 2.0713 | 2.0919 | 2.1197 |
| (0.333, −0.25, 0.5) | −1.0269 | −0.9966 | −0.9396 | 2.0699 | 2.0986 | 2.1258 |
| (0, 0.25, −0.25) | −1.0245 | −1.0022 | −0.9397 | 2.0708 | 2.0919 | 2.1196 |
| (0, 0.25, 0.25) | −1.0246 | −0.9993 | −0.9399 | 2.0710 | 2.0917 | 2.1195 |
| (0.333, −0.25, 0.25) | −1.0247 | −0.9996 | −0.9400 | 2.0696 | 2.0986 | 2.1256 |
| (0, 0.25, 0) | −1.0245 | −0.9944 | −0.9405 | 2.0705 | 2.0917 | 2.1194 |
| (0.333, −0.25, −0.25) | −1.0259 | −0.9935 | −0.9405 | 2.0696 | 2.0985 | 2.1256 |
| (0.333, −0.25, 0) | −1.0244 | −0.9963 | −0.9408 | 2.0694 | 2.0986 | 2.1255 |
| (0.5, 0.25, 0.5) | −1.0221 | −0.9958 | −0.9411 | 2.0693 | 2.1006 | 2.1285 |
| (0.5, 0.5, 0.5) | −1.0219 | −0.9965 | −0.9412 | 2.0795 | 2.1086 | 2.1218 |
| (0.5, 0.25, −0.25) | −1.0197 | −0.9982 | −0.9414 | 2.0690 | 2.1005 | 2.1283 |
| (0.5, 0.25, 0) | −1.0182 | −0.9982 | −0.9427 | 2.0688 | 2.1006 | 2.1281 |
| (0.333, 0.25, 0) | −1.0110 | −1.0007 | −0.9469 | 2.0691 | 2.0981 | 2.1265 |
| (0.5, 0.25, 0.25) | −1.0200 | −0.9960 | −0.9423 | 2.0691 | 2.1006 | 2.1283 |
| (0.333, 0.25, −0.25) | −1.0141 | −0.9994 | −0.9456 | 2.0693 | 2.0981 | 2.1267 |
| (0.333, 0.25, 0.25) | −1.0146 | −0.9999 | −0.9464 | 2.0695 | 2.0983 | 2.1267 |
| (0.5, 0.5, 0.25) | −1.0227 | −0.9952 | −0.9425 | 2.0791 | 2.1088 | 2.1219 |
| (0.333, 0.25, 0.5) | −1.0181 | −0.9985 | −0.9451 | 2.0697 | 2.0983 | 2.1269 |
| (0.167, 0.25, 0) | −1.0204 | −0.9994 | −0.9454 | 2.0699 | 2.0937 | 2.1223 |
| (0.167, 0.25, −0.25) | −1.0203 | −1.0039 | −0.9444 | 2.0702 | 2.0938 | 2.1224 |
| (0.167, 0.25, 0.25) | −1.0208 | −1.0045 | −0.9449 | 2.0704 | 2.0938 | 2.1224 |
| (0.333, 0.5, 0.5) | −1.0217 | −0.9958 | −0.9436 | 2.0799 | 2.1061 | 2.1201 |
| (0.167, 0.25, 0.5) | −1.0219 | −1.0082 | −0.9438 | 2.0707 | 2.0940 | 2.1226 |
| (0.5, 0.5, 0) | −1.0235 | −0.9937 | −0.9438 | 2.0787 | 2.1088 | 2.1220 |
| (0.333, 0.5, 0.25) | −1.0216 | −0.9959 | −0.9445 | 2.0795 | 2.1063 | 2.1202 |
| (0.167, 0.5, 0.5) | −1.0218 | −1.0040 | −0.9451 | 2.0808 | 2.1012 | 2.1161 |
| (0.333, 0.5, −0.25) | −1.0192 | −0.9935 | −0.9451 | 2.0794 | 2.1061 | 2.1201 |
| (0, 0.5, 0.5) | −1.0236 | −1.0105 | −0.9454 | 2.0812 | 2.0988 | 2.1140 |
| (0.333, 0.5, 0) | −1.0195 | −0.9933 | −0.9460 | 2.0790 | 2.1063 | 2.1202 |
| (0.167, 0.5, 0.25) | −1.0194 | −1.0029 | −0.9462 | 2.0803 | 2.1013 | 2.1162 |
| (0.167, 0.5, −0.25) | −1.0180 | −0.9995 | −0.9465 | 2.0801 | 2.1012 | 2.1162 |
| (0, 0.5, 0.25) | −1.0220 | −1.0047 | −0.9467 | 2.0806 | 2.0988 | 2.1140 |
| (0.167, 0.5, 0) | −1.0172 | −0.9972 | −0.9476 | 2.0796 | 2.1013 | 2.1162 |
| (0, 0.5, 0) | −1.0219 | −0.9979 | −0.9480 | 2.0800 | 2.0989 | 2.1141 |

BoltzTraP2 returned −0.9333 eV for the valence band's top and 2.0604 eV for the conduction band's bottom. Their difference is a gap of 2.994 eV, against 2.994 eV in the run that relaxed the cell, which had rVV10 and other settings. A semilocal gap is too narrow, and a hybrid functional widens it by mixing in exact exchange. In separate runs in our DFT code, the dielectric-dependent hybrid of r²SCAN made this state's gap 2.844 eV wider than r²SCAN did, so for transport the two sides were moved that much further apart. That matters only for carriers that heat excites across it, and leaves the masses as they are.

A series can swing between its points, so 40 further k-points beside the edges were calculated and kept out of the fit:

| k | V1 calculated | V1 fitted | C1 calculated | C1 fitted |
| --- | --- | --- | --- | --- |
| (0.012, −0.007, 0.011) | −0.9337 | −0.9337 | 2.0622 | 2.0622 |
| (0.009, 0.039, −0.028) | −0.9339 | −0.9340 | 2.0624 | 2.0624 |
| (−0.032, 0.024, 0.071) | −0.9337 | −0.9338 | 2.0623 | 2.0623 |
| (−0.059, 0.102, −0.057) | −0.9347 | −0.9346 | 2.0638 | 2.0638 |
| (0.012, −0.007, 0.261) | −0.9335 | −0.9335 | 2.0626 | 2.0626 |
| (0.009, 0.039, 0.222) | −0.9338 | −0.9338 | 2.0628 | 2.0628 |
| (−0.032, 0.024, 0.321) | −0.9335 | −0.9335 | 2.0628 | 2.0628 |
| (−0.059, 0.102, 0.193) | −0.9345 | −0.9345 | 2.0640 | 2.0640 |
| (0.012, −0.007, −0.489) | −0.9333 | −0.9333 | 2.0629 | 2.0629 |
| (0.009, 0.039, 0.472) | −0.9335 | −0.9335 | 2.0632 | 2.0631 |
| (−0.032, 0.024, −0.429) | −0.9334 | −0.9334 | 2.0630 | 2.0629 |
| (−0.059, 0.102, 0.443) | −0.9341 | −0.9341 | 2.0645 | 2.0645 |
| (0.178, −0.007, 0.011) | −0.9373 | −0.9373 | 2.0617 | 2.0618 |
| (0.175, 0.039, −0.028) | −0.9381 | −0.9382 | 2.0619 | 2.0619 |
| (0.135, 0.024, 0.071) | −0.9365 | −0.9365 | 2.0620 | 2.0621 |
| (0.108, 0.102, −0.057) | −0.9376 | −0.9377 | 2.0635 | 2.0635 |
| (0.178, −0.007, −0.489) | −0.9367 | −0.9366 | 2.0623 | 2.0623 |
| (0.175, 0.039, 0.472) | −0.9376 | −0.9376 | 2.0626 | 2.0626 |
| (0.135, 0.024, −0.429) | −0.9358 | −0.9358 | 2.0626 | 2.0626 |
| (0.108, 0.102, 0.443) | −0.9371 | −0.9372 | 2.0642 | 2.0642 |
| (0.178, −0.007, −0.239) | −0.9368 | −0.9368 | 2.0619 | 2.0619 |
| (0.175, 0.039, −0.278) | −0.9375 | −0.9376 | 2.0622 | 2.0622 |
| (0.135, 0.024, −0.179) | −0.9361 | −0.9361 | 2.0621 | 2.0621 |
| (0.108, 0.102, −0.307) | −0.9370 | −0.9371 | 2.0639 | 2.0639 |
| (0.345, −0.007, 0.011) | −0.9415 | −0.9415 | 2.0608 | 2.0608 |
| (0.342, 0.039, −0.028) | −0.9422 | −0.9423 | 2.0610 | 2.0610 |
| (0.301, 0.024, 0.071) | −0.9416 | −0.9416 | 2.0611 | 2.0611 |
| (0.274, 0.102, −0.057) | −0.9429 | −0.9430 | 2.0626 | 2.0626 |
| (−0.488, −0.007, 0.011) | −0.9415 | −0.9415 | 2.0604 | 2.0604 |
| (−0.491, 0.039, −0.028) | −0.9415 | −0.9415 | 2.0606 | 2.0606 |
| (0.468, 0.024, 0.071) | −0.9417 | −0.9417 | 2.0605 | 2.0605 |
| (0.441, 0.102, −0.057) | −0.9424 | −0.9425 | 2.0620 | 2.0620 |
| (−0.488, −0.007, 0.261) | −0.9409 | −0.9409 | 2.0606 | 2.0606 |
| (−0.491, 0.039, 0.222) | −0.9412 | −0.9412 | 2.0608 | 2.0608 |
| (0.468, 0.024, 0.321) | −0.9410 | −0.9410 | 2.0608 | 2.0608 |
| (0.441, 0.102, 0.193) | −0.9425 | −0.9426 | 2.0622 | 2.0622 |
| (−0.488, −0.007, −0.489) | −0.9405 | −0.9404 | 2.0608 | 2.0607 |
| (−0.491, 0.039, 0.472) | −0.9405 | −0.9404 | 2.0610 | 2.0609 |
| (0.468, 0.024, −0.429) | −0.9406 | −0.9406 | 2.0608 | 2.0608 |
| (0.441, 0.102, 0.443) | −0.9415 | −0.9416 | 2.0624 | 2.0624 |

Over all the bands, weighted by how near each level is to its edge, the root mean square miss is 0.4 meV. The series doesn't overshoot the calculated edges.

#### Valleys and band edges

A valley is a minimum of a band's distance from the gap. Minima with a barrier of under 15 meV between them count as one valley, which is placed at a point of symmetry if it holds one, and its depth is that of its lowest point. These lie within 0.3 eV of their edge. Copies are those that symmetry makes, less any that are joined in that way, and more copies or bands hold more carriers at the same energy.

| Carriers | k | Depth (eV) | Copies | Bands |
| --- | --- | --- | --- | --- |
| holes | (0, 0, 0.5) | 0.000 | 1 | 1 |
| holes | (0, 0, 0) | 0.057 | 1 | 1 |
| holes | (0.5, 0, 0) | 0.077 | 1 | 1 |
| holes | (0.5, 0, 0.5) | 0.096 | 1 | 1 |
| holes | (0.5, 0.5, 0.5) | 0.151 | 1 | 1 |
| holes | (0.5, 0, 0) | 0.216 | 1 | 1 |
| holes | (0.5, 0, 0.5) | 0.251 | 1 | 1 |
| electrons | (0.5, 0, 0) | 0.000 | 1 | 1 |
| electrons | (0, 0, 0) | 0.029 | 1 | 1 |
| electrons | (0, 0.5, 0.5) | 0.054 | 1 | 1 |
| electrons | (0, 0.5, 0) | 0.071 | 1 | 1 |
| electrons | (0, 0, 0.5) | 0.280 | 1 | 1 |
| electrons | (0, 0, 0) | 0.288 | 1 | 1 |

The highest valence band is 0.01 eV wide among the calculated points, and the lowest conduction band 0.02 eV.

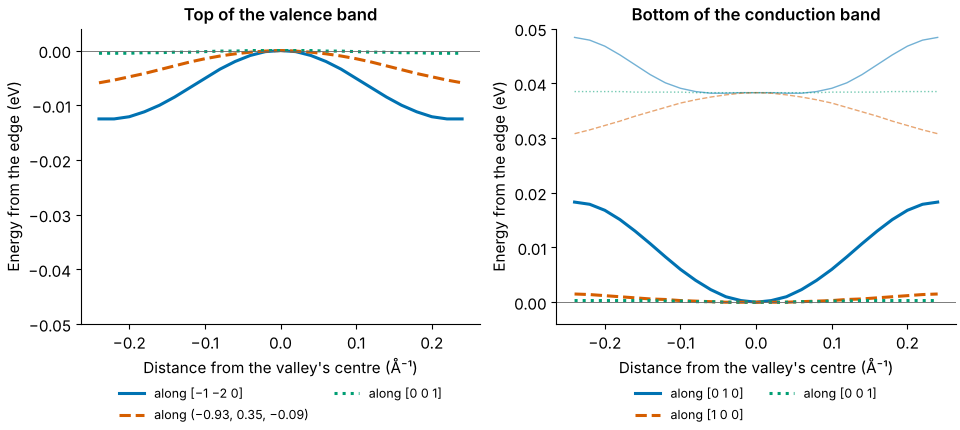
The interpolated bands of ordering F1-1070 of NaTi3Al3Br4Cl18 (F1) near each edge, in r²SCAN, along the three principal axes of that side's conductivity. Thick lines are the band at the edge, and thin ones any of the next three that come into view. The two panels have their own scales.

The band at the holes' edge, in eV from that edge, through k = (0, 0, 0.5):

| Distance (Å⁻¹) | Along [−1 −2 0] | Along (−0.93, 0.35, −0.09) | Along [0 0 1] |
| --- | --- | --- | --- |
| −0.24 | −0.0125 | −0.0059 | −0.0005 |
| −0.22 | −0.0125 | −0.0054 | −0.0005 |
| −0.20 | −0.0121 | −0.0048 | −0.0005 |
| −0.18 | −0.0112 | −0.0042 | −0.0004 |
| −0.16 | −0.0100 | −0.0035 | −0.0004 |
| −0.14 | −0.0085 | −0.0028 | −0.0003 |
| −0.12 | −0.0068 | −0.0021 | −0.0003 |
| −0.10 | −0.0051 | −0.0015 | −0.0002 |
| −0.08 | −0.0034 | −0.0010 | −0.0001 |
| −0.06 | −0.0020 | −0.0006 | −0.0001 |
| −0.04 | −0.0009 | −0.0003 | 0.0000 |
| −0.02 | −0.0002 | −0.0001 | 0.0000 |
| 0.00 | 0.0000 | 0.0000 | 0.0000 |
| 0.02 | −0.0002 | −0.0001 | 0.0000 |
| 0.04 | −0.0009 | −0.0003 | 0.0000 |
| 0.06 | −0.0020 | −0.0006 | −0.0001 |
| 0.08 | −0.0034 | −0.0010 | −0.0001 |
| 0.10 | −0.0051 | −0.0015 | −0.0002 |
| 0.12 | −0.0068 | −0.0021 | −0.0003 |
| 0.14 | −0.0085 | −0.0028 | −0.0003 |
| 0.16 | −0.0100 | −0.0035 | −0.0004 |
| 0.18 | −0.0112 | −0.0042 | −0.0004 |
| 0.20 | −0.0121 | −0.0048 | −0.0005 |
| 0.22 | −0.0125 | −0.0054 | −0.0005 |
| 0.24 | −0.0125 | −0.0059 | −0.0005 |

Its rise is its mean move away from the gap at ±0.04 Å⁻¹, and a parabola has m/mₑ = 3.81 eV Å² × k² over that rise. These masses are the fitted series' at this one point, and the next section's average over all the warm carriers. A rise that is smaller than the fit's miss of 0.4 meV gives only a rough one.

| Along | Rise (meV) | Mass (mₑ) |
| --- | --- | --- |
| [−1 −2 0] | 0.90 | 6.8 |
| (−0.93, 0.35, −0.09) | 0.30 | 20 |
| [0 0 1] | 0.00 | flat |

The band at the electrons' edge, in eV from that edge, through k = (0.5, 0, 0):

| Distance (Å⁻¹) | Along [0 1 0] | Along [1 0 0] | Along [0 0 1] |
| --- | --- | --- | --- |
| −0.24 | 0.0183 | 0.0015 | 0.0003 |
| −0.22 | 0.0179 | 0.0014 | 0.0003 |
| −0.20 | 0.0168 | 0.0012 | 0.0003 |
| −0.18 | 0.0151 | 0.0010 | 0.0003 |
| −0.16 | 0.0130 | 0.0008 | 0.0003 |
| −0.14 | 0.0107 | 0.0006 | 0.0003 |
| −0.12 | 0.0083 | 0.0005 | 0.0002 |
| −0.10 | 0.0060 | 0.0003 | 0.0002 |
| −0.08 | 0.0040 | 0.0002 | 0.0001 |
| −0.06 | 0.0023 | 0.0001 | 0.0001 |
| −0.04 | 0.0010 | 0.0000 | 0.0000 |
| −0.02 | 0.0003 | 0.0000 | 0.0000 |
| 0.00 | 0.0000 | 0.0000 | 0.0000 |
| 0.02 | 0.0003 | 0.0000 | 0.0000 |
| 0.04 | 0.0010 | 0.0000 | 0.0000 |
| 0.06 | 0.0023 | 0.0001 | 0.0001 |
| 0.08 | 0.0040 | 0.0002 | 0.0001 |
| 0.10 | 0.0060 | 0.0003 | 0.0002 |
| 0.12 | 0.0083 | 0.0005 | 0.0002 |
| 0.14 | 0.0107 | 0.0006 | 0.0003 |
| 0.16 | 0.0130 | 0.0008 | 0.0003 |
| 0.18 | 0.0151 | 0.0010 | 0.0003 |
| 0.20 | 0.0168 | 0.0012 | 0.0003 |
| 0.22 | 0.0179 | 0.0014 | 0.0003 |
| 0.24 | 0.0183 | 0.0015 | 0.0003 |

Its rises and masses are found in the same way.

| Along | Rise (meV) | Mass (mₑ) |
| --- | --- | --- |
| [0 1 0] | 1.00 | 6.1 |
| [1 0 0] | 0.00 | flat |
| [0 0 1] | 0.00 | flat |

#### Effective masses

The mass that counts for conduction averages over every valley and band that the carriers occupy. With one time τ between collisions, σ = ne²τ/m, so the calculated σ/τ and n give the tensor 1/m without any knowledge of τ.

For holes at 300 K, BoltzTraP2 returned these densities and conductivities, with σ/τ in 10¹⁶ S/(m s):

| Fermi level into the band (eV) | Holes per cm³ | xx | xy | xz | yy | yz | zz |
| --- | --- | --- | --- | --- | --- | --- | --- |
| −0.290 | 1.31×10¹⁶ | 0.0001 | 0.0001 | 0.0000 | 0.0004 | 0.0000 | 0.0000 |
| −0.270 | 2.84×10¹⁶ | 0.0003 | 0.0002 | 0.0000 | 0.0008 | 0.0000 | 0.0001 |
| −0.250 | 6.16×10¹⁶ | 0.0007 | 0.0005 | 0.0000 | 0.0018 | 0.0000 | 0.0002 |
| −0.230 | 1.34×10¹⁷ | 0.0015 | 0.0011 | 0.0001 | 0.0040 | 0.0000 | 0.0004 |
| −0.210 | 2.89×10¹⁷ | 0.0032 | 0.0024 | 0.0001 | 0.0086 | 0.0000 | 0.0009 |
| −0.190 | 6.27×10¹⁷ | 0.0070 | 0.0051 | 0.0003 | 0.0187 | 0.0000 | 0.0019 |
| −0.170 | 1.36×10¹⁸ | 0.0152 | 0.0111 | 0.0007 | 0.0404 | 0.0001 | 0.0040 |
| −0.150 | 2.94×10¹⁸ | 0.0329 | 0.0240 | 0.0015 | 0.0875 | 0.0002 | 0.0087 |
| −0.130 | 6.36×10¹⁸ | 0.0711 | 0.0519 | 0.0032 | 0.1888 | 0.0004 | 0.0189 |
| −0.110 | 1.37×10¹⁹ | 0.1528 | 0.1113 | 0.0070 | 0.4055 | 0.0009 | 0.0408 |
| −0.090 | 2.94×10¹⁹ | 0.3256 | 0.2365 | 0.0151 | 0.8624 | 0.0020 | 0.0876 |
| −0.070 | 6.24×10¹⁹ | 0.6809 | 0.4912 | 0.0326 | 1.7951 | 0.0041 | 0.1867 |

Between those rows, the 1.0×10¹⁷ holes per cm³ of a net doping of 10¹⁷ have this σ/τ, in the same unit:

```
    0.001120     0.000818     0.000050
    0.000818     0.002977     0.000007
    0.000050     0.000007     0.000296
```

Dividing by ne²/mₑ = 0.2818, also in that unit, gives 1/m in 1/mₑ:

```
    0.00397     0.00290     0.00018
    0.00290     0.01056     0.00002
    0.00018     0.00002     0.00105
```

Its principal masses are over 30 along [1 2 0], over 30 along (0.93, −0.35, 0.09) and over 30 along [0 0 1]. The conductivity mass of grains side by side is their harmonic mean, 192 mₑ, which says only that the band is flat and its carriers are localised. The Fermi level lies 0.237 eV from the edge, inside the gap, where one parabolic band of free electrons would hold 2.57×10¹⁵ per cm³. The density-of-states mass is therefore (1.00×10¹⁷/2.57×10¹⁵)^(2/3) = 11.5 mₑ.

With four different tenths of the k-points left out of the fit, though never the two at the edges, the conductivity mass is 195.7, 197.5, 194.9 and 193.8. Its largest change, 5.0 mₑ, is taken as the error from the sampling.

For electrons at 300 K, BoltzTraP2 returned these densities and conductivities, with σ/τ in 10¹⁶ S/(m s):

| Fermi level into the band (eV) | Electrons per cm³ | xx | xy | xz | yy | yz | zz |
| --- | --- | --- | --- | --- | --- | --- | --- |
| −0.300 | 1.12×10¹⁶ | 0.0000 | 0.0000 | 0.0000 | 0.0009 | 0.0000 | 0.0000 |
| −0.280 | 2.43×10¹⁶ | 0.0001 | −0.0001 | 0.0000 | 0.0020 | 0.0000 | 0.0000 |
| −0.260 | 5.28×10¹⁶ | 0.0002 | −0.0002 | 0.0000 | 0.0042 | 0.0000 | 0.0000 |
| −0.240 | 1.14×10¹⁷ | 0.0005 | −0.0004 | 0.0000 | 0.0092 | 0.0000 | 0.0000 |
| −0.220 | 2.48×10¹⁷ | 0.0011 | −0.0008 | 0.0000 | 0.0199 | 0.0000 | 0.0000 |
| −0.200 | 5.37×10¹⁷ | 0.0023 | −0.0018 | 0.0000 | 0.0431 | 0.0000 | 0.0001 |
| −0.180 | 1.16×10¹⁸ | 0.0051 | −0.0038 | 0.0000 | 0.0933 | 0.0000 | 0.0002 |
| −0.160 | 2.52×10¹⁸ | 0.0110 | −0.0083 | 0.0000 | 0.2019 | 0.0001 | 0.0004 |
| −0.140 | 5.46×10¹⁸ | 0.0238 | −0.0179 | 0.0001 | 0.4365 | 0.0001 | 0.0008 |
| −0.120 | 1.18×10¹⁹ | 0.0514 | −0.0386 | 0.0002 | 0.9405 | 0.0003 | 0.0016 |
| −0.100 | 2.54×10¹⁹ | 0.1107 | −0.0825 | 0.0004 | 2.0124 | 0.0006 | 0.0035 |
| −0.080 | 5.44×10¹⁹ | 0.2370 | −0.1740 | 0.0009 | 4.2433 | 0.0013 | 0.0074 |

Between those rows, the 1.0×10¹⁷ electrons per cm³ of a net doping of 10¹⁷ have this σ/τ, in the same unit:

```
    0.000435    -0.000329     0.000002
   -0.000329     0.008014     0.000003
    0.000002     0.000003     0.000014
```

Dividing by ne²/mₑ = 0.2818, also in that unit, gives 1/m in 1/mₑ:

```
    0.00154    -0.00117     0.00001
   -0.00117     0.02844     0.00001
    0.00001     0.00001     0.00005
```

Its principal masses are over 30 along [0 1 0], over 30 along [1 0 0] and over 30 along [0 0 1]. The conductivity mass of grains side by side is their harmonic mean, 99.9 mₑ, which says only that the band is flat and its carriers are localised. The Fermi level lies 0.243 eV from the edge, inside the gap, where one parabolic band of free electrons would hold 2.04×10¹⁵ per cm³. The density-of-states mass is therefore (1.00×10¹⁷/2.04×10¹⁵)^(2/3) = 13.4 mₑ.

With four different tenths of the k-points left out of the fit, though never the two at the edges, the conductivity mass is 100.5, 99.78, 101.7 and 100.1. Its largest change, 1.8 mₑ, is taken as the error from the sampling. BoltzTraP2's four fits and sums, for both carriers, took 24 s on 4 CPUs (AMD EPYC).

Hotter carriers reach further from the edge, where a band is no longer a parabola and other valleys begin:

| Carriers | T (K) | Lightest | Middle | Heaviest | Conductivity mass | Density-of-states mass |
| --- | --- | --- | --- | --- | --- | --- |
| holes | 300 | over 30 | over 30 | over 30 | over 30 | 11.5 |
| holes | 600 | over 30 | over 30 | over 30 | over 30 | 8.27 |
| holes | 900 | over 30 | over 30 | over 30 | over 30 | 6.98 |
| electrons | 300 | over 30 | over 30 | over 30 | over 30 | 13.4 |
| electrons | 600 | over 30 | over 30 | over 30 | over 30 | 9.56 |
| electrons | 900 | over 30 | over 30 | over 30 | over 30 | 7.61 |

#### Polarons

A carrier in a polar crystal polarises the ions round it, and drags that cloud along. The coupling comes from the gap between the electronic permittivity ε∞ and the static one ε₀, which were calculated with the infrared response:

```
    2.715     0.000     0.008
    0.000     2.707    -0.012
    0.008    -0.012     2.750
```

```
    3.675     0.215    -0.109
    0.215     3.619    -0.127
   -0.109    -0.127     3.811
```

For long waves along x, y and z the longitudinal modes are the zeros of ε(ω), and each contributes a part of 1/ε∞ − 1/ε₀, here divided by three for the mean over the directions. The strongest are:

| Wave along | Energy (meV) | Frequency (THz) | Part of 1/ε∞ − 1/ε₀ |
| --- | --- | --- | --- |
| x | 24.1 | 5.83 | 0.0046 |
| y | 65.5 | 15.83 | 0.0044 |
| x | 63.2 | 15.29 | 0.0034 |
| x | 73.6 | 17.80 | 0.0028 |
| z | 72.2 | 17.47 | 0.0027 |
| z | 21.5 | 5.20 | 0.0026 |
| z | 49.3 | 11.92 | 0.0020 |
| x | 39.2 | 9.49 | 0.0019 |
| y | 23.3 | 5.63 | 0.0018 |
| z | 23.9 | 5.77 | 0.0017 |
| y | 73.3 | 17.72 | 0.0016 |
| z | 55.0 | 13.30 | 0.0016 |
| y | 21.3 | 5.16 | 0.0015 |
| y | 45.3 | 10.95 | 0.0015 |
| z | 49.9 | 12.06 | 0.0015 |
| z | 73.1 | 17.68 | 0.0015 |
| y | 65.8 | 15.90 | 0.0014 |
| y | 61.3 | 14.81 | 0.0014 |
| z | 65.2 | 15.76 | 0.0013 |
| x | 61.9 | 14.96 | 0.0013 |
| x | 51.8 | 12.53 | 0.0011 |
| z | 61.4 | 14.84 | 0.0010 |
| x | 45.2 | 10.94 | 0.0010 |
| y | 18.4 | 4.45 | 0.0010 |
| x | 18.4 | 4.45 | 0.0010 |
| z | 3.1 | 0.74 | 0.0010 |
| x | 25.3 | 6.12 | 0.0010 |
| z | 25.3 | 6.12 | 0.0009 |
| x | 44.9 | 10.87 | 0.0009 |
| z | 39.2 | 9.48 | 0.0009 |

All of them add up to 0.0969. They are replaced by the one phonon that a slow carrier would absorb as often, which is 24.4 meV at 300 K.

The holes and the electrons have a mass over 30, so they are localised already, and the models of a polaron and a hydrogen-like dopant don't apply to them.

#### The undoped crystal

A band holds carriers as N = 2(m kT/2πħ²)^(3/2) levels at its edge would, with m the density-of-states mass above. Heat then excites nᵢ = √(N_c N_v) exp(−E_g/2kT) of each kind. The gap is 2.994 + 2.844 = 5.838 eV, with the correction from the dielectric-dependent hybrid of r²SCAN, and is kept at its value for atoms at rest. Hybrids differ in how much exact exchange they mix in, and so in the gap. In the calculation of this polymorph's optics, HSE06 widens it by 3.891 − 2.968 = 0.923 eV. That would multiply nᵢ at 300 K by exp((2.844 − 0.923) eV/2kT), which is about 1.4×10¹⁶, and shows how uncertain nᵢ is.

| T (K) | N_c (per cm³) | N_v (per cm³) | E_g/2kT | nᵢ (per cm³) | Fermi level above the valence top (eV) |
| --- | --- | --- | --- | --- | --- |
| 300 | 1.23×10²¹ | 9.76×10²⁰ | 112.91 | 1.01×10⁻²⁸ | 2.916 |
| 600 | 2.10×10²¹ | 1.69×10²¹ | 56.45 | 5.72×10⁻⁴ | 2.913 |
| 900 | 2.74×10²¹ | 2.40×10²¹ | 37.64 | 1.16×10⁵ | 2.914 |

### Ordering F1-533

#### The bands

The cell, in Å, is the one relaxed in r²SCAN+rVV10, with 58 atoms. Tensors below are in its Cartesian frame, directions in square brackets are the nearest short multiples of its vectors, within 8°, and k-points are fractions of its reciprocal vectors.

```
    9.3030     0.0341    -0.0067
   -0.5028    13.0154    -0.0395
   -1.1828    -1.5371    14.3887
```

The density was found in r²SCAN without spin–orbit coupling, in VASP, with plane waves to 500 eV on a 3×2×2 mesh. rVV10, which serves the forces, is left out.

VASP printed these iterations, with the energy, its change and the residuals:

```
       N       E                     dE             d eps       ncg     rms          rms(c)
DAV:   1    -0.563192263205E+03   -0.56319E+03   -0.96264E+00  6315   0.142E+01    0.717E+00
DAV:   2    -0.563002574329E+03    0.18969E+00   -0.17074E+00  7800   0.126E+01    0.547E+00
DAV:   3    -0.562707320479E+03    0.29525E+00   -0.34339E-01  7815   0.766E+00    0.344E+00
DAV:   4    -0.562702830074E+03    0.44904E-02   -0.14745E-01  7935   0.208E+00    0.586E-01
DAV:   5    -0.562702610415E+03    0.21966E-03   -0.44208E-02  7815   0.121E+00    0.541E-01
DAV:   6    -0.562699179947E+03    0.34305E-02   -0.46530E-03  7590   0.593E-01    0.327E-01
DAV:   7    -0.562698910938E+03    0.26901E-03   -0.25695E-03  7110   0.145E-01    0.109E-01
DAV:   8    -0.562698884820E+03    0.26118E-04   -0.13885E-04  4140   0.811E-02    0.628E-02
DAV:   9    -0.562698869934E+03    0.14886E-04   -0.66121E-05  3540   0.963E-02    0.282E-02
DAV:  10    -0.562698866324E+03    0.36098E-05   -0.77676E-05  2880   0.551E-02
   1 F= -.56269887E+03 E0= -.56269887E+03  d E =-.105274E-17
```

Transport needs the bands' slopes within a few kT of each edge, which a uniform mesh smooths over where a valley is narrow. So the levels were found on a 6×4×4 mesh. No band bends sharply enough near an edge to need a finer spacing there. The mesh has 52 distinct k-points. 42 valence and 30 conduction bands come within 1.2 eV of the edges, and BoltzTraP2 fitted each by a Fourier series that reaches 106 Å in real space. The density, the levels and the fit took 2335 s on 60 CPUs (AMD EPYC).

These are the levels in eV that VASP returned at those k-points, beginning with the nearest to either edge. V1 is the highest valence level and C1 the lowest conduction level.

| k | V3 | V2 | V1 | C1 | C2 | C3 |
| --- | --- | --- | --- | --- | --- | --- |
| (0.5, 0, 0) | −0.9810 | −0.9331 | −0.8600 | 2.0854 | 2.1079 | 2.1524 |
| (0.5, 0, 0.25) | −0.9819 | −0.9332 | −0.8601 | 2.0856 | 2.1079 | 2.1526 |
| (0.5, 0, 0.5) | −0.9827 | −0.9333 | −0.8602 | 2.0858 | 2.1080 | 2.1529 |
| (0.333, 0, 0) | −0.9795 | −0.9335 | −0.8745 | 2.0860 | 2.1055 | 2.1510 |
| (0.333, 0, 0.25) | −0.9797 | −0.9339 | −0.8747 | 2.0862 | 2.1057 | 2.1514 |
| (0.333, 0, −0.25) | −0.9803 | −0.9337 | −0.8746 | 2.0862 | 2.1056 | 2.1513 |
| (0.333, 0, 0.5) | −0.9804 | −0.9342 | −0.8747 | 2.0864 | 2.1058 | 2.1517 |
| (0.167, 0, 0) | −0.9888 | −0.9215 | −0.8978 | 2.0872 | 2.1011 | 2.1478 |
| (0.167, 0, 0.25) | −0.9880 | −0.9223 | −0.8982 | 2.0874 | 2.1013 | 2.1481 |
| (0.167, 0, −0.25) | −0.9887 | −0.9220 | −0.8978 | 2.0874 | 2.1013 | 2.1482 |
| (0, 0, 0) | −0.9942 | −0.9128 | −0.9031 | 2.0876 | 2.0990 | 2.1459 |
| (0.167, 0, 0.5) | −0.9879 | −0.9227 | −0.8983 | 2.0876 | 2.1015 | 2.1485 |
| (0, 0, 0.25) | −0.9936 | −0.9132 | −0.9038 | 2.0878 | 2.0993 | 2.1462 |
| (0, 0, 0.5) | −0.9930 | −0.9135 | −0.9045 | 2.0880 | 2.0996 | 2.1465 |
| (0.5, 0.25, 0) | −1.0029 | −0.9313 | −0.8723 | 2.0922 | 2.1093 | 2.1513 |
| (0.5, 0.25, 0.25) | −1.0032 | −0.9310 | −0.8727 | 2.0924 | 2.1093 | 2.1516 |
| (0.5, 0.25, −0.25) | −1.0032 | −0.9319 | −0.8722 | 2.0924 | 2.1093 | 2.1516 |
| (0.333, 0.25, 0) | −0.9988 | −0.9424 | −0.8746 | 2.0927 | 2.1066 | 2.1504 |
| (0.333, −0.25, 0) | −1.0100 | −0.9213 | −0.8873 | 2.0927 | 2.1070 | 2.1502 |
| (0.5, 0.25, 0.5) | −1.0036 | −0.9316 | −0.8726 | 2.0927 | 2.1093 | 2.1519 |
| (0.333, 0.25, −0.25) | −0.9996 | −0.9428 | −0.8743 | 2.0929 | 2.1066 | 2.1507 |
| (0.333, 0.25, 0.25) | −0.9988 | −0.9422 | −0.8749 | 2.0930 | 2.1067 | 2.1508 |
| (0.333, −0.25, 0.25) | −1.0093 | −0.9215 | −0.8877 | 2.0930 | 2.1071 | 2.1506 |
| (0.333, −0.25, −0.25) | −1.0102 | −0.9211 | −0.8877 | 2.0930 | 2.1070 | 2.1505 |
| (0.333, 0.25, 0.5) | −0.9996 | −0.9426 | −0.8745 | 2.0932 | 2.1068 | 2.1511 |
| (0.333, −0.25, 0.5) | −1.0095 | −0.9214 | −0.8881 | 2.0932 | 2.1071 | 2.1509 |
| (0.167, 0.25, 0) | −0.9845 | −0.9435 | −0.9065 | 2.0937 | 2.1017 | 2.1478 |
| (0.167, 0.25, −0.25) | −0.9847 | −0.9441 | −0.9059 | 2.0938 | 2.1019 | 2.1482 |
| (0.167, −0.25, 0) | −1.0130 | −0.9250 | −0.8934 | 2.0938 | 2.1020 | 2.1474 |
| (0.167, 0.25, 0.25) | −0.9841 | −0.9434 | −0.9070 | 2.0940 | 2.1019 | 2.1481 |
| (0.167, −0.25, 0.25) | −1.0123 | −0.9249 | −0.8944 | 2.0940 | 2.1022 | 2.1478 |
| (0.167, 0.25, 0.5) | −0.9843 | −0.9440 | −0.9064 | 2.0941 | 2.1021 | 2.1485 |
| (0.167, −0.25, −0.25) | −1.0126 | −0.9251 | −0.8935 | 2.0941 | 2.1020 | 2.1478 |
| (0, 0.25, 0) | −0.9942 | −0.9312 | −0.9132 | 2.0942 | 2.0995 | 2.1458 |
| (0.167, −0.25, 0.5) | −1.0119 | −0.9250 | −0.8945 | 2.0943 | 2.1022 | 2.1481 |
| (0, 0.25, −0.25) | −0.9935 | −0.9310 | −0.9141 | 2.0944 | 2.0997 | 2.1461 |
| (0, 0.25, 0.25) | −0.9937 | −0.9315 | −0.9133 | 2.0945 | 2.0996 | 2.1461 |
| (0, 0.25, 0.5) | −0.9930 | −0.9313 | −0.9143 | 2.0946 | 2.0999 | 2.1464 |
| (0, 0.5, 0) | −1.0020 | −0.9409 | −0.9282 | 2.0988 | 2.1041 | 2.1456 |
| (0.5, 0.5, 0) | −1.0345 | −0.9234 | −0.8877 | 2.0988 | 2.1138 | 2.1481 |
| (0.333, 0.5, 0) | −1.0328 | −0.9375 | −0.8814 | 2.0990 | 2.1111 | 2.1482 |
| (0, 0.5, 0.25) | −1.0014 | −0.9410 | −0.9284 | 2.0992 | 2.1040 | 2.1459 |
| (0.167, 0.5, 0) | −1.0183 | −0.9497 | −0.8961 | 2.0992 | 2.1061 | 2.1473 |
| (0.5, 0.5, 0.25) | −1.0349 | −0.9232 | −0.8881 | 2.0992 | 2.1137 | 2.1484 |
| (0.333, 0.5, 0.25) | −1.0325 | −0.9368 | −0.8822 | 2.0994 | 2.1111 | 2.1486 |
| (0.333, 0.5, −0.25) | −1.0329 | −0.9379 | −0.8811 | 2.0994 | 2.1110 | 2.1486 |
| (0.5, 0.5, 0.5) | −1.0352 | −0.9230 | −0.8886 | 2.0995 | 2.1136 | 2.1487 |
| (0.167, 0.5, 0.25) | −1.0177 | −0.9490 | −0.8969 | 2.0996 | 2.1060 | 2.1477 |
| (0.167, 0.5, −0.25) | −1.0178 | −0.9500 | −0.8956 | 2.0996 | 2.1060 | 2.1477 |
| (0, 0.5, 0.5) | −1.0007 | −0.9410 | −0.9287 | 2.0997 | 2.1039 | 2.1462 |
| (0.333, 0.5, 0.5) | −1.0327 | −0.9371 | −0.8819 | 2.0998 | 2.1109 | 2.1489 |
| (0.167, 0.5, 0.5) | −1.0173 | −0.9494 | −0.8965 | 2.1001 | 2.1059 | 2.1481 |

BoltzTraP2 returned −0.8600 eV for the valence band's top and 2.0854 eV for the conduction band's bottom. Their difference is a gap of 2.945 eV, against 2.961 eV in the run that relaxed the cell, which had rVV10 and other settings. A semilocal gap is too narrow, and a hybrid functional widens it by mixing in exact exchange. In separate runs in our DFT code, the dielectric-dependent hybrid of r²SCAN made this state's gap 2.853 eV wider than r²SCAN did, so for transport the two sides were moved that much further apart. That matters only for carriers that heat excites across it, and leaves the masses as they are.

A series can swing between its points, so 28 further k-points beside the edges were calculated and kept out of the fit:

| k | V1 calculated | V1 fitted | C1 calculated | C1 fitted |
| --- | --- | --- | --- | --- |
| (0.345, −0.007, 0.011) | −0.8730 | −0.8730 | 2.0860 | 2.0859 |
| (0.342, 0.039, −0.028) | −0.8725 | −0.8721 | 2.0862 | 2.0862 |
| (0.301, 0.024, 0.071) | −0.8791 | −0.8791 | 2.0863 | 2.0863 |
| (0.274, 0.102, −0.057) | −0.8834 | −0.8836 | 2.0876 | 2.0878 |
| (0.345, −0.007, 0.261) | −0.8731 | −0.8732 | 2.0862 | 2.0861 |
| (0.342, 0.039, 0.222) | −0.8726 | −0.8722 | 2.0863 | 2.0863 |
| (0.301, 0.024, 0.321) | −0.8792 | −0.8792 | 2.0866 | 2.0866 |
| (0.274, 0.102, 0.193) | −0.8837 | −0.8839 | 2.0878 | 2.0880 |
| (−0.488, −0.007, 0.011) | −0.8600 | −0.8601 | 2.0854 | 2.0854 |
| (−0.491, 0.039, −0.028) | −0.8605 | −0.8606 | 2.0856 | 2.0856 |
| (0.468, 0.024, 0.071) | −0.8605 | −0.8604 | 2.0856 | 2.0855 |
| (0.441, 0.102, −0.057) | −0.8625 | −0.8619 | 2.0868 | 2.0869 |
| (−0.488, −0.007, 0.261) | −0.8601 | −0.8602 | 2.0856 | 2.0856 |
| (−0.491, 0.039, 0.222) | −0.8606 | −0.8607 | 2.0858 | 2.0858 |
| (0.468, 0.024, 0.321) | −0.8606 | −0.8606 | 2.0858 | 2.0858 |
| (0.441, 0.102, 0.193) | −0.8626 | −0.8621 | 2.0869 | 2.0870 |
| (−0.488, −0.007, −0.489) | −0.8602 | −0.8603 | 2.0858 | 2.0858 |
| (−0.491, 0.039, 0.472) | −0.8607 | −0.8608 | 2.0860 | 2.0860 |
| (0.468, 0.024, −0.429) | −0.8606 | −0.8606 | 2.0858 | 2.0859 |
| (0.441, 0.102, 0.443) | −0.8627 | −0.8621 | 2.0871 | 2.0873 |
| (−0.488, 0.243, 0.011) | −0.8726 | −0.8727 | 2.0919 | 2.0919 |
| (−0.491, 0.289, −0.028) | −0.8763 | −0.8763 | 2.0939 | 2.0938 |
| (0.468, 0.274, 0.071) | −0.8723 | −0.8724 | 2.0933 | 2.0932 |
| (0.441, 0.352, −0.057) | −0.8764 | −0.8773 | 2.0965 | 2.0962 |
| (−0.488, 0.243, −0.239) | −0.8725 | −0.8726 | 2.0921 | 2.0921 |
| (−0.491, 0.289, −0.278) | −0.8763 | −0.8764 | 2.0942 | 2.0941 |
| (0.468, 0.274, −0.179) | −0.8720 | −0.8721 | 2.0934 | 2.0933 |
| (0.441, 0.352, −0.307) | −0.8764 | −0.8774 | 2.0968 | 2.0966 |

Over all the bands, weighted by how near each level is to its edge, the root mean square miss is 0.5 meV. The series doesn't overshoot the calculated edges.

#### Valleys and band edges

A valley is a minimum of a band's distance from the gap. Minima with a barrier of under 15 meV between them count as one valley, which is placed at a point of symmetry if it holds one, and its depth is that of its lowest point. These lie within 0.3 eV of their edge. Copies are those that symmetry makes, less any that are joined in that way, and more copies or bands hold more carriers at the same energy.

| Carriers | k | Depth (eV) | Copies | Bands |
| --- | --- | --- | --- | --- |
| holes | (0.5, 0, 0) | 0.000 | 1 | 1 |
| holes | (0, 0, 0) | 0.053 | 1 | 1 |
| holes | (0.5, 0, 0) | 0.119 | 1 | 1 |
| holes | (0, 0, 0) | 0.170 | 1 | 1 |
| holes | (0, 0, 0) | 0.218 | 1 | 1 |
| holes | (0.5, 0, 0.5) | 0.250 | 1 | 1 |
| holes | (0, 0.5, 0) | 0.298 | 1 | 1 |
| electrons | (0.5, 0, 0) | 0.000 | 1 | 1 |
| electrons | (0, 0, 0) | 0.013 | 1 | 1 |
| electrons | (0, 0.5, 0) | 0.060 | 1 | 2 |
| electrons | (0, 0, 0.5) | 0.273 | 1 | 1 |
| electrons | (0, 0, 0) | 0.294 | 1 | 2 |

The highest valence band is 0.07 eV wide among the calculated points, and the lowest conduction band 0.01 eV.

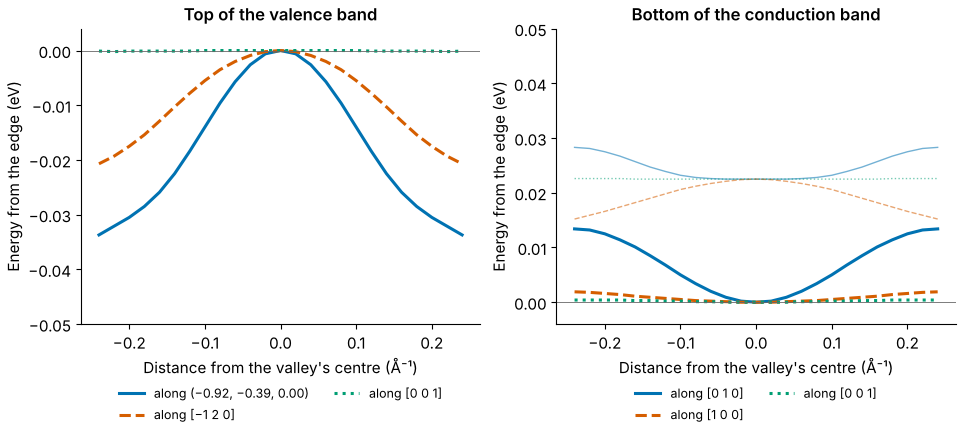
The interpolated bands of ordering F1-533 of NaTi3Al3Br4Cl18 (F1) near each edge, in r²SCAN, along the three principal axes of that side's conductivity. Thick lines are the band at the edge, and thin ones any of the next three that come into view. The two panels have their own scales.

The band at the holes' edge, in eV from that edge, through k = (0.5, 0, 0):

| Distance (Å⁻¹) | Along (−0.92, −0.39, 0.00) | Along [−1 2 0] | Along [0 0 1] |
| --- | --- | --- | --- |
| −0.24 | −0.0337 | −0.0207 | −0.0001 |
| −0.22 | −0.0321 | −0.0193 | −0.0002 |
| −0.20 | −0.0305 | −0.0175 | −0.0001 |
| −0.18 | −0.0285 | −0.0154 | −0.0001 |
| −0.16 | −0.0259 | −0.0129 | −0.0001 |
| −0.14 | −0.0225 | −0.0103 | −0.0001 |
| −0.12 | −0.0184 | −0.0078 | −0.0001 |
| −0.10 | −0.0140 | −0.0055 | 0.0000 |
| −0.08 | −0.0096 | −0.0035 | 0.0000 |
| −0.06 | −0.0057 | −0.0020 | 0.0000 |
| −0.04 | −0.0026 | −0.0009 | 0.0000 |
| −0.02 | −0.0006 | −0.0002 | 0.0000 |
| 0.00 | 0.0000 | 0.0000 | 0.0000 |
| 0.02 | −0.0006 | −0.0002 | 0.0000 |
| 0.04 | −0.0026 | −0.0009 | 0.0000 |
| 0.06 | −0.0057 | −0.0020 | 0.0000 |
| 0.08 | −0.0096 | −0.0035 | 0.0000 |
| 0.10 | −0.0140 | −0.0055 | 0.0000 |
| 0.12 | −0.0184 | −0.0078 | −0.0001 |
| 0.14 | −0.0225 | −0.0103 | −0.0001 |
| 0.16 | −0.0259 | −0.0129 | −0.0001 |
| 0.18 | −0.0285 | −0.0154 | −0.0001 |
| 0.20 | −0.0305 | −0.0175 | −0.0001 |
| 0.22 | −0.0321 | −0.0193 | −0.0002 |
| 0.24 | −0.0337 | −0.0207 | −0.0001 |

Its rise is its mean move away from the gap at ±0.04 Å⁻¹, and a parabola has m/mₑ = 3.81 eV Å² × k² over that rise. These masses are the fitted series' at this one point, and the next section's average over all the warm carriers.

| Along | Rise (meV) | Mass (mₑ) |
| --- | --- | --- |
| (−0.92, −0.39, 0.00) | 2.60 | 2.3 |
| [−1 2 0] | 0.90 | 6.8 |
| [0 0 1] | 0.00 | flat |

The band at the electrons' edge, in eV from that edge, through k = (0.5, 0, 0):

| Distance (Å⁻¹) | Along [0 1 0] | Along [1 0 0] | Along [0 0 1] |
| --- | --- | --- | --- |
| −0.24 | 0.0134 | 0.0019 | 0.0004 |
| −0.22 | 0.0132 | 0.0018 | 0.0004 |
| −0.20 | 0.0125 | 0.0016 | 0.0004 |
| −0.18 | 0.0114 | 0.0014 | 0.0004 |
| −0.16 | 0.0101 | 0.0011 | 0.0003 |
| −0.14 | 0.0085 | 0.0009 | 0.0003 |
| −0.12 | 0.0068 | 0.0007 | 0.0002 |
| −0.10 | 0.0050 | 0.0005 | 0.0002 |
| −0.08 | 0.0034 | 0.0003 | 0.0001 |
| −0.06 | 0.0020 | 0.0002 | 0.0001 |
| −0.04 | 0.0009 | 0.0001 | 0.0000 |
| −0.02 | 0.0002 | 0.0000 | 0.0000 |
| 0.00 | 0.0000 | 0.0000 | 0.0000 |
| 0.02 | 0.0002 | 0.0000 | 0.0000 |
| 0.04 | 0.0009 | 0.0001 | 0.0000 |
| 0.06 | 0.0020 | 0.0002 | 0.0001 |
| 0.08 | 0.0034 | 0.0003 | 0.0001 |
| 0.10 | 0.0050 | 0.0005 | 0.0002 |
| 0.12 | 0.0068 | 0.0007 | 0.0002 |
| 0.14 | 0.0085 | 0.0009 | 0.0003 |
| 0.16 | 0.0101 | 0.0011 | 0.0003 |
| 0.18 | 0.0114 | 0.0014 | 0.0004 |
| 0.20 | 0.0125 | 0.0016 | 0.0004 |
| 0.22 | 0.0132 | 0.0018 | 0.0004 |
| 0.24 | 0.0134 | 0.0019 | 0.0004 |

Its rises and masses are found in the same way.

| Along | Rise (meV) | Mass (mₑ) |
| --- | --- | --- |
| [0 1 0] | 0.90 | 6.8 |
| [1 0 0] | 0.10 | flat |
| [0 0 1] | 0.00 | flat |

#### Effective masses

The mass that counts for conduction averages over every valley and band that the carriers occupy. With one time τ between collisions, σ = ne²τ/m, so the calculated σ/τ and n give the tensor 1/m without any knowledge of τ.

For holes at 300 K, BoltzTraP2 returned these densities and conductivities, with σ/τ in 10¹⁶ S/(m s):

| Fermi level into the band (eV) | Holes per cm³ | xx | xy | xz | yy | yz | zz |
| --- | --- | --- | --- | --- | --- | --- | --- |
| −0.270 | 1.45×10¹⁶ | 0.0043 | 0.0012 | 0.0000 | 0.0019 | 0.0000 | 0.0000 |
| −0.250 | 3.14×10¹⁶ | 0.0094 | 0.0027 | 0.0000 | 0.0042 | 0.0000 | 0.0000 |
| −0.230 | 6.80×10¹⁶ | 0.0204 | 0.0059 | 0.0000 | 0.0091 | 0.0000 | 0.0000 |
| −0.210 | 1.47×10¹⁷ | 0.0443 | 0.0127 | −0.0001 | 0.0197 | −0.0001 | 0.0000 |
| −0.190 | 3.20×10¹⁷ | 0.0959 | 0.0275 | −0.0002 | 0.0426 | −0.0002 | 0.0001 |
| −0.170 | 6.92×10¹⁷ | 0.2078 | 0.0596 | −0.0004 | 0.0923 | −0.0004 | 0.0002 |
| −0.150 | 1.50×10¹⁸ | 0.4498 | 0.1289 | −0.0008 | 0.1999 | −0.0008 | 0.0004 |
| −0.130 | 3.25×10¹⁸ | 0.9723 | 0.2787 | −0.0017 | 0.4321 | −0.0018 | 0.0009 |
| −0.110 | 7.01×10¹⁸ | 2.0953 | 0.6004 | −0.0036 | 0.9310 | −0.0039 | 0.0020 |
| −0.090 | 1.51×10¹⁹ | 4.4851 | 1.2843 | −0.0076 | 1.9924 | −0.0083 | 0.0044 |
| −0.070 | 3.23×10¹⁹ | 9.4651 | 2.7071 | −0.0160 | 4.2035 | −0.0175 | 0.0093 |
| −0.050 | 6.78×10¹⁹ | 19.4024 | 5.5375 | −0.0328 | 8.6176 | −0.0360 | 0.0193 |

Between those rows, the 1.0×10¹⁷ holes per cm³ of a net doping of 10¹⁷ have this σ/τ, in the same unit:

```
    0.030015     0.008605    -0.000051
    0.008605     0.013340    -0.000056
   -0.000051    -0.000056     0.000029
```

Dividing by ne²/mₑ = 0.2818, also in that unit, gives 1/m in 1/mₑ:

```
    0.10651     0.03054    -0.00018
    0.03054     0.04734    -0.00020
   -0.00018    -0.00020     0.00010
```

Its principal masses are 8.4 along (0.92, 0.39, 0.00), 29 along [−1 2 0] and over 30 along [0 0 1]. The conductivity mass of grains side by side is their harmonic mean, 19.5 mₑ. The Fermi level lies 0.220 eV from the edge, inside the gap, where one parabolic band of free electrons would hold 5.05×10¹⁵ per cm³. The density-of-states mass is therefore (1.00×10¹⁷/5.05×10¹⁵)^(2/3) = 7.32 mₑ.

With four different tenths of the k-points left out of the fit, though never the two at the edges, the conductivity mass is 20.29, 19.84, 19.87 and 20.09. Its largest change, 0.80 mₑ, is taken as the error from the sampling.

For electrons at 300 K, BoltzTraP2 returned these densities and conductivities, with σ/τ in 10¹⁶ S/(m s):

| Fermi level into the band (eV) | Electrons per cm³ | xx | xy | xz | yy | yz | zz |
| --- | --- | --- | --- | --- | --- | --- | --- |
| −0.300 | 1.41×10¹⁶ | 0.0001 | 0.0000 | 0.0000 | 0.0005 | 0.0000 | 0.0000 |
| −0.280 | 3.06×10¹⁶ | 0.0002 | 0.0000 | 0.0000 | 0.0011 | 0.0000 | 0.0000 |
| −0.260 | 6.63×10¹⁶ | 0.0004 | −0.0001 | 0.0000 | 0.0023 | 0.0000 | 0.0000 |
| −0.240 | 1.44×10¹⁷ | 0.0008 | −0.0002 | 0.0000 | 0.0050 | 0.0000 | 0.0000 |
| −0.220 | 3.12×10¹⁷ | 0.0018 | −0.0004 | 0.0000 | 0.0108 | 0.0000 | 0.0000 |
| −0.200 | 6.75×10¹⁷ | 0.0039 | −0.0009 | 0.0000 | 0.0235 | −0.0001 | 0.0001 |
| −0.180 | 1.46×10¹⁸ | 0.0085 | −0.0019 | 0.0000 | 0.0509 | −0.0002 | 0.0001 |
| −0.160 | 3.17×10¹⁸ | 0.0183 | −0.0041 | 0.0000 | 0.1102 | −0.0004 | 0.0003 |
| −0.140 | 6.86×10¹⁸ | 0.0396 | −0.0089 | 0.0000 | 0.2381 | −0.0008 | 0.0006 |
| −0.120 | 1.48×10¹⁹ | 0.0854 | −0.0192 | −0.0001 | 0.5127 | −0.0017 | 0.0013 |
| −0.100 | 3.19×10¹⁹ | 0.1833 | −0.0410 | −0.0002 | 1.0954 | −0.0037 | 0.0027 |
| −0.080 | 6.82×10¹⁹ | 0.3889 | −0.0862 | −0.0004 | 2.3026 | −0.0078 | 0.0056 |

Between those rows, the 1.0×10¹⁷ electrons per cm³ of a net doping of 10¹⁷ have this σ/τ, in the same unit:

```
    0.000578    -0.000130    -0.000001
   -0.000130     0.003480    -0.000012
   -0.000001    -0.000012     0.000008
```

Dividing by ne²/mₑ = 0.2818, also in that unit, gives 1/m in 1/mₑ:

```
    0.00205    -0.00046     0.00000
   -0.00046     0.01235    -0.00004
    0.00000    -0.00004     0.00003
```

Its principal masses are over 30 along [0 1 0], over 30 along [1 0 0] and over 30 along [0 0 1]. The conductivity mass of grains side by side is their harmonic mean, 208 mₑ, which says only that the band is flat and its carriers are localised. The Fermi level lies 0.249 eV from the edge, inside the gap, where one parabolic band of free electrons would hold 1.62×10¹⁵ per cm³. The density-of-states mass is therefore (1.00×10¹⁷/1.62×10¹⁵)^(2/3) = 15.6 mₑ.

With four different tenths of the k-points left out of the fit, though never the two at the edges, the conductivity mass is 208.6, 208.3, 209.4 and 208.6. Its largest change, 1.5 mₑ, is taken as the error from the sampling. BoltzTraP2's four fits and sums, for both carriers, took 24 s on 4 CPUs (AMD EPYC).

Hotter carriers reach further from the edge, where a band is no longer a parabola and other valleys begin:

| Carriers | T (K) | Lightest | Middle | Heaviest | Conductivity mass | Density-of-states mass |
| --- | --- | --- | --- | --- | --- | --- |
| holes | 300 | 8.37 | 29.1 | over 30 | 19.5 | 7.32 |
| holes | 600 | 17.7 | over 30 | over 30 | over 30 | 6.14 |
| holes | 900 | 28.5 | over 30 | over 30 | over 30 | 5.50 |
| electrons | 300 | over 30 | over 30 | over 30 | over 30 | 15.6 |
| electrons | 600 | over 30 | over 30 | over 30 | over 30 | 10.3 |
| electrons | 900 | over 30 | over 30 | over 30 | over 30 | 8.01 |

#### Polarons

A carrier in a polar crystal polarises the ions round it, and drags that cloud along. The coupling comes from the gap between the electronic permittivity ε∞ and the static one ε₀, which were calculated with the infrared response:

```
    2.744     0.014    -0.004
    0.014     2.712    -0.033
   -0.004    -0.033     2.708
```

```
    3.712     0.238    -0.125
    0.238     3.675    -0.119
   -0.125    -0.119     3.749
```

For long waves along x, y and z the longitudinal modes are the zeros of ε(ω), and each contributes a part of 1/ε∞ − 1/ε₀, here divided by three for the mean over the directions. The strongest are:

| Wave along | Energy (meV) | Frequency (THz) | Part of 1/ε∞ − 1/ε₀ |
| --- | --- | --- | --- |
| y | 65.4 | 15.82 | 0.0059 |
| x | 24.1 | 5.82 | 0.0047 |
| z | 72.4 | 17.50 | 0.0031 |
| x | 73.6 | 17.80 | 0.0030 |
| z | 21.6 | 5.23 | 0.0030 |
| x | 39.0 | 9.44 | 0.0022 |
| z | 2.6 | 0.62 | 0.0022 |
| z | 65.2 | 15.76 | 0.0021 |
| y | 23.1 | 5.59 | 0.0021 |
| z | 62.7 | 15.15 | 0.0021 |
| z | 23.8 | 5.76 | 0.0019 |
| x | 61.6 | 14.89 | 0.0019 |
| y | 2.6 | 0.62 | 0.0019 |
| x | 63.1 | 15.25 | 0.0018 |
| y | 73.2 | 17.70 | 0.0016 |
| z | 49.7 | 12.03 | 0.0015 |
| y | 45.3 | 10.96 | 0.0014 |
| x | 18.5 | 4.46 | 0.0014 |
| x | 62.5 | 15.12 | 0.0012 |
| x | 45.3 | 10.96 | 0.0012 |
| y | 18.4 | 4.46 | 0.0012 |
| y | 21.4 | 5.17 | 0.0012 |
| x | 51.9 | 12.54 | 0.0011 |
| x | 49.3 | 11.93 | 0.0011 |
| y | 55.1 | 13.32 | 0.0010 |
| x | 24.9 | 6.02 | 0.0010 |
| z | 25.2 | 6.09 | 0.0010 |
| z | 73.0 | 17.64 | 0.0010 |
| x | 62.0 | 14.98 | 0.0008 |
| x | 25.2 | 6.08 | 0.0008 |

All of them add up to 0.0981. They are replaced by the one phonon that a slow carrier would absorb as often, which is 22.8 meV at 300 K.

The electrons have a mass over 30, so they are localised already, and the models of a polaron and a hydrogen-like dopant don't apply to them.

For holes, with their conductivity mass at 300 K, Fröhlich's coupling is α = (1/ε∞ − 1/ε₀) √(m Ry/ħω) = 0.0981 × √(19.5 × 13.606/0.0228) = 10.58. Feynman's model ties the carrier by a spring to a second particle that stands for the cloud, and chooses its two frequencies v and w, in units of ω, to make the energy least. At 0 K they are 14.15 and 1.18, which binds the polaron by 336 meV. At 300 K the free energy is least for 20.24 and 3.52. The length √(ħ/mω) is 4.1 Å, so the radius is 4.1 × √(3v/(2(v² − w²))) = 1.1 Å. That is under 5 Å, no more than a few bonds, so the continuum fails: its binding isn't to be believed, and its mass and mobility aren't given. Such a carrier is likely to trap itself on one site and move by hopping.

| Carriers | T (K) | Phonon (meV) | α | v | w | Radius (Å) |
| --- | --- | --- | --- | --- | --- | --- |
| holes | 300 | 22.8 | 10.58 | 20.24 | 3.52 | 1.1 |
| holes | 600 | 23.3 | 10.45 | 26.65 | 8.92 | 1.0 |
| holes | 900 | 23.2 | 10.48 | 34.54 | 15.16 | 0.95 |

The model takes one round, parabolic band, with its mass at 300 K in every row, and one phonon, and leaves out the short-range pull of the lattice, which can trap a carrier even where the radius is large.

#### The undoped crystal, and its dopants

A band holds carriers as N = 2(m kT/2πħ²)^(3/2) levels at its edge would, with m the density-of-states mass above. Heat then excites nᵢ = √(N_c N_v) exp(−E_g/2kT) of each kind. The gap is 2.945 + 2.853 = 5.798 eV, with the correction from the dielectric-dependent hybrid of r²SCAN, and is kept at its value for atoms at rest. Hybrids differ in how much exact exchange they mix in, and so in the gap. In the calculation of this polymorph's optics, HSE06 widens it by 3.891 − 2.968 = 0.923 eV. That would multiply nᵢ at 300 K by exp((2.853 − 0.923) eV/2kT), which is about 1.6×10¹⁶, and shows how uncertain nᵢ is.

| T (K) | N_c (per cm³) | N_v (per cm³) | E_g/2kT | nᵢ (per cm³) | Fermi level above the valence top (eV) |
| --- | --- | --- | --- | --- | --- |
| 300 | 1.55×10²¹ | 4.97×10²⁰ | 112.15 | 1.73×10⁻²⁸ | 2.885 |
| 600 | 2.36×10²¹ | 1.08×10²¹ | 56.07 | 7.09×10⁻⁴ | 2.879 |
| 900 | 2.95×10²¹ | 1.68×10²¹ | 37.38 | 1.30×10⁵ | 2.877 |

A singly charged acceptor that kept the band's shape would hold one of its holes as a hydrogen atom does. With the mean static permittivity of 3.712, it is bound by 13.606 eV × 19.5/3.712² = 19200 meV, at a radius of 0.529 Å × 3.712/19.5 = 0.10 Å. That is under 5 Å, too small for this picture, so the real level depends on the dopant and is likely to be deep.

### The polymorph's means

Each ordering counts by the share that it stands for at 300 K, among those that have the value.

| Ordering | Share | Holes' mass | Electrons' mass |
| --- | --- | --- | --- |
| F1-1 | 0.008 | 3.46 | 52.5 |
| F1-1070 | 0.466 | 192 | 99.9 |
| F1-533 | 0.154 | 19.5 | 208 |
| Mean | 0.628 | none | none |

#### Limits

A mass's error bar is its largest change when a tenth of the k-points is left out of the fit. That covers the sampling alone, and not the functional or the model. Spin–orbit coupling is left out of F1-1, F1-1070 and F1-533, though heavy elements make up much of a band edge in the run that relaxed the cell, so that side's mass is uncertain. No Boltzmann mobility of F1-1 is given for holes. The holes' conductivity mass is over 3 electron masses, so they would go only about an atomic spacing between collisions, and band transport doesn't describe them. No Boltzmann mobility of F1-1 is given for electrons. The electrons' conductivity mass is over 3 electron masses, so they would go only about an atomic spacing between collisions, and band transport doesn't describe them. Whether the crystal can be doped is a question for its defects.

## The gap against temperature of NaTi3Al3Br4Cl18 in polymorph F1

Structure: F1-1070 (P1), 58 atoms, which stands for 47% of the polymorph's weight at 300 K; these results are for that ordering alone

Atoms move even at 0 K, and that moves the band edges. The shift is found here by freezing the motion. In a supercell every phonon is given its root mean square amplitude at a temperature, with a random sign, and DFT gives the levels of that one arrangement. Each pattern of signs is calculated forward and reversed, which cancels every term that is odd in the displacements, and several patterns show how much is left of the cross terms between modes. The same signs serve at every temperature. Freezing the atoms is sound between levels that lie far more than a phonon's energy apart, and is rough for closer ones.

The levels are from VASP with r²SCAN+rVV10 at a cutoff of 500 eV. The density is summed at the one wave vector (¼, ¼, ¼) of the supercell, which can split degenerate levels a little, and the wave vectors of the band edges are added with no weight. The weighted point alone sets the Fermi level, so the occupations that VASP prints at the others mean nothing, and the edges are found by counting bands. Only differences from the same supercell at rest are used. A single edge's shift is measured from the cell's mean electrostatic potential, and only the gap's is free of that reference.

### The supercells and their phonons

A displaced supercell samples only the phonons whose waves fit it, so it should be wide in every direction. Among the multiples of the cell of its size, the roundest was taken. There is no smaller one to check it against.

| Supercell | Atoms | Rows, in the cell's vectors | Lengths (Å) | Volume (Å³) |
| --- | --- | --- | --- | --- |
| Main | 58 | 1 0 0; 0 1 0; 0 0 1 | 9.29, 13.00, 14.58 | 1746 |

The phonons come from PET-MAD, a potential learned from r²SCAN, which is the one meant here unless another is named, by displacements of 0.02 Å at DFT's lattice. Its atoms were first relaxed, and moved by at most 0.101 Å. The modes are then laid on DFT's own positions. All of that took 81 s of wall time on 16 virtual x86-64 CPUs (AMD EPYC), loading included. The main supercell has 171 modes besides the translations, all real. Their frequencies in THz are:

```
0.61 0.68 0.75 0.77 0.80 0.82 0.85 0.88 0.89 0.95 0.97 1.01 1.04 1.09 1.09 1.14
1.15 1.19 1.20 1.23 1.29 1.30 1.32 1.34 1.37 1.38 1.39 1.41 1.46 1.48 1.49 1.50
1.55 1.55 1.56 1.61 1.63 1.68 1.71 1.74 1.76 1.77 1.82 1.84 1.89 1.91 1.95 1.98
2.01 2.05 2.08 2.23 2.30 2.35 2.41 2.46 2.51 2.54 2.59 2.61 2.63 2.70 2.81 2.85
2.86 2.92 2.93 2.95 2.99 3.04 3.08 3.13 3.17 3.23 3.27 3.29 3.33 3.34 3.35 3.38
3.40 3.42 3.44 3.48 3.51 3.53 3.57 3.62 3.63 3.66 3.71 3.72 3.77 3.79 3.80 3.87
3.94 3.96 4.00 4.04 4.09 4.12 4.20 4.25 4.37 4.50 4.54 4.72 4.88 4.92 4.93 5.06
5.11 5.19 5.25 5.44 5.52 5.62 5.68 5.71 5.88 5.97 6.10 8.54 8.58 8.60 8.92 9.01
9.14 9.28 9.31 9.66 10.00 10.04 10.79 10.91 11.17 11.52 11.55 11.66 11.89 12.03 12.41 12.59
12.78 13.00 13.63 13.66 13.76 14.09 14.45 14.46 14.50 14.57 14.61 14.63 14.69 14.75 14.78 14.90
14.99 15.53 15.67 15.78 15.93 17.03 17.17 17.32 17.41 17.68 17.71
```

A mode of angular frequency ω has the mean square amplitude σ² = (ħ/2ω) coth(ħω/2kT), in coordinates weighted by the square root of the mass. Summed over the modes, that gives each element's root mean square displacement along one axis, in pm:

| T (K) | Na | Al | Ti | Cl | Br |
| --- | --- | --- | --- | --- | --- |
| 0 | 7.9 | 5.9 | 5.2 | 7.4 | 6.1 |
| 75 | 10.2 | 8.2 | 7.9 | 11.0 | 10.2 |
| 150 | 13.4 | 10.8 | 10.7 | 14.9 | 14.1 |
| 300 | 18.5 | 14.8 | 14.9 | 20.8 | 19.8 |
| 600 | 26.0 | 20.8 | 21.0 | 29.3 | 28.0 |

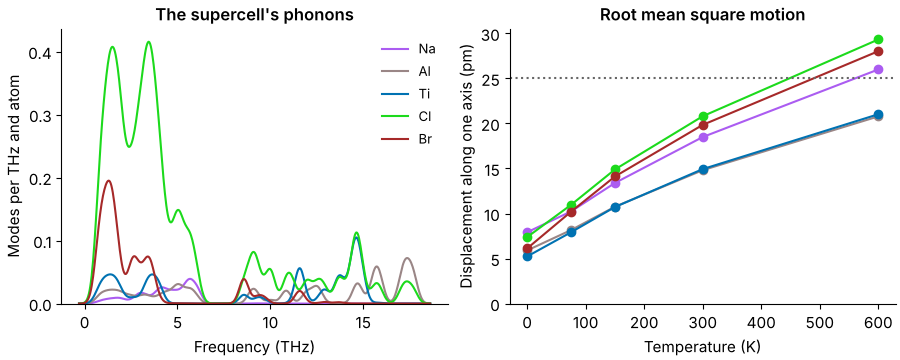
The phonons from which the supercell of 58 atoms is displaced, divided among the elements by their shares of each mode's kinetic energy (left), and each element's harmonic motion (right). Temperatures at which any element passes the dotted line aren't used.

Harmonic motion is taken as a guide only up to 25 pm, and the supercells are displaced as at 0, 150 and 300 K.

### The main supercell, of 58 atoms

At rest its 412 electrons fill 206 bands. VASP's settings, its cycles and its levels round the gap were:

```
ENCUT = 500
EDIFF = 1.74e-05
NBANDS = 259
ISMEAR = 0
SIGMA = 0.02
METAGGA = R2SCAN
LUSE_VDW = True
BPARAM = 11.95
CPARAM = 0.0093
ISYM = -1
```

```
       N       E                     dE             d eps       ncg     rms          rms(c)
DAV:   1    -0.549746041810E+03   -0.54975E+03   -0.97686E+00  2535   0.155E+01    0.750E+00
DAV:   2    -0.549461434938E+03    0.28461E+00   -0.20596E+00  2880   0.142E+01    0.591E+00
DAV:   3    -0.549079198402E+03    0.38224E+00   -0.40327E-01  2880   0.861E+00    0.350E+00
DAV:   4    -0.549083741899E+03   -0.45435E-02   -0.14055E-01  2985   0.217E+00    0.642E-01
DAV:   5    -0.549081819457E+03    0.19224E-02   -0.46712E-02  2925   0.144E+00    0.524E-01
DAV:   6    -0.549077869033E+03    0.39504E-02   -0.57167E-03  2910   0.634E-01    0.311E-01
DAV:   7    -0.549077682851E+03    0.18618E-03   -0.24409E-03  2820   0.129E-01    0.129E-01
DAV:   8    -0.549077661874E+03    0.20977E-04   -0.17505E-04  2415   0.732E-02    0.682E-02
DAV:   9    -0.549077642196E+03    0.19678E-04   -0.60820E-05  1710   0.571E-02    0.299E-02
DAV:  10    -0.549077633216E+03    0.89793E-05   -0.20903E-05  1335   0.411E-02    0.123E-02
DAV:  11    -0.549077630601E+03    0.26151E-05   -0.19998E-05  1080   0.347E-02    0.625E-03
DAV:  12    -0.549077624913E+03    0.56884E-05   -0.19626E-05  1215   0.381E-02
   1 F= -.54907762E+03 E0= -.54907762E+03  d E =-.333625E-30
```

```
 k-point     2 :       0.0000    0.0000   -0.5000
  band No.  band energies     occupation
    201      -1.1980      2.00000
    202      -1.1043      2.00000
    203      -1.0580      2.00000
    204      -1.0372      2.00000
    205      -1.0071      2.00000
    206      -0.9392      2.00000
    207       2.0600      0.00000
    208       2.0875      0.00000
    209       2.1180      0.00000
    210       2.1525      0.00000
    211       2.3357      0.00000
    212       2.3434      0.00000
 k-point     3 :       0.3333    0.0000    0.0000
  band No.  band energies     occupation
    201      -1.1613      2.00000
    202      -1.0972      2.00000
    203      -1.0421      2.00000
    204      -1.0319      2.00000
    205      -1.0057      2.00000
    206      -0.9478      2.00000
    207       2.0577      0.00000
    208       2.0940      0.00000
    209       2.1240      0.00000
    210       2.1564      0.00000
    211       2.3391      0.00000
    212       2.3569      0.00000
```

In the supercell's zone the valence edge lies at (0, 0, −0.5), and the conduction edge at (0.333, 0, 0). The gap at rest is 2.0577 − (−0.9392) = 2.9969 eV, the energy is −549.0776 eV, and the root mean square force 0.006 eV/Å.

Vibrations mix levels that are closer than a phonon's energy, which here reaches 73 meV. So each edge is followed as the mean of a group of levels, cut off at the widest spacing that starts within 73 meV of the edge and ends beyond 35 meV. That is one level for the valence edge, at −0.9392 eV, and one level for the conduction edge, at 2.0577 eV. Their separation at rest is 2.9969 eV, and its change is taken as the gap's shift.

#### Main supercell at 0 K

Pattern 1, forward: 12 cycles, energy −548.0469 eV, root mean square force 0.474 eV/Å.

```
 k-point     2 :       0.0000    0.0000   -0.5000
  band No.  band energies     occupation
    201      -1.1721      2.00000
    202      -1.1026      2.00000
    203      -1.0596      2.00000
    204      -1.0348      2.00000
    205      -0.9388      2.00000
    206      -0.9181      2.00000
    207       2.0600      0.00000
    208       2.1202      0.00000
    209       2.1621      0.00000
    210       2.2300      0.00000
    211       2.2638      0.00000
    212       2.2941      0.00000
 k-point     3 :       0.3333    0.0000    0.0000
  band No.  band energies     occupation
    201      -1.1352      2.00000
    202      -1.1026      2.00000
    203      -1.0558      2.00000
    204      -1.0263      2.00000
    205      -0.9337      2.00000
    206      -0.9218      2.00000
    207       2.0569      0.00000
    208       2.1270      0.00000
    209       2.1650      0.00000
    210       2.2363      0.00000
    211       2.2608      0.00000
    212       2.2955      0.00000
```

Pattern 1, reversed: 12 cycles, energy −548.0388 eV, root mean square force 0.506 eV/Å.

```
 k-point     2 :       0.0000    0.0000   -0.5000
  band No.  band energies     occupation
    201      -1.0964      2.00000
    202      -1.0300      2.00000
    203      -1.0136      2.00000
    204      -0.9579      2.00000
    205      -0.9317      2.00000
    206      -0.8120      2.00000
    207       1.9989      0.00000
    208       2.0499      0.00000
    209       2.0676      0.00000
    210       2.0864      0.00000
    211       2.2576      0.00000
    212       2.2660      0.00000
 k-point     3 :       0.3333    0.0000    0.0000
  band No.  band energies     occupation
    201      -1.0482      2.00000
    202      -1.0261      2.00000
    203      -0.9883      2.00000
    204      -0.9749      2.00000
    205      -0.9283      2.00000
    206      -0.8183      2.00000
    207       2.0008      0.00000
    208       2.0558      0.00000
    209       2.0773      0.00000
    210       2.0862      0.00000
    211       2.2544      0.00000
    212       2.2711      0.00000
```

Pattern 2, forward: 12 cycles, energy −548.0780 eV, root mean square force 0.456 eV/Å.

```
 k-point     2 :       0.0000    0.0000   -0.5000
  band No.  band energies     occupation
    201      -1.1199      2.00000
    202      -1.0807      2.00000
    203      -1.0231      2.00000
    204      -0.9466      2.00000
    205      -0.9307      2.00000
    206      -0.8531      2.00000
    207       2.0052      0.00000
    208       2.0450      0.00000
    209       2.1087      0.00000
    210       2.1562      0.00000
    211       2.1673      0.00000
    212       2.1990      0.00000
 k-point     3 :       0.3333    0.0000    0.0000
  band No.  band energies     occupation
    201      -1.1060      2.00000
    202      -1.0338      2.00000
    203      -1.0135      2.00000
    204      -0.9537      2.00000
    205      -0.9379      2.00000
    206      -0.8208      2.00000
    207       2.0045      0.00000
    208       2.0500      0.00000
    209       2.1128      0.00000
    210       2.1484      0.00000
    211       2.1791      0.00000
    212       2.2019      0.00000
```

Pattern 2, reversed: 12 cycles, energy −548.0475 eV, root mean square force 0.497 eV/Å.

```
 k-point     2 :       0.0000    0.0000   -0.5000
  band No.  band energies     occupation
    201      -1.1762      2.00000
    202      -1.0881      2.00000
    203      -1.0708      2.00000
    204      -0.9838      2.00000
    205      -0.9785      2.00000
    206      -0.8909      2.00000
    207       2.0441      0.00000
    208       2.0601      0.00000
    209       2.1495      0.00000
    210       2.1594      0.00000
    211       2.2376      0.00000
    212       2.2493      0.00000
 k-point     3 :       0.3333    0.0000    0.0000
  band No.  band energies     occupation
    201      -1.1522      2.00000
    202      -1.0906      2.00000
    203      -1.0420      2.00000
    204      -1.0055      2.00000
    205      -0.9762      2.00000
    206      -0.9033      2.00000
    207       2.0462      0.00000
    208       2.0632      0.00000
    209       2.1540      0.00000
    210       2.1639      0.00000
    211       2.2385      0.00000
    212       2.2603      0.00000
```

Pattern 3, forward: 12 cycles, energy −548.0508 eV, root mean square force 0.459 eV/Å.

```
 k-point     2 :       0.0000    0.0000   -0.5000
  band No.  band energies     occupation
    201      -1.0740      2.00000
    202      -1.0294      2.00000
    203      -0.9885      2.00000
    204      -0.9351      2.00000
    205      -0.8851      2.00000
    206      -0.8146      2.00000
    207       1.8590      0.00000
    208       1.8742      0.00000
    209       2.2217      0.00000
    210       2.2466      0.00000
    211       2.2622      0.00000
    212       2.2987      0.00000
 k-point     3 :       0.3333    0.0000    0.0000
  band No.  band energies     occupation
    201      -1.0421      2.00000
    202      -1.0164      2.00000
    203      -0.9929      2.00000
    204      -0.9174      2.00000
    205      -0.8796      2.00000
    206      -0.8091      2.00000
    207       1.8627      0.00000
    208       1.8781      0.00000
    209       2.2119      0.00000
    210       2.2514      0.00000
    211       2.2753      0.00000
    212       2.2945      0.00000
```

Pattern 3, reversed: 12 cycles, energy −548.0293 eV, root mean square force 0.498 eV/Å.

```
 k-point     2 :       0.0000    0.0000   -0.5000
  band No.  band energies     occupation
    201      -1.1960      2.00000
    202      -1.1777      2.00000
    203      -1.1178      2.00000
    204      -1.0295      2.00000
    205      -0.9879      2.00000
    206      -0.8595      2.00000
    207       1.9193      0.00000
    208       1.9720      0.00000
    209       2.1621      0.00000
    210       2.1823      0.00000
    211       2.2676      0.00000
    212       2.2905      0.00000
 k-point     3 :       0.3333    0.0000    0.0000
  band No.  band energies     occupation
    201      -1.1964      2.00000
    202      -1.1592      2.00000
    203      -1.1236      2.00000
    204      -1.0327      2.00000
    205      -0.9884      2.00000
    206      -0.8638      2.00000
    207       1.9229      0.00000
    208       1.9720      0.00000
    209       2.1608      0.00000
    210       2.1845      0.00000
    211       2.2675      0.00000
    212       2.2861      0.00000
```

| Pattern | Separation, forward (eV) | Reversed (eV) | Their mean (eV) | Less that at rest (meV) | Valence edge's shift (meV) | Conduction edge's shift (meV) |
| --- | --- | --- | --- | --- | --- | --- |
| 1 | 2.9750 | 2.8128 | 2.8939 | −103.0 | +74.1 | −28.8 |
| 2 | 2.8576 | 2.9371 | 2.8974 | −99.5 | +67.2 | −32.4 |
| 3 | 2.6773 | 2.7824 | 2.7298 | −267.1 | +102.1 | −164.9 |

The mean shift of the gap is −156.5 meV, with a standard error of 55.3 meV over the 3 patterns.

#### Main supercell at 150 K

Pattern 1, forward: 12 cycles, energy −547.4159 eV, root mean square force 0.491 eV/Å.

```
 k-point     2 :       0.0000    0.0000   -0.5000
  band No.  band energies     occupation
    201      -1.0929      2.00000
    202      -1.0647      2.00000
    203      -1.0179      2.00000
    204      -0.9800      2.00000
    205      -0.9092      2.00000
    206      -0.8453      2.00000
    207       2.0660      0.00000
    208       2.1457      0.00000
    209       2.1576      0.00000
    210       2.2270      0.00000
    211       2.2480      0.00000
    212       2.2708      0.00000
 k-point     3 :       0.3333    0.0000    0.0000
  band No.  band energies     occupation
    201      -1.0942      2.00000
    202      -1.0467      2.00000
    203      -1.0148      2.00000
    204      -0.9780      2.00000
    205      -0.8977      2.00000
    206      -0.8484      2.00000
    207       2.0632      0.00000
    208       2.1492      0.00000
    209       2.1585      0.00000
    210       2.2251      0.00000
    211       2.2545      0.00000
    212       2.2711      0.00000
```

Pattern 1, reversed: 12 cycles, energy −547.4764 eV, root mean square force 0.520 eV/Å.

```
 k-point     2 :       0.0000    0.0000   -0.5000
  band No.  band energies     occupation
    201      -1.0544      2.00000
    202      -1.0175      2.00000
    203      -0.9821      2.00000
    204      -0.9347      2.00000
    205      -0.8847      2.00000
    206      -0.7579      2.00000
    207       1.9701      0.00000
    208       2.0250      0.00000
    209       2.0310      0.00000
    210       2.0539      0.00000
    211       2.1844      0.00000
    212       2.2034      0.00000
 k-point     3 :       0.3333    0.0000    0.0000
  band No.  band energies     occupation
    201      -1.0255      2.00000
    202      -1.0024      2.00000
    203      -0.9677      2.00000
    204      -0.9356      2.00000
    205      -0.8799      2.00000
    206      -0.7628      2.00000
    207       1.9729      0.00000
    208       2.0334      0.00000
    209       2.0395      0.00000
    210       2.0551      0.00000
    211       2.1767      0.00000
    212       2.2064      0.00000
```

Pattern 2, forward: 12 cycles, energy −547.4527 eV, root mean square force 0.472 eV/Å.

```
 k-point     2 :       0.0000    0.0000   -0.5000
  band No.  band energies     occupation
    201      -1.0828      2.00000
    202      -1.0391      2.00000
    203      -0.9537      2.00000
    204      -0.8838      2.00000
    205      -0.8349      2.00000
    206      -0.8125      2.00000
    207       1.9935      0.00000
    208       2.0341      0.00000
    209       2.0697      0.00000
    210       2.1201      0.00000
    211       2.1315      0.00000
    212       2.1743      0.00000
 k-point     3 :       0.3333    0.0000    0.0000
  band No.  band energies     occupation
    201      -1.0847      2.00000
    202      -0.9851      2.00000
    203      -0.9460      2.00000
    204      -0.9005      2.00000
    205      -0.8405      2.00000
    206      -0.7578      2.00000
    207       1.9936      0.00000
    208       2.0388      0.00000
    209       2.0725      0.00000
    210       2.1153      0.00000
    211       2.1388      0.00000
    212       2.1783      0.00000
```

Pattern 2, reversed: 12 cycles, energy −547.5204 eV, root mean square force 0.499 eV/Å.

```
 k-point     2 :       0.0000    0.0000   -0.5000
  band No.  band energies     occupation
    201      -1.1378      2.00000
    202      -1.0641      2.00000
    203      -1.0288      2.00000
    204      -0.9579      2.00000
    205      -0.9367      2.00000
    206      -0.8516      2.00000
    207       1.9616      0.00000
    208       1.9881      0.00000
    209       2.1146      0.00000
    210       2.1424      0.00000
    211       2.1891      0.00000
    212       2.2140      0.00000
 k-point     3 :       0.3333    0.0000    0.0000
  band No.  band energies     occupation
    201      -1.1305      2.00000
    202      -1.0775      2.00000
    203      -1.0057      2.00000
    204      -0.9871      2.00000
    205      -0.9247      2.00000
    206      -0.8704      2.00000
    207       1.9640      0.00000
    208       1.9911      0.00000
    209       2.1221      0.00000
    210       2.1393      0.00000
    211       2.1950      0.00000
    212       2.2218      0.00000
```

Pattern 3, forward: 13 cycles, energy −547.3717 eV, root mean square force 0.480 eV/Å.

```
 k-point     2 :       0.0000    0.0000   -0.5000
  band No.  band energies     occupation
    201      -1.0544      2.00000
    202      -0.9977      2.00000
    203      -0.9216      2.00000
    204      -0.9068      2.00000
    205      -0.8318      2.00000
    206      -0.7753      2.00000
    207       1.8296      0.00000
    208       1.8495      0.00000
    209       2.1808      0.00000
    210       2.2169      0.00000
    211       2.2519      0.00000
    212       2.2807      0.00000
 k-point     3 :       0.3333    0.0000    0.0000
  band No.  band energies     occupation
    201      -1.0240      2.00000
    202      -0.9864      2.00000
    203      -0.9136      2.00000
    204      -0.9090      2.00000
    205      -0.8249      2.00000
    206      -0.7547      2.00000
    207       1.8340      0.00000
    208       1.8508      0.00000
    209       2.1716      0.00000
    210       2.2209      0.00000
    211       2.2627      0.00000
    212       2.2791      0.00000
```

Pattern 3, reversed: 12 cycles, energy −547.4039 eV, root mean square force 0.513 eV/Å.

```
 k-point     2 :       0.0000    0.0000   -0.5000
  band No.  band energies     occupation
    201      -1.1928      2.00000
    202      -1.1562      2.00000
    203      -1.0736      2.00000
    204      -0.9938      2.00000
    205      -0.9557      2.00000
    206      -0.7309      2.00000
    207       1.8941      0.00000
    208       1.9753      0.00000
    209       2.1159      0.00000
    210       2.1495      0.00000
    211       2.1947      0.00000
    212       2.2705      0.00000
 k-point     3 :       0.3333    0.0000    0.0000
  band No.  band energies     occupation
    201      -1.1609      2.00000
    202      -1.1381      2.00000
    203      -1.0896      2.00000
    204      -1.0005      2.00000
    205      -0.9626      2.00000
    206      -0.7340      2.00000
    207       1.8981      0.00000
    208       1.9755      0.00000
    209       2.1160      0.00000
    210       2.1507      0.00000
    211       2.1914      0.00000
    212       2.2682      0.00000
```

| Pattern | Separation, forward (eV) | Reversed (eV) | Their mean (eV) | Less that at rest (meV) | Valence edge's shift (meV) | Conduction edge's shift (meV) |
| --- | --- | --- | --- | --- | --- | --- |
| 1 | 2.9085 | 2.7308 | 2.8197 | −177.2 | +137.6 | −39.6 |
| 2 | 2.8061 | 2.8156 | 2.8108 | −186.1 | +107.2 | −78.9 |
| 3 | 2.6093 | 2.6290 | 2.6192 | −377.7 | +186.1 | −191.7 |

The mean shift of the gap is −247.0 meV, with a standard error of 65.4 meV over the 3 patterns.

#### Main supercell at 300 K

Pattern 1, forward: 12 cycles, energy −546.2108 eV, root mean square force 0.565 eV/Å.

```
 k-point     2 :       0.0000    0.0000   -0.5000
  band No.  band energies     occupation
    201      -1.0121      2.00000
    202      -0.9922      2.00000
    203      -0.9607      2.00000
    204      -0.8991      2.00000
    205      -0.8598      2.00000
    206      -0.7482      2.00000
    207       2.0546      0.00000
    208       2.1478      0.00000
    209       2.1633      0.00000
    210       2.1713      0.00000
    211       2.2168      0.00000
    212       2.2511      0.00000
 k-point     3 :       0.3333    0.0000    0.0000
  band No.  band energies     occupation
    201      -1.0242      2.00000
    202      -0.9714      2.00000
    203      -0.9478      2.00000
    204      -0.9087      2.00000
    205      -0.8505      2.00000
    206      -0.7511      2.00000
    207       2.0523      0.00000
    208       2.1480      0.00000
    209       2.1574      0.00000
    210       2.1706      0.00000
    211       2.2181      0.00000
    212       2.2483      0.00000
```

Pattern 1, reversed: 12 cycles, energy −546.4197 eV, root mean square force 0.594 eV/Å.

```
 k-point     2 :       0.0000    0.0000   -0.5000
  band No.  band energies     occupation
    201      -1.0099      2.00000
    202      -0.9650      2.00000
    203      -0.9232      2.00000
    204      -0.8884      2.00000
    205      -0.8213      2.00000
    206      -0.6549      2.00000
    207       1.9302      0.00000
    208       1.9833      0.00000
    209       1.9973      0.00000
    210       2.0201      0.00000
    211       2.0643      0.00000
    212       2.1157      0.00000
 k-point     3 :       0.3333    0.0000    0.0000
  band No.  band energies     occupation
    201      -0.9905      2.00000
    202      -0.9473      2.00000
    203      -0.9303      2.00000
    204      -0.8713      2.00000
    205      -0.8188      2.00000
    206      -0.6568      2.00000
    207       1.9334      0.00000
    208       1.9918      0.00000
    209       2.0066      0.00000
    210       2.0227      0.00000
    211       2.0561      0.00000
    212       2.1140      0.00000
```

Pattern 2, forward: 12 cycles, energy −546.2727 eV, root mean square force 0.548 eV/Å.

```
 k-point     2 :       0.0000    0.0000   -0.5000
  band No.  band energies     occupation
    201      -1.0349      2.00000
    202      -0.9830      2.00000
    203      -0.8650      2.00000
    204      -0.8105      2.00000
    205      -0.7348      2.00000
    206      -0.6903      2.00000
    207       1.9560      0.00000
    208       1.9747      0.00000
    209       2.0276      0.00000
    210       2.0614      0.00000
    211       2.0822      0.00000
    212       2.1324      0.00000
 k-point     3 :       0.3333    0.0000    0.0000
  band No.  band energies     occupation
    201      -1.0376      2.00000
    202      -0.9324      2.00000
    203      -0.8600      2.00000
    204      -0.8126      2.00000
    205      -0.7209      2.00000
    206      -0.6613      2.00000
    207       1.9565      0.00000
    208       1.9793      0.00000
    209       2.0284      0.00000
    210       2.0632      0.00000
    211       2.0819      0.00000
    212       2.1373      0.00000
```

Pattern 2, reversed: 12 cycles, energy −546.5157 eV, root mean square force 0.563 eV/Å.

```
 k-point     2 :       0.0000    0.0000   -0.5000
  band No.  band energies     occupation
    201      -1.0886      2.00000
    202      -1.0307      2.00000
    203      -0.9753      2.00000
    204      -0.9150      2.00000
    205      -0.8847      2.00000
    206      -0.7994      2.00000
    207       1.8646      0.00000
    208       1.9113      0.00000
    209       2.0795      0.00000
    210       2.1099      0.00000
    211       2.1360      0.00000
    212       2.1601      0.00000
 k-point     3 :       0.3333    0.0000    0.0000
  band No.  band energies     occupation
    201      -1.0886      2.00000
    202      -1.0435      2.00000
    203      -0.9718      2.00000
    204      -0.9603      2.00000
    205      -0.8570      2.00000
    206      -0.8180      2.00000
    207       1.8663      0.00000
    208       1.9154      0.00000
    209       2.0831      0.00000
    210       2.1123      0.00000
    211       2.1344      0.00000
    212       2.1634      0.00000
```

Pattern 3, forward: 12 cycles, energy −546.0192 eV, root mean square force 0.574 eV/Å.

```
 k-point     2 :       0.0000    0.0000   -0.5000
  band No.  band energies     occupation
    201      -1.0042      2.00000
    202      -0.9272      2.00000
    203      -0.8734      2.00000
    204      -0.7688      2.00000
    205      -0.7449      2.00000
    206      -0.6999      2.00000
    207       1.7888      0.00000
    208       1.8159      0.00000
    209       2.1261      0.00000
    210       2.2008      0.00000
    211       2.2221      0.00000
    212       2.2394      0.00000
 k-point     3 :       0.3333    0.0000    0.0000
  band No.  band energies     occupation
    201      -0.9842      2.00000
    202      -0.9119      2.00000
    203      -0.8683      2.00000
    204      -0.7737      2.00000
    205      -0.7414      2.00000
    206      -0.6690      2.00000
    207       1.7925      0.00000
    208       1.8171      0.00000
    209       2.1184      0.00000
    210       2.2023      0.00000
    211       2.2222      0.00000
    212       2.2411      0.00000
```

Pattern 3, reversed: 12 cycles, energy −546.1784 eV, root mean square force 0.596 eV/Å.

```
 k-point     2 :       0.0000    0.0000   -0.5000
  band No.  band energies     occupation
    201      -1.1110      2.00000
    202      -1.0580      2.00000
    203      -1.0165      2.00000
    204      -0.9583      2.00000
    205      -0.9065      2.00000
    206      -0.5769      2.00000
    207       1.8376      0.00000
    208       1.9437      0.00000
    209       2.0351      0.00000
    210       2.0792      0.00000
    211       2.0873      0.00000
    212       2.1683      0.00000
 k-point     3 :       0.3333    0.0000    0.0000
  band No.  band energies     occupation
    201      -1.0921      2.00000
    202      -1.0640      2.00000
    203      -1.0320      2.00000
    204      -0.9686      2.00000
    205      -0.9179      2.00000
    206      -0.5807      2.00000
    207       1.8421      0.00000
    208       1.9440      0.00000
    209       2.0370      0.00000
    210       2.0716      0.00000
    211       2.0868      0.00000
    212       2.1667      0.00000
```

| Pattern | Separation, forward (eV) | Reversed (eV) | Their mean (eV) | Less that at rest (meV) | Valence edge's shift (meV) | Conduction edge's shift (meV) |
| --- | --- | --- | --- | --- | --- | --- |
| 1 | 2.8005 | 2.5883 | 2.6944 | −302.5 | +237.7 | −64.9 |
| 2 | 2.6468 | 2.6657 | 2.6562 | −340.7 | +194.4 | −146.3 |
| 3 | 2.4924 | 2.4190 | 2.4557 | −541.2 | +300.8 | −240.4 |

The mean shift of the gap is −394.8 meV, with a standard error of 74.0 meV over the 3 patterns.

### Wider groups of levels

Displacements also make the edge's levels repel those a little further out. That narrows the gap in the real crystal too, but a supercell holds only a few of those levels, and one that happens to lie close can push far too hard. In a flat band the outermost level is also just that of the site which the displacements favour most. The mean of a wider group, cut off at the widest spacing between 0.15 and 0.35 eV from the edge, has none of these effects among its own levels, real or not, though it keeps those with deeper ones, and may take in other bands that move differently. Its difference from the edge's own shift is counted as an error. In the main supercell the wide groups have 5 and 4 of the valence and conduction levels, whose means lie 3.1372 eV apart at rest.

| Supercell | T (K) | Pattern | Separation, forward (eV) | Reversed (eV) | Their mean less that at rest (meV) |
| --- | --- | --- | --- | --- | --- |
| Main | 0 | 1 | 3.1571 | 3.0041 | −56.6 |
| Main | 0 | 2 | 3.0458 | 3.1092 | −59.7 |
| Main | 0 | 3 | 2.9816 | 3.0945 | −99.1 |
| Main | 150 | 1 | 3.1124 | 2.9406 | −110.7 |
| Main | 150 | 2 | 2.9599 | 3.0219 | −146.3 |
| Main | 150 | 3 | 2.9060 | 3.0171 | −175.6 |
| Main | 300 | 1 | 3.0241 | 2.8392 | −205.6 |
| Main | 300 | 2 | 2.8236 | 2.9153 | −267.8 |
| Main | 300 | 3 | 2.7854 | 2.8769 | −306.0 |

### The amplitudes against DFT's forces

The displaced supercells also test the amplitudes. DFT's forces F do the work W = −F·u against the displacements u, which for harmonic motion is twice the energy E above rest. So 2E − W/2 is the quadratic part of DFT's energy, which should equal the potential's harmonic energy, and W/2 − E is the quartic part.

| T (K) | Pattern | Potential's harmonic energy (eV) | E, mean of the pair (eV) | W, mean of the pair (eV) | Quadratic part (eV) | Quartic part (eV) |
| --- | --- | --- | --- | --- | --- | --- |
| 0 | 1 | 1.003 | 1.035 | 2.071 | 1.034 | 0.001 |
| 0 | 2 | 1.003 | 1.015 | 2.033 | 1.013 | 0.002 |
| 0 | 3 | 1.003 | 1.038 | 2.077 | 1.037 | 0.001 |
| 150 | 1 | 1.533 | 1.631 | 3.371 | 1.578 | 0.054 |
| 150 | 2 | 1.533 | 1.591 | 3.282 | 1.541 | 0.050 |
| 150 | 3 | 1.533 | 1.690 | 3.575 | 1.592 | 0.097 |
| 300 | 1 | 2.461 | 2.762 | 5.977 | 2.536 | 0.226 |
| 300 | 2 | 2.461 | 2.683 | 5.770 | 2.482 | 0.202 |
| 300 | 3 | 2.461 | 2.979 | 6.777 | 2.569 | 0.410 |

The mean work over twice the potential's mean harmonic energy is r = 1.027 at 0 K, r = 1.112 at 150 K and r = 1.255 at 300 K. A ratio above 1, from either part, means that DFT's own amplitudes would be smaller. Their squares, and with them the shift, go as 1/√r at 0 K and nearer to 1/r when warm.

### Along molecular dynamics at 300 K

Harmonic displacements can strain bonds that real motion would keep, both because they run in straight lines and because the potential's modes are laid on DFT's positions, which aren't quite its own. As a check, the main supercell was also run by classical Langevin dynamics in PET-MAD at the static lattice, in steps of 3 fs. Its 11.4 ps took 538 s of wall time on 16 virtual x86-64 CPUs (AMD EPYC), loading included. Every atom was given a mass of 30 u, which leaves classical averages over positions unchanged. This has the potential's full anharmonicity, and no zero-point motion. The shifts are measured from the potential's own structure at rest, which cancels part of its error in the structure. In DFT that structure lies +0.010 eV from the one used above, with a root mean square force of 0.024 eV/Å, and its levels were:

```
 k-point     2 :       0.0000    0.0000   -0.5000
  band No.  band energies     occupation
    201      -1.1933      2.00000
    202      -1.0973      2.00000
    203      -1.0494      2.00000
    204      -1.0226      2.00000
    205      -1.0033      2.00000
    206      -0.9438      2.00000
    207       2.0336      0.00000
    208       2.0637      0.00000
    209       2.0941      0.00000
    210       2.1250      0.00000
    211       2.3262      0.00000
    212       2.3342      0.00000
 k-point     3 :       0.3333    0.0000    0.0000
  band No.  band energies     occupation
    201      -1.1580      2.00000
    202      -1.0910      2.00000
    203      -1.0317      2.00000
    204      -1.0239      2.00000
    205      -0.9990      2.00000
    206      -0.9500      2.00000
    207       2.0312      0.00000
    208       2.0697      0.00000
    209       2.0997      0.00000
    210       2.1289      0.00000
    211       2.3291      0.00000
    212       2.3453      0.00000
```

Its gap is 2.9750 eV, −21.9 meV from that of DFT's structure. As above, the valence edge is the mean of 1 and the conduction edge of 1 of its levels, and their separation is 2.0312 − (−0.9438) = 2.9750 eV.

Snapshot 1, at 3 ps:

```
 k-point     2 :       0.0000    0.0000   -0.5000
  band No.  band energies     occupation
    201      -1.0397      2.00000
    202      -1.0058      2.00000
    203      -0.9860      2.00000
    204      -0.9383      2.00000
    205      -0.8994      2.00000
    206      -0.8306      2.00000
    207       2.0041      0.00000
    208       2.0879      0.00000
    209       2.0950      0.00000
    210       2.1504      0.00000
    211       2.1955      0.00000
    212       2.2027      0.00000
 k-point     3 :       0.3333    0.0000    0.0000
  band No.  band energies     occupation
    201      -1.0389      2.00000
    202      -0.9934      2.00000
    203      -0.9476      2.00000
    204      -0.9328      2.00000
    205      -0.8901      2.00000
    206      -0.8159      2.00000
    207       2.0035      0.00000
    208       2.0914      0.00000
    209       2.1019      0.00000
    210       2.1504      0.00000
    211       2.1979      0.00000
    212       2.2130      0.00000
```

Snapshot 2, at 4.2 ps:

```
 k-point     2 :       0.0000    0.0000   -0.5000
  band No.  band energies     occupation
    201      -1.1098      2.00000
    202      -1.0927      2.00000
    203      -1.0287      2.00000
    204      -1.0168      2.00000
    205      -0.9714      2.00000
    206      -0.9135      2.00000
    207       2.0154      0.00000
    208       2.0789      0.00000
    209       2.1028      0.00000
    210       2.1628      0.00000
    211       2.2011      0.00000
    212       2.2367      0.00000
 k-point     3 :       0.3333    0.0000    0.0000
  band No.  band energies     occupation
    201      -1.1120      2.00000
    202      -1.0863      2.00000
    203      -1.0541      2.00000
    204      -1.0170      2.00000
    205      -0.9677      2.00000
    206      -0.8904      2.00000
    207       2.0138      0.00000
    208       2.0772      0.00000
    209       2.1044      0.00000
    210       2.1676      0.00000
    211       2.2022      0.00000
    212       2.2363      0.00000
```

Snapshot 3, at 5.4 ps:

```
 k-point     2 :       0.0000    0.0000   -0.5000
  band No.  band energies     occupation
    201      -1.0766      2.00000
    202      -1.0220      2.00000
    203      -0.9725      2.00000
    204      -0.9136      2.00000
    205      -0.8793      2.00000
    206      -0.8607      2.00000
    207       1.9001      0.00000
    208       1.9209      0.00000
    209       1.9749      0.00000
    210       2.0399      0.00000
    211       2.2344      0.00000
    212       2.2716      0.00000
 k-point     3 :       0.3333    0.0000    0.0000
  band No.  band energies     occupation
    201      -1.0588      2.00000
    202      -1.0272      2.00000
    203      -0.9790      2.00000
    204      -0.9101      2.00000
    205      -0.8741      2.00000
    206      -0.8599      2.00000
    207       1.9041      0.00000
    208       1.9232      0.00000
    209       1.9731      0.00000
    210       2.0487      0.00000
    211       2.2258      0.00000
    212       2.2783      0.00000
```

Snapshot 4, at 6.6 ps:

```
 k-point     2 :       0.0000    0.0000   -0.5000
  band No.  band energies     occupation
    201      -1.0334      2.00000
    202      -0.9897      2.00000
    203      -0.9564      2.00000
    204      -0.8906      2.00000
    205      -0.8693      2.00000
    206      -0.6879      2.00000
    207       2.0088      0.00000
    208       2.0991      0.00000
    209       2.1856      0.00000
    210       2.2423      0.00000
    211       2.2729      0.00000
    212       2.2885      0.00000
 k-point     3 :       0.3333    0.0000    0.0000
  band No.  band energies     occupation
    201      -1.0341      2.00000
    202      -0.9765      2.00000
    203      -0.9414      2.00000
    204      -0.8809      2.00000
    205      -0.8531      2.00000
    206      -0.6862      2.00000
    207       2.0087      0.00000
    208       2.0888      0.00000
    209       2.1985      0.00000
    210       2.2466      0.00000
    211       2.2752      0.00000
    212       2.2931      0.00000
```

Snapshot 5, at 7.8 ps:

```
 k-point     2 :       0.0000    0.0000   -0.5000
  band No.  band energies     occupation
    201      -1.0653      2.00000
    202      -1.0288      2.00000
    203      -0.9520      2.00000
    204      -0.9149      2.00000
    205      -0.8482      2.00000
    206      -0.8027      2.00000
    207       1.8696      0.00000
    208       1.9069      0.00000
    209       1.9425      0.00000
    210       1.9498      0.00000
    211       1.9909      0.00000
    212       2.0458      0.00000
 k-point     3 :       0.3333    0.0000    0.0000
  band No.  band energies     occupation
    201      -1.0548      2.00000
    202      -1.0077      2.00000
    203      -0.9636      2.00000
    204      -0.9151      2.00000
    205      -0.8689      2.00000
    206      -0.7770      2.00000
    207       1.8681      0.00000
    208       1.8999      0.00000
    209       1.9237      0.00000
    210       1.9701      0.00000
    211       1.9986      0.00000
    212       2.0449      0.00000
```

Snapshot 6, at 9 ps:

```
 k-point     2 :       0.0000    0.0000   -0.5000
  band No.  band energies     occupation
    201      -1.0842      2.00000
    202      -1.0410      2.00000
    203      -1.0223      2.00000
    204      -0.9307      2.00000
    205      -0.8673      2.00000
    206      -0.8258      2.00000
    207       1.9222      0.00000
    208       2.0768      0.00000
    209       2.1885      0.00000
    210       2.2344      0.00000
    211       2.2999      0.00000
    212       2.3186      0.00000
 k-point     3 :       0.3333    0.0000    0.0000
  band No.  band energies     occupation
    201      -1.0680      2.00000
    202      -1.0325      2.00000
    203      -1.0024      2.00000
    204      -0.9373      2.00000
    205      -0.8596      2.00000
    206      -0.8125      2.00000
    207       1.9201      0.00000
    208       2.0758      0.00000
    209       2.1928      0.00000
    210       2.2514      0.00000
    211       2.2987      0.00000
    212       2.3227      0.00000
```

Snapshot 7, at 10.2 ps:

```
 k-point     2 :       0.0000    0.0000   -0.5000
  band No.  band energies     occupation
    201      -1.0591      2.00000
    202      -1.0350      2.00000
    203      -0.9365      2.00000
    204      -0.9037      2.00000
    205      -0.8278      2.00000
    206      -0.6835      2.00000
    207       1.9034      0.00000
    208       1.9531      0.00000
    209       2.0363      0.00000
    210       2.0752      0.00000
    211       2.3399      0.00000
    212       2.3568      0.00000
 k-point     3 :       0.3333    0.0000    0.0000
  band No.  band energies     occupation
    201      -1.0509      2.00000
    202      -1.0080      2.00000
    203      -0.9290      2.00000
    204      -0.8961      2.00000
    205      -0.8630      2.00000
    206      -0.6745      2.00000
    207       1.9043      0.00000
    208       1.9525      0.00000
    209       2.0332      0.00000
    210       2.0827      0.00000
    211       2.3343      0.00000
    212       2.3556      0.00000
```

Snapshot 8, at 11.4 ps:

```
 k-point     2 :       0.0000    0.0000   -0.5000
  band No.  band energies     occupation
    201      -1.1374      2.00000
    202      -1.1058      2.00000
    203      -1.0844      2.00000
    204      -1.0577      2.00000
    205      -0.9714      2.00000
    206      -0.9040      2.00000
    207       1.7206      0.00000
    208       1.8519      0.00000
    209       1.9200      0.00000
    210       2.0222      0.00000
    211       2.1311      0.00000
    212       2.1807      0.00000
 k-point     3 :       0.3333    0.0000    0.0000
  band No.  band energies     occupation
    201      -1.1301      2.00000
    202      -1.1042      2.00000
    203      -1.0869      2.00000
    204      -1.0294      2.00000
    205      -0.9656      2.00000
    206      -0.9246      2.00000
    207       1.7190      0.00000
    208       1.8544      0.00000
    209       1.9242      0.00000
    210       2.0234      0.00000
    211       2.1310      0.00000
    212       2.1847      0.00000
```

| Snapshot | Potential's energy above rest (eV) | DFT's (eV) | Valence edge (eV) | Conduction edge (eV) | Shift of their separation (meV) | The same by the wide groups (meV) |
| --- | --- | --- | --- | --- | --- | --- |
| 1 | 2.325 | 2.306 | −0.8306 | 2.0035 | −140.9 | −86.8 |
| 2 | 1.835 | 1.824 | −0.9135 | 2.0138 | −47.7 | −10.3 |
| 3 | 2.150 | 2.174 | −0.8607 | 1.9041 | −210.2 | −213.8 |
| 4 | 2.358 | 2.355 | −0.6879 | 2.0087 | −278.4 | −91.2 |
| 5 | 2.261 | 2.267 | −0.8027 | 1.8681 | −304.2 | −280.9 |
| 6 | 2.303 | 2.321 | −0.8258 | 1.9201 | −229.1 | −58.2 |
| 7 | 2.695 | 2.720 | −0.6835 | 1.9043 | −387.2 | −235.2 |
| 8 | 2.105 | 2.158 | −0.9040 | 1.7190 | −352.0 | −200.7 |

The mean shift is −243.7 meV, with a standard error of 39.5 meV over the 8 snapshots. The wide groups, of 5 and 4 levels, give −147.1 meV, and that difference, the standard error and the difference between the two gaps at rest make an error bar of 106.6 meV in quadrature. DFT's mean energy above rest is 1.01 times the potential's. In the snapshots the root mean square displacements along one axis are 19.2 pm for Na, 15.8 pm for Al, 16.0 pm for Ti, 23.1 pm for Cl and 22.3 pm for Br, and the farthest that any atom lies from its site is 1.57 Å.

### Polar waves longer than the supercell

A periodic supercell holds no wave longer than itself, and so misses the long-range field of those longitudinal optical phonons, which binds a free electron and a free hole. That part is added by Fröhlich's model, to lowest order, over a sphere of wave vectors with the volume of the supercell's zone. Its radius is q = (6π²/1746)^(1/3) = 0.3237 Å⁻¹. A phonon of energy ħω and strength s moves an edge of mass m into the gap by s (e²k/π) [(n + 1) arctan(q/k) + (n/2) ln|(q − k)/(q + k)|], where k = √(2mω/ħ), n is its Bose occupation and e² = 14.400 eV Å. The second term, for absorption, works against the first, so this part need not grow on warming. Its singularity at q = k is rounded off over a tenth of k.

The phonons and strengths are the poles of the inverse of the direction-averaged permittivity, from this structure's Born charges, modes at Γ and electronic permittivity, ε∞ = 2.724. Those three are taken from the calculation of the permittivity and Born charges, by perturbation theory and finite displacements. The strengths add up to 0.0946, which is 1/ε∞ less the inverse of the static permittivity. The bands' curvatures are second differences of VASP's r²SCAN levels in the relaxed structure, at each edge and 0.05 Å⁻¹ to either side of it:

| Inverse mass (1/mₑ) | Along x | Along y | Along z |
| --- | --- | --- | --- |
| Holes | 0.073 | 0.126 | 0.000 |
| Electrons | 0.000 | 0.168 | 0.005 |

The masses are the inverses of these, and are capped at 50 electron masses. An inverse mass under 0.1 means that the level moves by under 1 meV over that step, or the wrong way, so it shows little more than that the band is flat there. The formula is averaged over 400 directions d, along each of which the inverse mass is the sum of d²/m over x, y and z.

| Phonon (meV) | Strength s | Hole at 0 K (meV) | Electron at 0 K (meV) | Hole at 150 K (meV) | Electron at 150 K (meV) | Hole at 300 K (meV) | Electron at 300 K (meV) |
| --- | --- | --- | --- | --- | --- | --- | --- |
| 2.19 | 0.0002 | 0.1 | 0.1 | 0.7 | 0.7 | 1.2 | 1.2 |
| 2.62 | 0.0006 | 0.3 | 0.4 | 1.4 | 1.4 | 2.5 | 2.5 |
| 2.75 | 0.0002 | 0.1 | 0.1 | 0.4 | 0.4 | 0.8 | 0.7 |
| 3.04 | 0.0013 | 0.8 | 0.9 | 3.0 | 2.9 | 5.5 | 5.2 |
| 3.14 | 0.0009 | 0.5 | 0.6 | 1.9 | 1.8 | 3.4 | 3.2 |
| 3.25 | 0.0004 | 0.2 | 0.3 | 0.8 | 0.8 | 1.4 | 1.3 |
| 3.44 | 0.0003 | 0.2 | 0.2 | 0.7 | 0.7 | 1.2 | 1.2 |
| 3.58 | 0.0001 | 0.1 | 0.1 | 0.3 | 0.2 | 0.5 | 0.4 |
| 3.63 | 0.0006 | 0.4 | 0.4 | 1.2 | 1.2 | 2.1 | 2.0 |
| 3.77 | 0.0004 | 0.3 | 0.3 | 0.9 | 0.8 | 1.5 | 1.4 |
| 3.94 | 0.0002 | 0.1 | 0.1 | 0.3 | 0.3 | 0.5 | 0.5 |
| 4.39 | 0.0007 | 0.5 | 0.5 | 1.2 | 1.1 | 2.0 | 1.7 |
| 4.82 | 0.0001 | 0.1 | 0.1 | 0.2 | 0.2 | 0.4 | 0.3 |
| 4.86 | 0.0002 | 0.2 | 0.2 | 0.4 | 0.3 | 0.6 | 0.5 |
| 5.01 | 0.0002 | 0.1 | 0.1 | 0.3 | 0.3 | 0.5 | 0.4 |
| 5.43 | 0.0001 | 0.1 | 0.1 | 0.2 | 0.2 | 0.3 | 0.2 |
| 5.53 | 0.0001 | 0.1 | 0.1 | 0.2 | 0.2 | 0.3 | 0.2 |
| 5.89 | 0.0002 | 0.2 | 0.2 | 0.3 | 0.2 | 0.4 | 0.3 |
| 6.24 | 0.0003 | 0.2 | 0.3 | 0.4 | 0.3 | 0.6 | 0.5 |
| 6.50 | 0.0003 | 0.2 | 0.3 | 0.4 | 0.3 | 0.6 | 0.4 |
| 6.64 | 0.0003 | 0.3 | 0.3 | 0.4 | 0.4 | 0.6 | 0.5 |
| 6.82 | 0.0002 | 0.1 | 0.2 | 0.2 | 0.2 | 0.3 | 0.2 |
| 7.03 | 0.0004 | 0.3 | 0.3 | 0.5 | 0.4 | 0.7 | 0.5 |
| 7.50 | 0.0002 | 0.1 | 0.1 | 0.2 | 0.2 | 0.3 | 0.2 |
| 7.61 | 0.0002 | 0.1 | 0.2 | 0.2 | 0.2 | 0.3 | 0.2 |
| 7.80 | 0.0002 | 0.2 | 0.2 | 0.2 | 0.2 | 0.3 | 0.2 |
| 8.11 | 0.0002 | 0.1 | 0.2 | 0.2 | 0.2 | 0.3 | 0.2 |
| 8.25 | 0.0005 | 0.4 | 0.4 | 0.5 | 0.4 | 0.7 | 0.4 |
| 8.38 | 0.0001 | 0.1 | 0.1 | 0.1 | 0.1 | 0.2 | 0.1 |
| 8.57 | 0.0002 | 0.2 | 0.2 | 0.2 | 0.2 | 0.3 | 0.2 |
| 9.17 | 0.0002 | 0.2 | 0.2 | 0.2 | 0.2 | 0.2 | 0.1 |
| 9.43 | 0.0001 | 0.1 | 0.1 | 0.2 | 0.1 | 0.2 | 0.1 |
| 9.74 | 0.0003 | 0.2 | 0.2 | 0.3 | 0.2 | 0.3 | 0.2 |
| 10.14 | 0.0006 | 0.6 | 0.6 | 0.7 | 0.5 | 0.8 | 0.5 |
| 10.45 | 0.0006 | 0.5 | 0.5 | 0.6 | 0.5 | 0.7 | 0.4 |
| 10.64 | 0.0002 | 0.2 | 0.2 | 0.2 | 0.2 | 0.2 | 0.1 |
| 10.79 | 0.0001 | 0.1 | 0.1 | 0.1 | 0.1 | 0.1 | 0.1 |
| 11.03 | 0.0002 | 0.2 | 0.2 | 0.2 | 0.2 | 0.2 | 0.1 |
| 11.85 | 0.0002 | 0.2 | 0.2 | 0.2 | 0.2 | 0.2 | 0.2 |
| 12.11 | 0.0005 | 0.4 | 0.5 | 0.5 | 0.4 | 0.5 | 0.3 |
| 12.28 | 0.0003 | 0.3 | 0.3 | 0.3 | 0.2 | 0.3 | 0.2 |
| 12.57 | 0.0001 | 0.1 | 0.1 | 0.1 | 0.1 | 0.1 | 0.1 |
| 12.89 | 0.0001 | 0.1 | 0.2 | 0.1 | 0.1 | 0.1 | 0.1 |
| 13.36 | 0.0003 | 0.3 | 0.3 | 0.3 | 0.2 | 0.3 | 0.2 |
| 13.71 | 0.0001 | 0.1 | 0.1 | 0.1 | 0.1 | 0.1 | 0.1 |
| 13.87 | 0.0002 | 0.2 | 0.2 | 0.2 | 0.2 | 0.2 | 0.1 |
| 13.92 | 0.0001 | 0.1 | 0.1 | 0.1 | 0.1 | 0.1 | 0.1 |
| 14.04 | 0.0002 | 0.2 | 0.2 | 0.2 | 0.2 | 0.2 | 0.1 |
| 14.09 | 0.0001 | 0.1 | 0.1 | 0.1 | 0.1 | 0.1 | 0.1 |
| 14.26 | 0.0001 | 0.1 | 0.2 | 0.1 | 0.1 | 0.1 | 0.1 |
| 14.34 | 0.0003 | 0.3 | 0.3 | 0.3 | 0.3 | 0.3 | 0.2 |
| 14.75 | 0.0007 | 0.7 | 0.7 | 0.7 | 0.6 | 0.6 | 0.5 |
| 14.91 | 0.0002 | 0.2 | 0.2 | 0.2 | 0.2 | 0.2 | 0.1 |
| 14.99 | 0.0002 | 0.2 | 0.2 | 0.2 | 0.2 | 0.2 | 0.2 |
| 15.21 | 0.0001 | 0.1 | 0.1 | 0.1 | 0.1 | 0.1 | 0.1 |
| 15.45 | 0.0004 | 0.4 | 0.4 | 0.4 | 0.4 | 0.4 | 0.3 |
| 15.62 | 0.0001 | 0.1 | 0.1 | 0.1 | 0.1 | 0.1 | 0.1 |
| 15.82 | 0.0001 | 0.1 | 0.1 | 0.1 | 0.1 | 0.1 | 0.1 |
| 16.06 | 0.0002 | 0.3 | 0.3 | 0.2 | 0.2 | 0.2 | 0.2 |
| 16.22 | 0.0003 | 0.3 | 0.3 | 0.3 | 0.3 | 0.3 | 0.2 |
| 16.58 | 0.0004 | 0.5 | 0.5 | 0.4 | 0.4 | 0.4 | 0.3 |
| 16.71 | 0.0004 | 0.4 | 0.5 | 0.4 | 0.4 | 0.4 | 0.3 |
| 16.92 | 0.0003 | 0.4 | 0.4 | 0.3 | 0.3 | 0.3 | 0.3 |
| 16.99 | 0.0002 | 0.3 | 0.3 | 0.2 | 0.2 | 0.2 | 0.2 |
| 18.36 | 0.0021 | 2.2 | 2.3 | 2.0 | 2.1 | 1.7 | 1.7 |
| 18.73 | 0.0004 | 0.5 | 0.5 | 0.4 | 0.5 | 0.4 | 0.4 |
| 20.31 | 0.0002 | 0.2 | 0.3 | 0.2 | 0.2 | 0.2 | 0.2 |
| 20.49 | 0.0003 | 0.3 | 0.3 | 0.3 | 0.3 | 0.2 | 0.3 |
| 20.56 | 0.0007 | 0.7 | 0.7 | 0.7 | 0.7 | 0.5 | 0.6 |
| 21.36 | 0.0050 | 5.5 | 5.7 | 5.0 | 5.3 | 3.9 | 4.3 |
| 21.65 | 0.0003 | 0.3 | 0.3 | 0.3 | 0.3 | 0.2 | 0.2 |
| 21.88 | 0.0004 | 0.4 | 0.4 | 0.4 | 0.4 | 0.3 | 0.3 |
| 22.51 | 0.0003 | 0.3 | 0.3 | 0.3 | 0.3 | 0.2 | 0.2 |
| 23.09 | 0.0008 | 0.9 | 0.9 | 0.8 | 0.9 | 0.6 | 0.7 |
| 23.42 | 0.0009 | 1.0 | 1.0 | 0.9 | 0.9 | 0.7 | 0.8 |
| 23.64 | 0.0003 | 0.4 | 0.4 | 0.3 | 0.4 | 0.3 | 0.3 |
| 23.88 | 0.0081 | 9.2 | 9.4 | 8.4 | 8.9 | 6.5 | 7.4 |
| 24.80 | 0.0015 | 1.8 | 1.8 | 1.6 | 1.7 | 1.2 | 1.4 |
| 25.28 | 0.0017 | 2.0 | 2.1 | 1.8 | 1.9 | 1.4 | 1.6 |
| 35.97 | 0.0001 | 0.2 | 0.2 | 0.2 | 0.2 | 0.1 | 0.2 |
| 36.09 | 0.0001 | 0.1 | 0.1 | 0.1 | 0.1 | 0.1 | 0.1 |
| 38.43 | 0.0005 | 0.6 | 0.6 | 0.6 | 0.6 | 0.5 | 0.6 |
| 38.85 | 0.0004 | 0.4 | 0.5 | 0.4 | 0.4 | 0.4 | 0.4 |
| 39.16 | 0.0030 | 3.6 | 3.7 | 3.5 | 3.6 | 3.0 | 3.3 |
| 40.48 | 0.0002 | 0.2 | 0.2 | 0.2 | 0.2 | 0.2 | 0.2 |
| 41.67 | 0.0003 | 0.4 | 0.4 | 0.4 | 0.4 | 0.3 | 0.4 |
| 41.84 | 0.0008 | 1.0 | 1.0 | 1.0 | 1.0 | 0.8 | 0.9 |
| 44.90 | 0.0025 | 3.2 | 3.2 | 3.1 | 3.2 | 2.8 | 2.9 |
| 45.21 | 0.0021 | 2.6 | 2.6 | 2.5 | 2.6 | 2.3 | 2.4 |
| 48.31 | 0.0003 | 0.4 | 0.4 | 0.4 | 0.4 | 0.4 | 0.4 |
| 48.78 | 0.0041 | 5.1 | 5.2 | 5.1 | 5.2 | 4.7 | 4.8 |
| 49.13 | 0.0003 | 0.4 | 0.4 | 0.4 | 0.4 | 0.3 | 0.3 |
| 49.73 | 0.0006 | 0.7 | 0.7 | 0.7 | 0.7 | 0.6 | 0.7 |
| 51.68 | 0.0016 | 2.1 | 2.1 | 2.0 | 2.1 | 1.9 | 2.0 |
| 54.09 | 0.0002 | 0.3 | 0.3 | 0.3 | 0.3 | 0.3 | 0.3 |
| 54.76 | 0.0015 | 1.9 | 1.9 | 1.9 | 1.9 | 1.8 | 1.8 |
| 57.06 | 0.0001 | 0.1 | 0.1 | 0.1 | 0.1 | 0.1 | 0.1 |
| 57.37 | 0.0017 | 2.2 | 2.2 | 2.2 | 2.2 | 2.1 | 2.1 |
| 57.63 | 0.0007 | 0.8 | 0.9 | 0.8 | 0.9 | 0.8 | 0.8 |
| 59.26 | 0.0007 | 0.9 | 1.0 | 0.9 | 1.0 | 0.9 | 0.9 |
| 60.49 | 0.0002 | 0.2 | 0.2 | 0.2 | 0.2 | 0.2 | 0.2 |
| 60.81 | 0.0006 | 0.8 | 0.8 | 0.8 | 0.8 | 0.8 | 0.8 |
| 61.01 | 0.0007 | 0.9 | 0.9 | 0.9 | 0.9 | 0.8 | 0.8 |
| 61.34 | 0.0007 | 0.9 | 0.9 | 0.9 | 0.9 | 0.9 | 0.9 |
| 61.54 | 0.0024 | 3.1 | 3.1 | 3.1 | 3.1 | 3.0 | 3.0 |
| 61.68 | 0.0021 | 2.7 | 2.8 | 2.7 | 2.8 | 2.6 | 2.7 |
| 62.10 | 0.0006 | 0.7 | 0.8 | 0.7 | 0.8 | 0.7 | 0.7 |
| 62.57 | 0.0014 | 1.8 | 1.8 | 1.8 | 1.8 | 1.8 | 1.8 |
| 62.91 | 0.0014 | 1.9 | 1.9 | 1.9 | 1.9 | 1.8 | 1.8 |
| 64.32 | 0.0031 | 4.0 | 4.1 | 4.0 | 4.1 | 3.9 | 4.0 |
| 64.74 | 0.0024 | 3.2 | 3.2 | 3.2 | 3.2 | 3.1 | 3.1 |
| 65.16 | 0.0054 | 7.1 | 7.2 | 7.1 | 7.2 | 6.9 | 7.0 |
| 65.73 | 0.0004 | 0.5 | 0.5 | 0.5 | 0.5 | 0.5 | 0.5 |
| 70.38 | 0.0009 | 1.2 | 1.2 | 1.2 | 1.2 | 1.1 | 1.2 |
| 71.68 | 0.0021 | 2.7 | 2.8 | 2.7 | 2.8 | 2.7 | 2.7 |
| 71.83 | 0.0006 | 0.8 | 0.8 | 0.8 | 0.8 | 0.7 | 0.8 |
| 73.39 | 0.0065 | 8.7 | 8.7 | 8.7 | 8.7 | 8.5 | 8.6 |
| Sum | 0.0946 | 110.1 | 112.4 | 118.3 | 118.4 | 122.2 | 120.1 |

Both edges move into the gap, so its shift is minus their sum. A band isn't parabolic over the whole sphere, so the sum is repeated with every mass halved and doubled, and the larger change is its error bar.

| T (K) | Shift of the gap (meV) | With the masses halved | Doubled | Error bar |
| --- | --- | --- | --- | --- |
| 0 | −222.5 | −196.8 | −242.8 | 25.7 |
| 150 | −236.7 | −219.4 | −241.7 | 17.3 |
| 300 | −242.2 | −241.6 | −227.8 | 14.4 |

Fröhlich's coupling constant, the sum of s e²k/2ħω averaged over directions, is 8.79 for holes and 9.97 for electrons with these masses. The carriers' calculation uses its own bands' thermally averaged masses and one effective phonon, so its constants differ.

### Thermal expansion

The expansion hasn't been calculated up to these temperatures, so the shifts are at a fixed lattice.

### Error bars and the sum

The sampling error is the standard error over the patterns. The error from the choice of levels is the difference from the wide groups' mean shifts, of −71.8 meV at 0 K, −144.2 meV at 150 K and −259.8 meV at 300 K. The error from the amplitudes is the shift times |1/√r − 1| at 0 K, and times |1/r − 1| above.

| T (K) | Sampling (meV) | Choice of levels (meV) | Supercell's size, by the wider groups (meV) | Amplitudes (meV) | In quadrature (meV) | DFT's restoring work over the harmonic one |
| --- | --- | --- | --- | --- | --- | --- |
| 0 | 55.3 | 84.7 | not tested | 2.1 | 101.2 | 1.03 |
| 150 | 65.4 | 102.8 | not tested | 24.9 | 124.4 | 1.11 |
| 300 | 74.0 | 135.0 | not tested | 80.1 | 173.6 | 1.25 |

The parts add up as follows, and their bars in quadrature.

| T (K) | In the supercell (meV) | By longer polar waves (meV) | In all (meV) |
| --- | --- | --- | --- |
| 0 | −157 ± 101 | −222 ± 26 | −379 ± 104 |
| 150 | −247 ± 124 | −237 ± 17 | −484 ± 126 |
| 300 | −395 ± 174 | −242 ± 14 | −637 ± 174 |
| 300, by classical dynamics | −244 ± 107 | −242 ± 14 | −486 ± 108 |

Between 150 and 300 K the slope is (−637 − (−484))/150 = −1.020 meV/K. The patterns' own slopes in the supercell are −0.835, −1.031 and −1.090 meV/K, with a standard error of 0.077. The errors from the levels, the size and the amplitudes change between those temperatures by 0.215, 0.000 and 0.368 meV/K, and all four in quadrature give ±0.433 meV/K.

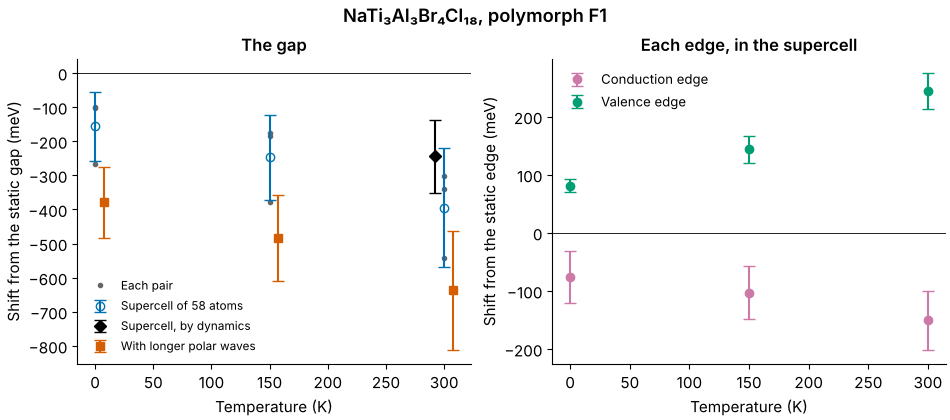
The gap's shift from its value with the atoms at rest, with its error bars (left), and each edge's shift in the main supercell, with its standard error (right). Points of one temperature are set a little apart. The diamond is measured from the potential's own structure at rest.

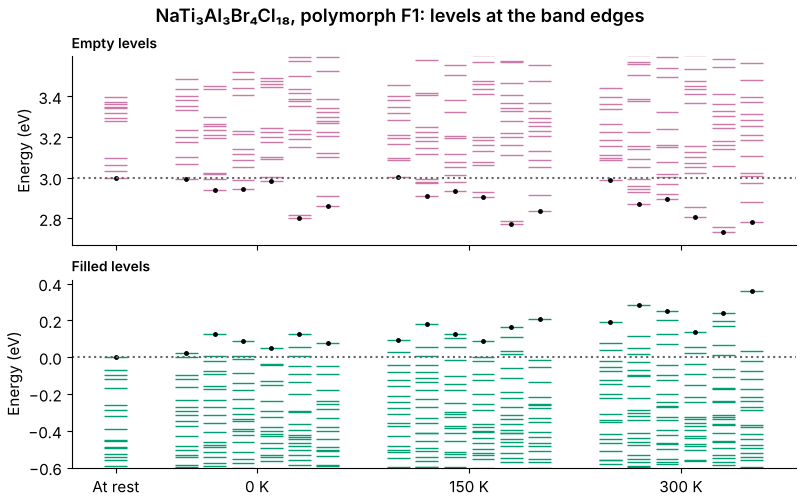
The levels at each band edge's wave vector in the main supercell, at rest and in each displaced arrangement that is used, measured from the highest filled level at rest. Black dots are the means that stand for the edges, and the dotted lines are those at rest.

### Limits

No bar covers the functional's error in the coupling. Self-trapping and spin–orbit coupling are left out. Each edge is followed at one wave vector, and another may pass it.

The valence edge lies among many close levels, so its outermost ones pick out whichever sites the displacements favour. Reversal doesn't cancel that, and it grows with the supercell. Its wider group moves by +47, +92 and +165 meV, which that edge's standard errors don't cover, and the error from the choice of levels is one-sided, towards a smaller shift.

The phonons are those of the potential's own structure, whose atoms lie up to 0.10 Å from DFT's.

At 300 K DFT's restoring work is over 1.25 times the harmonic one. The amplitudes' error is then one-sided, towards a smaller shift.

The row by dynamics has 8 snapshots of the potential's anharmonic motion, in which DFT's energy above rest is 1.01 times the potential's and atoms lie up to 1.57 Å from their sites. It is measured from the potential's own structure, whose gap is 2.975 eV and on which DFT's root mean square force is 0.02 eV/Å. Its bar covers that gap's difference from DFT's structure's, sampling and the choice of levels. It lacks the supercell's zero-point motion, so it can't be set against the row at 0 K.

Fröhlich's coupling constant is 8.8 for holes and 10.0 for electrons, from the masses at the very edges and summed over all polar phonons (thermally averaged masses and one effective phonon, as used for mobility, give other values). The longer polar waves are taken only to lowest order, which no bar covers.

The longer polar waves' part is for a free electron and a free hole, and would be smaller for a bound pair. Its bar is from halving and doubling the masses.

Thermal expansion is left out.

Harmonic motion would pass 25 pm at 600 K, so no harmonic displacements were made above 300 K.

Of the two rows at 300 K the harmonic one is the main result, as it has the zero-point motion, and the one by dynamics is a check on it.

### Wall time and hardware

Phonons by finite displacements in PET-MAD, supercells of 58 atoms: 81 s of wall time on 16 virtual x86-64 CPUs (AMD EPYC), loading included
VASP, r²SCAN+rVV10, self-consistent supercell of 58 atoms: 6 min of wall time in one run, on 60 virtual x86-64 CPUs of shared hosts
VASP, r²SCAN+rVV10, self-consistent supercell of 58 atoms: a median of 11 min of wall time each (9 to 18 over 18 runs, to the nearest minute), on 16 virtual x86-64 CPUs of shared hosts
VASP, r²SCAN+rVV10, snapshot of the dynamics in a supercell of 58 atoms: a median of 11 min of wall time each (6 to 18 over 9 runs, to the nearest minute), on 16 virtual x86-64 CPUs of shared hosts
Molecular dynamics in PET-MAD, 58 atoms, 3800 steps: 538 s of wall time on 16 virtual x86-64 CPUs (AMD EPYC), loading included

## NMR shieldings of NaTi3Al3Br4Cl18, polymorph F1

A magnetic field drives currents in the electrons, whose own field at a nucleus is −σB. The shielding tensor σ has principal values σ₁₁ ≤ σ₂₂ ≤ σ₃₃. Their mean is the isotropic shielding, which places a line under fast spinning. The span σ₃₃ − σ₁₁ and the skew, 3(mean − σ₂₂)/span, give the shape of a powder's line at rest. A spectrum shows shifts and not shieldings, δ = σ(reference) − σ, so each reference here is calculated too.

VASP finds the currents by linear response with gauge-including projectors (GIPAW), at a cutoff of 600 eV and with scalar relativity. It has that response neither for hybrids nor with the kinetic-energy density, so the functional is r²SCAN-L, the form of r²SCAN that takes the density's Laplacian in its place, on the structures as r²SCAN+rVV10 relaxed them. Its gaps are too narrow, which tends to stretch the differences between sites. The k-meshes are moved off Γ, which makes them converge faster, and each crystal is run on two. Their difference is the error bar, which leaves out the functional's error, vibrations and spin–orbit coupling. That last omission matters at and beside Br.

VASP lists each atom's tensor without and with the field of the sample's own magnetisation. The first is used here, and that field is added for a sphere from the valence electrons' susceptibility, since spherical cores add nothing to another nucleus's isotropic shielding. VASP has two approximations to that susceptibility, and this is the one called vGv, whereas its own second column takes pGv. The tensors are then averaged over the crystal's symmetry, of which VASP may use only a part.

Ordering of polymorph F1: F1-1070, P1, 58 atoms, standing for orderings with 47% of the polymorph's weight at 300 K.

They made up the lowest mixture of competing phases at 0 K in the learned potential of the structure search. DFT may favour another mixture, so a sample that split could hold other phases, with other spectra.

### NaTi3Al3Br4Cl18, polymorph F1, ordering F1-1070

Within 0.02 Å its space group is P1, and its cell of 58 atoms has these vectors in Å, which fix x, y and z: a₁ = (9.2868, 0.0000, 0.0000); a₂ = (-0.5218, 12.9886, 0.0000); a₃ = (-1.0093, -1.4636, 14.4716). Each atom's number in VASP's tables for this cell (a supercell has its own), its site and its fractional coordinates are:

```
  1 Na1   0.60215 0.86590 0.01551
  2 Na2   0.59411 0.36693 0.00585
  3 Al1   0.93170 0.78947 0.09964
  4 Al2   0.00796 0.42034 0.88228
  5 Al3   0.35446 0.08739 0.89181
  6 Al4   0.92345 0.30561 0.10326
  7 Al5   0.00386 0.91991 0.88297
  8 Al6   0.35853 0.58924 0.90073
  9 Cl1   0.78551 0.44480 0.88478
 10 Cl2   0.41649 0.49338 0.78726
 11 Cl3   0.04114 0.30525 0.50513
 12 Cl4   0.39497 0.24895 0.88944
 13 Cl5   0.09869 0.86024 0.01130
 14 Cl6   0.42810 0.53962 0.03096
 15 Cl7   0.66209 0.89091 0.38302
 16 Cl8   0.78363 0.69828 0.00439
 17 Cl9   0.66876 0.65195 0.24364
 18 Cl10  0.39325 0.23531 0.63373
 19 Cl11  0.35744 0.46955 0.50769
 20 Cl12  0.05952 0.70952 0.18931
 21 Cl13  0.70605 0.40094 0.63084
 22 Cl14  0.36202 0.70575 0.37237
 23 Cl15  0.05518 0.06307 0.62671
 24 Cl16  0.07654 0.33052 0.76955
 25 Cl17  0.82542 0.92004 0.15579
 26 Cl18  0.10658 0.08008 0.89499
 27 Cl19  0.78214 0.94505 0.89127
 28 Cl20  0.02023 0.03692 0.38094
 29 Cl21  0.40558 0.99225 0.77638
 30 Cl22  0.03656 0.81268 0.50038
 31 Cl23  0.39978 0.75065 0.89697
 32 Cl24  0.09767 0.35879 0.01145
 33 Cl25  0.42132 0.31068 0.15486
 34 Cl26  0.43089 0.03776 0.02064
 35 Cl27  0.78112 0.20172 0.01462
 36 Cl28  0.65217 0.12840 0.24436
 37 Cl29  0.34801 0.97759 0.49944
 38 Cl30  0.04031 0.24151 0.20907
 39 Cl31  0.72540 0.67471 0.75726
 40 Cl32  0.71672 0.90052 0.63556
 41 Cl33  0.34615 0.20725 0.36387
 42 Cl34  0.06793 0.82917 0.76932
 43 Cl35  0.81298 0.44168 0.13950
 44 Cl36  0.11036 0.58104 0.89835
 45 Ti1   0.12304 0.46395 0.50430
 46 Ti2   0.62703 0.24164 0.63237
 47 Ti3   0.53171 0.77110 0.29823
 48 Ti4   0.11427 0.97282 0.50245
 49 Ti5   0.63591 0.74151 0.63605
 50 Ti6   0.51798 0.25607 0.28251
 51 Br1   0.03030 0.52928 0.37098
 52 Br2   0.69497 0.14405 0.50181
 53 Br3   0.41460 0.84521 0.17476
 54 Br4   0.72935 0.17145 0.76026
 55 Br5   0.70330 0.64428 0.50473
 56 Br6   0.65906 0.38991 0.36326
 57 Br7   0.38679 0.73853 0.63469
 58 Br8   0.05205 0.56511 0.63201
```

| Site | Atoms in the cell | Neighbours (within 1.2 times either atom's nearest, as they are or scaled by covalent radii, with no atom but hydrogen between; a cation among anions lists only those) |
| --- | --- | --- |
| Na1 | 1 | 5 Cl at 2.75–2.83 Å; 1 Br at 3.02 Å |
| Na2 | 1 | 6 Cl at 2.74–2.92 Å |
| Al1 | 1 | 4 Cl at 2.09–2.30 Å |
| Al2 | 1 | 4 Cl at 2.07–2.24 Å |
| Al3 | 1 | 4 Cl at 2.08–2.30 Å |
| Al4 | 1 | 4 Cl at 2.08–2.30 Å |
| Al5 | 1 | 4 Cl at 2.07–2.24 Å |
| Al6 | 1 | 4 Cl at 2.09–2.30 Å |
| Cl1 | 1 | 1 Al at 2.11 Å; 1 Na at 2.82 Å |
| Cl2 | 1 | 1 Al at 2.09 Å |
| Cl3 | 1 | 1 Ti at 2.17 Å |
| Cl4 | 1 | 1 Al at 2.12 Å; 1 Na at 2.74 Å |
| Cl5 | 1 | 2 Al at 2.23–2.30 Å |
| Cl6 | 1 | 1 Al at 2.13 Å; 1 Na at 2.78 Å |
| Cl7 | 1 | 1 Ti at 2.16 Å |
| Cl8 | 1 | 1 Al at 2.12 Å; 1 Na at 2.81 Å |
| Cl9 | 1 | 1 Ti at 2.17 Å |
| Cl10 | 1 | 1 Ti at 2.17 Å |
| Cl11 | 1 | 1 Ti at 2.17 Å |
| Cl12 | 1 | 1 Al at 2.09 Å |
| Cl13 | 1 | 1 Ti at 2.17 Å |
| Cl14 | 1 | 1 Ti at 2.16 Å |
| Cl15 | 1 | 1 Ti at 2.18 Å |
| Cl16 | 1 | 1 Al at 2.07 Å |
| Cl17 | 1 | 1 Al at 2.12 Å; 1 Na at 2.83 Å |
| Cl18 | 1 | 2 Al at 2.24–2.30 Å |
| Cl19 | 1 | 1 Al at 2.11 Å; 1 Na at 2.79 Å |
| Cl20 | 1 | 1 Ti at 2.17 Å |
| Cl21 | 1 | 1 Al at 2.08 Å |
| Cl22 | 1 | 1 Ti at 2.17 Å |
| Cl23 | 1 | 1 Al at 2.12 Å; 1 Na at 2.75 Å |
| Cl24 | 1 | 2 Al at 2.24–2.30 Å |
| Cl25 | 1 | 1 Ti at 2.20 Å; 1 Na at 2.92 Å |
| Cl26 | 1 | 1 Al at 2.13 Å; 1 Na at 2.79 Å |
| Cl27 | 1 | 1 Al at 2.13 Å; 1 Na at 2.82 Å |
| Cl28 | 1 | 1 Ti at 2.17 Å |
| Cl29 | 1 | 1 Ti at 2.17 Å |
| Cl30 | 1 | 1 Al at 2.08 Å |
| Cl31 | 1 | 1 Ti at 2.17 Å |
| Cl32 | 1 | 1 Ti at 2.17 Å |
| Cl33 | 1 | 1 Ti at 2.16 Å |
| Cl34 | 1 | 1 Al at 2.07 Å |
| Cl35 | 1 | 1 Al at 2.12 Å; 1 Na at 2.79 Å |
| Cl36 | 1 | 2 Al at 2.24–2.30 Å |
| Ti1 | 1 | 2 Cl at 2.17 Å; 2 Br at 2.32 Å |
| Ti2 | 1 | 2 Cl at 2.17 Å; 2 Br at 2.32 Å |
| Ti3 | 1 | 3 Cl at 2.16–2.17 Å; 1 Br at 2.35 Å |
| Ti4 | 1 | 4 Cl at 2.17 Å |
| Ti5 | 1 | 2 Cl at 2.17 Å; 2 Br at 2.31–2.33 Å |
| Ti6 | 1 | 3 Cl at 2.16–2.20 Å; 1 Br at 2.31 Å |
| Br1 | 1 | 1 Ti at 2.32 Å |
| Br2 | 1 | 1 Ti at 2.32 Å |
| Br3 | 1 | 1 Ti at 2.35 Å; 1 Na at 3.02 Å |
| Br4 | 1 | 1 Ti at 2.32 Å |
| Br5 | 1 | 1 Ti at 2.33 Å |
| Br6 | 1 | 1 Ti at 2.31 Å |
| Br7 | 1 | 1 Ti at 2.31 Å |
| Br8 | 1 | 1 Ti at 2.32 Å |

The main mesh makes the crystal repeat after at least 13 Å, with 2 k-points. On it r²SCAN-L's least direct gap is 2.80 eV. The ground state ran out of cycles before it met its tolerance, and is used because its last five changed the energy by at most 0.87 μeV per atom. VASP's susceptibility, in 10⁻⁶ cm³ per mole of cells, and its tensors, in ppm, are:

```
Approximate magnetic susceptibility, vGv (10^-6 cm^3/mole)
     1       -693.789380          3.231529         -1.716005
     2          3.385672       -698.307304         -2.250315
     3         -2.143742         -2.123561       -707.725346

CSA tensor (J. Mason, Solid State Nucl. Magn. Reson. 2, 285 (1993))
  for chemical shielding  (including the isotropic core contribution)
  BDIR labels direction of applied magnetic field (i.e. B0)
  For BDIR==1, B0 along x-axis, etc.
  Induced field listed along cartesian directions for each BDIR
 ------------------------------------------------------------------------------------------
                 EXCLUDING G=0 CONTRIBUTION              INCLUDING G=0 CONTRIBUTION
 ------------------------------------------------------------------------------------------
  ion  BDIR            X           Y           Z                X           Y           Z
          (   iso_shield        span        skew ) (   iso_shield        span        skew )
 ------------------------------------------------------------------------------------------
    1     1     568.4057     -1.4927      1.8050         575.9236     -1.5038      1.8158
          2      -0.8483    560.8471      1.3358          -0.8563    568.3970      1.3490
          3       1.5221      0.6869    556.9623           1.5342      0.6896    564.5780
          (     562.0717     12.3622      0.2534 ) (     569.6329     12.2866      0.2557 )
    2     1     569.1608     -0.8005      3.6937         576.6786     -0.8116      3.7045
          2      -0.3512    562.5599      3.1245          -0.3592    570.1098      3.1377
          3       3.2918      2.1941    556.1867           3.3039      2.1968    563.8024
          (     562.6358     15.6426     -0.1590 ) (     570.1970     15.5788     -0.1597 )
    3     1     485.7294    -33.7233     37.0702         493.2472    -33.7344     37.0811
          2     -31.9315    500.0757      2.2038         -31.9394    507.6257      2.2170
          3      34.6644      2.9632    491.3691          34.6764      2.9659    498.9848
          (     492.3914     97.8619     -0.1899 ) (     499.9526     97.8900     -0.1907 )
    4     1     519.3892    -23.2625    -31.1288         526.9071    -23.2735    -31.1179
          2     -27.8428    474.7007     30.8894         -27.8508    482.2507     30.9026
          3     -30.1736     31.0037    499.0788         -30.1616     31.0064    506.6945
          (     497.7229    106.2819      0.4909 ) (     505.2841    106.2801      0.4906 )
    5     1     447.1574    -10.3659     -7.4174         454.6752    -10.3769     -7.4065
          2      -8.0489    513.1891     15.9827          -8.0569    520.7390     15.9959
          3      -7.7771     17.2574    521.3213          -7.7651     17.2601    528.9371
          (     493.8893     90.3930     -0.2114 ) (     501.4504     90.4703     -0.2115 )
    6     1     479.7901    -27.1909     40.0090         487.3079    -27.2019     40.0198
          2     -25.2982    500.0727     -2.1804         -25.3061    507.6226     -2.1672
          3      37.2335     -1.6453    496.6423          37.2455     -1.6426    504.2580
          (     492.1684     95.5643     -0.1570 ) (     499.7295     95.6044     -0.1575 )
    7     1     516.7447    -22.5431    -31.0575         524.2625    -22.5541    -31.0467
          2     -27.1725    475.9204     31.6743         -27.1805    483.4704     31.6875
          3     -30.0329     32.1570    500.8832         -30.0209     32.1597    508.4989
          (     497.8494    105.2483      0.4924 ) (     505.4106    105.2486      0.4922 )
    8     1     448.9239    -11.0446     -9.9989         456.4417    -11.0556     -9.9880
          2      -7.6103    513.5503     13.6666          -7.6182    521.1003     13.6798
          3      -9.0872     14.4804    519.4706          -9.0752     14.4831    527.0863
          (     493.9816     86.1962     -0.2844 ) (     501.5428     86.2706     -0.2845 )
    9     1     961.4467    -15.6671      6.1335         968.9645    -15.6782      6.1443
          2     -24.8108    834.0604      2.1664         -24.8187    841.6104      2.1796
          3      -0.7420      0.1204    824.3194          -0.7300      0.1230    831.9351
          (     873.2755    140.6944      0.8958 ) (     880.8367    140.6083      0.8965 )
   10     1     848.8168    -18.0349    -36.8881         856.3346    -18.0460    -36.8772
          2     -20.9500    846.8873     59.9860         -20.9579    854.4372     59.9992
          3     -41.3642     49.8144    901.7531         -41.3522     49.8171    909.3688
          (     865.8190    141.5693      0.7274 ) (     873.3802    141.5900      0.7281 )
   11     1    -257.0972    369.0250     -8.3313        -249.5794    369.0139     -8.3205
          2     370.0825    723.1361     -7.2324         370.0745    730.6860     -7.2192
          3     -16.5059      2.1907   -343.8922         -16.4939      2.1934   -336.2764
          (      40.7156   1230.7080      0.9303 ) (      48.2767   1230.7117      0.9301 )
   12     1     844.5005      9.3232     -2.1440         852.0183      9.3122     -2.1331
          2      22.7135    971.1303    -12.0903          22.7056    978.6802    -12.0771
          3      -1.4078     -5.6688    823.4758          -1.3958     -5.6661    831.0916
          (     879.7022    150.7578      0.7397 ) (     887.2634    150.6869      0.7409 )
   13     1     799.3032     13.6508    -16.7389         806.8210     13.6397    -16.7281
          2       9.1885    786.0521    -64.4964           9.1805    793.6020    -64.4832
          3     -15.9999    -61.2538    848.5031         -15.9879    -61.2511    856.1188
          (     811.2861    144.7232      0.3370 ) (     818.8473    144.7290      0.3376 )
   14     1     859.5068     -9.6263     33.9158         867.0246     -9.6373     33.9266
          2      -9.4285    858.8201    -45.9416          -9.4365    866.3700    -45.9284
          3      35.6104    -48.4752    949.0689          35.6225    -48.4726    956.6846
          (     889.1319    143.0609      0.8052 ) (     896.6931    143.0952      0.8060 )
   15     1    -177.9738    402.1040    367.8814        -170.4559    402.0930    367.8923
          2     402.7646    152.2226    430.1666         402.7566    159.7725    430.1798
          3     382.0051    441.7601     -6.9130         382.0172    441.7628      0.7027
          (     -10.8881   1305.3756      0.8130 ) (      -3.3269   1305.4087      0.8130 )
   16     1     857.8724     47.8163     48.2264         865.3902     47.8053     48.2373
          2      46.8835    862.8593     55.7465          46.8755    870.4092     55.7597
          3      44.3963     52.9880    873.2683          44.4083     52.9907    880.8840
          (     864.6666    152.5790      0.9036 ) (     872.2278    152.5941      0.9037 )
   17     1      81.6226   -569.9102   -271.7951          89.1404   -569.9213   -271.7842
          2    -569.7893    149.2973    274.9491        -569.7972    156.8472    274.9623
          3    -275.5064    279.0747   -127.7595        -275.4944    279.0774   -120.1438
          (      34.3868   1298.3282      0.7346 ) (      41.9479   1298.3564      0.7345 )
   18     1     838.4755     53.4727    -10.5241         845.9933     53.4617    -10.5132
          2      56.7184   -413.0869      3.3074          56.7105   -405.5369      3.3206
          3     -12.5913     14.3301   -357.2543         -12.5793     14.3327   -349.6386
          (      22.7114   1257.9641      0.9029 ) (      30.2726   1257.9309      0.9028 )
   19     1     838.1963     42.9409     26.5648         845.7141     42.9298     26.5757
          2      28.9324   -357.3759      4.6851          28.9245   -349.8260      4.6983
          3      28.2046     16.3791   -344.5867          28.2166     16.3817   -336.9709
          (      45.4112   1203.5079      0.9610 ) (      52.9724   1203.4676      0.9609 )
   20     1     897.0222    -38.4506     47.0195         904.5400    -38.4616     47.0304
          2     -43.3882    893.0349    -58.9308         -43.3961    900.5849    -58.9176
          3      32.8562    -54.7972    895.0401          32.8682    -54.7945    902.6558
          (     895.0324    150.0483      0.6842 ) (     902.5936    150.0316      0.6850 )
   21     1    -294.9937    366.5405      0.1899        -287.4759    366.5294      0.2007
          2     360.2926    720.7156    -12.1362         360.2847    728.2655    -12.1230
          3     -10.4351     -9.8340   -330.4560         -10.4230     -9.8314   -322.8403
          (      31.7553   1249.1326      0.8701 ) (      39.3164   1249.1471      0.8700 )
   22     1     301.3135    420.4130   -435.6940         308.8313    420.4019   -435.6831
          2     417.7961   -242.8761   -331.7468         417.7882   -235.3261   -331.7336
          3    -432.1671   -340.4917   -124.7711        -432.1550   -340.4890   -117.1554
          (     -22.1112   1367.0445      0.7672 ) (     -14.5501   1366.9979      0.7672 )
   23     1    -222.9156   -183.3493   -345.7779        -215.3977   -183.3604   -345.7671
          2    -185.9851    -93.8280    463.6038        -185.9931    -86.2780    463.6170
          3    -331.0894    449.0186    457.8483        -331.0774    449.0213    465.4641
          (      47.0349   1216.4727      0.9767 ) (      54.5961   1216.5152      0.9768 )
   24     1     831.0925    -18.5099    -43.4829         838.6103    -18.5209    -43.4720
          2     -15.1858    833.0548     47.5220         -15.1938    840.6047     47.5352
          3     -29.1701     51.0234    897.9076         -29.1581     51.0260    905.5233
          (     854.0183    133.2476      0.8377 ) (     861.5795    133.2756      0.8383 )
   25     1     859.3951    -48.3183    -41.5225         866.9129    -48.3293    -41.5117
          2     -45.6446    892.0862     50.5188         -45.6525    899.6362     50.5320
          3     -41.3457     53.3995    844.6903         -41.3336     53.4022    852.3060
          (     865.3905    155.9288      0.7481 ) (     872.9517    155.8930      0.7490 )
   26     1     860.1694     44.3948     -0.5503         867.6872     44.3837     -0.5395
          2      42.7734    832.8740      5.4567          42.7655    840.4240      5.4699
          3       1.9175      5.5181    747.0722           1.9295      5.5208    754.6880
          (     813.3719    145.6171      0.2518 ) (     820.9331    145.5233      0.2523 )
   27     1     966.6987    -17.8024     -3.2036         974.2166    -17.8135     -3.1928
          2     -24.6598    843.0295     -1.0018         -24.6677    850.5794     -0.9886
          3      -7.7343     -4.9586    828.9929          -7.7223     -4.9560    836.6086
          (     879.5737    142.8269      0.8160 ) (     887.1349    142.7330      0.8169 )
   28     1    -193.8229   -201.2970    360.0649        -186.3051   -201.3081    360.0757
          2    -193.6991    -89.8185   -449.1332        -193.7071    -82.2685   -449.1200
          3     354.3141   -454.2565    436.1907         354.3262   -454.2538    443.8065
          (      50.8498   1212.3286      0.9784 ) (      58.4109   1212.3691      0.9785 )
   29     1     843.9193    -13.9107    -34.4038         851.4371    -13.9218    -34.3929
          2     -18.0657    844.9048     65.0386         -18.0736    852.4547     65.0518
          3     -39.2968     51.6563    905.4500         -39.2848     51.6590    913.0658
          (     864.7580    146.9866      0.6907 ) (     872.3192    147.0109      0.6913 )
   30     1    -250.7581    335.4439      2.9593        -243.2403    335.4329      2.9702
          2     345.5924    750.3965     11.9337         345.5844    757.9465     11.9469
          3      -6.1594     16.8270   -360.1402          -6.1474     16.8296   -352.5244
          (      46.4994   1219.5420      0.9796 ) (      54.0606   1219.4885      0.9797 )
   31     1     847.2999     12.2690     -0.4898         854.8177     12.2580     -0.4790
          2      23.4987    973.5957     -9.9606          23.4908    981.1457     -9.9474
          3       0.7001     -4.9277    828.8196           0.7121     -4.9250    836.4353
          (     883.2384    148.0706      0.7769 ) (     890.7996    148.0019      0.7780 )
   32     1     801.7106     12.0029    -20.9537         809.2284     11.9918    -20.9428
          2       9.3997    785.9225    -58.7382           9.3917    793.4725    -58.7250
          3     -20.5965    -58.2298    853.9925         -20.5845    -58.2272    861.6082
          (     813.8752    141.2925      0.3837 ) (     821.4364    141.3004      0.3844 )
   33     1      -8.9560   -158.1592    343.4829          -1.4381   -158.1702    343.4938
          2    -150.7269     57.9333   -332.7135        -150.7348     65.4833   -332.7003
          3     312.3523   -333.5595    566.4843         312.3643   -333.5569    574.1001
          (     205.1539   1036.8377      0.9005 ) (     212.7151   1036.9098      0.9004 )
   34     1     859.0631     -9.2891     31.7484         866.5809     -9.3002     31.7593
          2      -8.6204    857.3436    -48.4183          -8.6283    864.8935    -48.4051
          3      34.4458    -50.2956    940.9830          34.4579    -50.2930    948.5988
          (     885.7966    141.2418      0.7396 ) (     893.3577    141.2728      0.7404 )
   35     1     854.6522     51.1744     42.5873         862.1700     51.1633     42.5981
          2      51.9294    879.0953     59.9661          51.9215    886.6452     59.9793
          3      38.3389     56.9735    869.3432          38.3509     56.9761    876.9590
          (     867.6969    157.9856      0.8839 ) (     875.2581    157.9983      0.8840 )
   36     1      62.4759   -594.3961   -179.0954          69.9937   -594.4072   -179.0845
          2    -593.9952    255.5998    219.7135        -594.0031    263.1498    219.7267
          3    -185.1312    231.3944   -235.8156        -185.1191    231.3970   -228.1999
          (      27.4200   1282.5114      0.7976 ) (      34.9812   1282.5402      0.7974 )
   37     1     847.5893     41.2674    -24.6076         855.1071     41.2563    -24.5967
          2      32.3596   -342.9670     -5.8570          32.3516   -335.4170     -5.8438
          3     -27.2256      6.8679   -360.9743         -27.2136      6.8705   -353.3585
          (      47.8827   1210.9056      0.9709 ) (      55.4438   1210.8076      0.9710 )
   38     1     891.3501    -35.6934     56.9138         898.8679    -35.7045     56.9246
          2     -33.9237    881.7702    -55.9826         -33.9317    889.3202    -55.9694
          3      46.3022    -55.1857    925.7772          46.3142    -55.1830    933.3929
          (     899.6325    155.4235      0.8520 ) (     907.1937    155.4279      0.8527 )
   39     1    -233.7056   -204.3680    329.2004        -226.1878   -204.3790    329.2112
          2    -198.9979    -84.8802   -453.5703        -199.0058    -77.3302   -453.5571
          3     324.7610   -459.7144    424.6606         324.7731   -459.7117    432.2763
          (      35.3583   1206.3455      0.9589 ) (      42.9194   1206.4232      0.9588 )
   40     1    -286.8995    367.9490    -17.4394        -279.3817    367.9380    -17.4285
          2     362.0985    714.9288     -0.3636         362.0905    722.4788     -0.3504
          3     -29.2228      5.1717   -342.2509         -29.2108      5.1744   -334.6351
          (      28.5928   1247.0410      0.8744 ) (      36.1540   1247.0424      0.8743 )
   41     1     334.8722    328.0751   -495.6313         342.3900    328.0640   -495.6204
          2     332.8881   -329.7102   -281.3281         332.8801   -322.1603   -281.3149
          3    -491.3758   -286.2885    -38.0391        -491.3638   -286.2858    -30.4233
          (     -10.9590   1342.1708      0.7910 ) (      -3.3979   1342.1339      0.7910 )
   42     1     833.9770    -19.2984    -40.5316         841.4948    -19.3094    -40.5208
          2     -14.4680    840.6307     52.8650         -14.4760    848.1807     52.8782
          3     -25.7709     56.1642    907.1427         -25.7588     56.1668    914.7584
          (     860.5835    139.8289      0.8234 ) (     868.1446    139.8612      0.8240 )
   43     1     847.7212    -53.6100    -29.2221         855.2391    -53.6211    -29.2112
          2     -49.6171    905.5364     36.7204         -49.6251    913.0864     36.7336
          3     -30.1031     40.7519    831.4690         -30.0911     40.7546    839.0847
          (     861.5755    145.9997      0.8324 ) (     869.1367    145.9698      0.8331 )
   44     1     857.9346     44.0390      3.1404         865.4524     44.0280      3.1512
          2      42.9012    828.3301      6.3099          42.8932    835.8801      6.3231
          3       6.6471      5.3040    746.4693           6.6591      5.3066    754.0850
          (     810.9113    143.4104      0.2852 ) (     818.4725    143.3178      0.2856 )
   45     1   -1223.8075    -60.3925     -0.0306       -1216.2897    -60.4036     -0.0198
          2     -64.6637  -1169.7994      6.2746         -64.6717  -1162.2494      6.2878
          3       0.6185      6.8356  -1014.4147           0.6305      6.8383  -1006.7989
          (   -1136.0072    250.8636     -0.0845 ) (   -1128.4460    250.9613     -0.0843 )
   46     1   -1199.8137    -58.0350     12.7094       -1192.2959    -58.0461     12.7202
          2     -59.3399  -1165.0847     -9.1637         -59.3479  -1157.5348     -9.1505
          3       9.6626    -12.9937  -1027.9046           9.6747    -12.9910  -1020.2889
          (   -1130.9343    218.3255     -0.0984 ) (   -1123.3732    218.4200     -0.0982 )
   47     1   -1012.2590      5.7148     19.8276       -1004.7412      5.7037     19.8385
          2       2.8225  -1027.4797    -12.7562           2.8145  -1019.9297    -12.7430
          3      29.6996    -14.9529  -1013.6390          29.7116    -14.9502  -1006.0233
          (   -1017.7926     59.7222      0.0931 ) (   -1010.2314     59.7316      0.0946 )
   48     1    -949.0441     -4.8324      0.9728        -941.5263     -4.8434      0.9837
          2      -7.3038   -928.3022      7.1219          -7.3117   -920.7523      7.1351
          3      -1.1291      6.3442   -929.5820          -1.1171      6.3468   -921.9663
          (    -935.6428     29.4341     -0.0968 ) (    -928.0816     29.5030     -0.0992 )
   49     1   -1031.9286    -22.0878    -41.8767       -1024.4108    -22.0989    -41.8659
          2     -25.7044  -1224.8786     61.5993         -25.7123  -1217.3286     61.6125
          3     -38.2477     57.4515  -1148.1678         -38.2357     57.4542  -1140.5520
          (   -1134.9916    246.2132      0.0182 ) (   -1127.4305    246.1839      0.0178 )
   50     1   -1028.4723    101.9534     14.0548       -1020.9545    101.9424     14.0657
          2      99.9665   -990.5676    105.0276          99.9586   -983.0176    105.0408
          3      19.0571    109.3148  -1076.2381          19.0692    109.3175  -1068.6223
          (   -1031.7593    303.0596      0.3302 ) (   -1024.1981    303.0364      0.3303 )
   51     1      38.3331   -448.3444    751.1118          45.8509   -448.3555    751.1227
          2    -423.7368    347.1361  -1007.2431        -423.7447    354.6861  -1007.2299
          3     754.1455  -1017.3813   1687.1113         754.1576  -1017.3786   1694.7270
          (     690.8601   2807.5002      0.9389 ) (     698.4213   2807.5805      0.9389 )
   52     1     102.3770   -474.6972   -791.6917         109.8948   -474.7082   -791.6809
          2    -461.8155    408.5792    993.8192        -461.8234    416.1291    993.8324
          3    -759.6992    993.3875   1579.6145        -759.6872    993.3901   1587.2302
          (     696.8569   2736.8171      0.9332 ) (     704.4181   2736.8846      0.9332 )
   53     1     610.0075   -474.7526    881.9900         617.5253   -474.7636    882.0008
          2    -453.6299    843.1942   -891.9150        -453.6379    850.7442   -891.9018
          3     818.8579   -859.9993   1540.8746         818.8699   -859.9966   1548.4904
          (     998.0255   2505.7359      0.8420 ) (    1005.5866   2505.7768      0.8420 )
   54     1      48.4326   -489.7094    834.2151          55.9504   -489.7205    834.2259
          2    -490.8769    360.9357  -1031.7268        -490.8849    368.4857  -1031.7136
          3     824.0769  -1030.3426   1492.0673         824.0890  -1030.3399   1499.6830
          (     633.8119   2816.1245      0.9409 ) (     641.3730   2816.1983      0.9409 )
   55     1     164.1873   -428.1820   -762.6749         171.7051   -428.1931   -762.6641
          2    -437.2355    411.4840   1014.4986        -437.2434    419.0340   1014.5118
          3    -720.3704    983.8901   1584.5846        -720.3584    983.8928   1592.2003
          (     720.0853   2640.4564      0.9890 ) (     727.6465   2640.5171      0.9890 )
   56     1     169.7440   1046.3880    754.3374         177.2619   1046.3769    754.3482
          2    1056.9126   1035.9904    979.9069        1056.9047   1043.5404    979.9201
          3     811.5570    980.9854    354.6780         811.5691    980.9880    362.2937
          (     520.1375   3055.1155      0.8447 ) (     527.6987   3055.1443      0.8446 )
   57     1    2502.1009     53.9498     33.6295        2509.6187     53.9388     33.6403
          2      78.0268   -468.5293     60.0945          78.0188   -460.9793     60.1077
          3      30.7424    107.0961   -323.7005          30.7544    107.0987   -316.0847
          (     569.9571   3011.4159      0.8534 ) (     577.5182   3011.3781      0.8533 )
   58     1     102.0279   -519.6688   -800.2545         109.5457   -519.6799   -800.2436
          2    -518.9368    427.2789   1078.5233        -518.9447    434.8289   1078.5365
          3    -791.7455   1048.0263   1471.8532        -791.7335   1048.0290   1479.4690
          (     667.0534   2789.8695      0.9620 ) (     674.6145   2789.9381      0.9619 )
```

The susceptibility's mean is -699.9. For a cell of 1745.6 Å³ that is -0.666×10⁻⁶ by volume, so the sample's own field adds −(8π/3) × (-0.666) = 5.58 ppm. Atom 1's tensor without that term has the diagonal 568.41, 560.85, 556.96, whose mean is 562.07. With the term, and averaged over like atoms, Na1 has 567.65 ppm. Like atoms differ by at most 0.00 ppm before they are averaged.

| Site | σ₁₁ | σ₂₂ | σ₃₃ | Isotropic |
| --- | --- | --- | --- | --- |
| Na1 | 562.0 | 566.6 | 574.3 | 567.6 |
| Na2 | 560.0 | 569.1 | 575.6 | 568.2 |
| Al1 | 445.9 | 504.2 | 543.8 | 498.0 |
| Al2 | 458.8 | 485.9 | 565.1 | 503.3 |
| Al3 | 451.0 | 505.8 | 541.5 | 499.5 |
| Al4 | 447.4 | 502.8 | 543.0 | 497.7 |
| Al5 | 459.4 | 486.2 | 564.7 | 503.4 |
| Al6 | 452.3 | 507.7 | 538.6 | 499.6 |
| Cl1 | 829.6 | 836.8 | 970.2 | 878.9 |
| Cl2 | 817.8 | 837.0 | 959.4 | 871.4 |
| Cl3 | -378.3 | -335.3 | 852.4 | 46.3 |
| Cl4 | 828.6 | 848.1 | 979.2 | 885.3 |
| Cl5 | 752.7 | 800.6 | 897.4 | 816.9 |
| Cl6 | 842.4 | 856.2 | 985.5 | 894.7 |
| Cl7 | -481.1 | -359.1 | 824.3 | -5.3 |
| Cl8 | 816.9 | 824.3 | 969.5 | 870.2 |
| Cl9 | -450.3 | -277.9 | 848.1 | 40.0 |
| Cl10 | -411.4 | -350.3 | 846.5 | 28.3 |
| Cl11 | -358.0 | -334.5 | 845.5 | 51.0 |
| Cl12 | 842.7 | 866.3 | 992.8 | 900.6 |
| Cl13 | -406.1 | -324.9 | 843.0 | 37.3 |
| Cl14 | -525.2 | -366.1 | 841.7 | -16.5 |
| Cl15 | -357.6 | -343.5 | 858.9 | 52.6 |
| Cl16 | 811.6 | 822.3 | 944.9 | 859.6 |
| Cl17 | 812.5 | 832.0 | 968.4 | 871.0 |
| Cl18 | 752.3 | 806.7 | 897.8 | 818.9 |
| Cl19 | 833.2 | 846.3 | 976.0 | 885.2 |
| Cl20 | -352.0 | -339.0 | 860.3 | 56.4 |
| Cl21 | 813.8 | 836.4 | 960.8 | 870.3 |
| Cl22 | -358.5 | -346.2 | 860.9 | 52.1 |
| Cl23 | 834.0 | 850.4 | 982.0 | 888.8 |
| Cl24 | 757.9 | 801.3 | 899.1 | 819.5 |
| Cl25 | -152.1 | -100.5 | 884.8 | 210.7 |
| Cl26 | 838.2 | 856.5 | 979.4 | 891.4 |
| Cl27 | 817.6 | 826.7 | 975.6 | 873.3 |
| Cl28 | -437.8 | -307.9 | 844.7 | 33.0 |
| Cl29 | -356.0 | -338.4 | 854.8 | 53.5 |
| Cl30 | 849.6 | 861.0 | 1005.0 | 905.2 |
| Cl31 | -369.5 | -344.6 | 836.9 | 40.9 |
| Cl32 | -407.6 | -329.2 | 839.4 | 34.2 |
| Cl33 | -499.5 | -359.2 | 842.6 | -5.4 |
| Cl34 | 815.4 | 827.7 | 955.3 | 866.2 |
| Cl35 | 814.4 | 826.6 | 960.4 | 867.2 |
| Cl36 | 751.7 | 802.9 | 895.0 | 816.5 |
| Ti1 | -1259.5 | -1123.4 | -1008.5 | -1130.4 |
| Ti2 | -1238.2 | -1118.2 | -1019.7 | -1125.4 |
| Ti3 | -1041.1 | -1014.1 | -981.4 | -1012.2 |
| Ti4 | -945.3 | -929.1 | -915.8 | -930.1 |
| Ti5 | -1251.8 | -1130.9 | -1005.6 | -1129.4 |
| Ti6 | -1161.0 | -1059.5 | -858.0 | -1026.2 |
| Br1 | -268.0 | -182.2 | 2539.6 | 696.4 |
| Br2 | -240.4 | -148.9 | 2496.5 | 702.4 |
| Br3 | 102.4 | 300.3 | 2608.1 | 1003.6 |
| Br4 | -327.1 | -243.9 | 2489.1 | 639.4 |
| Br5 | -159.4 | -144.8 | 2481.2 | 725.7 |
| Br6 | -571.8 | -334.5 | 2483.4 | 525.7 |
| Br7 | -501.9 | -281.0 | 2509.5 | 575.5 |
| Br8 | -275.1 | -221.9 | 2514.9 | 672.6 |

The coarser mesh makes the crystal repeat after at least 9.3 Å, with 1 k-points. On it r²SCAN-L's least direct gap is 2.79 eV. The ground state ran out of cycles before it met its tolerance, and is used because its last five changed the energy by at most 1.8 μeV per atom. VASP's susceptibility, in 10⁻⁶ cm³ per mole of cells, and its tensors, in ppm, are:

```
Approximate magnetic susceptibility, vGv (10^-6 cm^3/mole)
     1       -690.763459          3.398823         -2.171616
     2          3.089271       -696.673110         -2.021957
     3         -1.744232         -2.707574       -699.772806

CSA tensor (J. Mason, Solid State Nucl. Magn. Reson. 2, 285 (1993))
  for chemical shielding  (including the isotropic core contribution)
  BDIR labels direction of applied magnetic field (i.e. B0)
  For BDIR==1, B0 along x-axis, etc.
  Induced field listed along cartesian directions for each BDIR
 ------------------------------------------------------------------------------------------
                 EXCLUDING G=0 CONTRIBUTION              INCLUDING G=0 CONTRIBUTION
 ------------------------------------------------------------------------------------------
  ion  BDIR            X           Y           Z                X           Y           Z
          (   iso_shield        span        skew ) (   iso_shield        span        skew )
 ------------------------------------------------------------------------------------------
    1     1     566.2044     -1.4294      0.9842         573.6981     -1.4438      0.9970
          2       0.4968    563.8600      2.8540           0.4820    571.3516      2.8506
          3       4.0477      1.3335    561.3259           4.0566      1.3450    568.8573
          (     563.7968      8.0382     -0.3685 ) (     571.3023      8.0369     -0.3680 )
    2     1     566.9831     -0.5390      2.9409         574.4768     -0.5534      2.9537
          2       0.2254    564.8081      4.0922           0.2105    572.2997      4.0888
          3       5.3464      2.8107    559.8339           5.3554      2.8222    567.3654
          (     563.8750     12.6863     -0.4143 ) (     571.3806     12.6817     -0.4142 )
    3     1     484.3168    -32.8434     36.8582         491.8105    -32.8578     36.8710
          2     -33.3634    501.6705      2.2780         -33.3783    509.1621      2.2746
          3      34.1581      3.2131    491.5314          34.1670      3.2246    499.0628
          (     492.5062     98.0437     -0.2151 ) (     500.0118     98.0765     -0.2153 )
    4     1     520.0442    -23.5864    -30.8773         527.5379    -23.6007    -30.8645
          2     -28.4252    473.8921     29.5859         -28.4401    481.3837     29.5825
          3     -30.9297     30.1548    497.6736         -30.9207     30.1663    505.2051
          (     497.2033    106.0440      0.5112 ) (     504.7089    106.0563      0.5109 )
    5     1     447.7040     -9.9208     -7.2644         455.1977     -9.9351     -7.2516
          2      -8.7955    510.3024     16.3545          -8.8104    517.7940     16.3511
          3      -7.5315     16.0899    519.1012          -7.5225     16.1014    526.6327
          (     492.3692     87.1052     -0.1957 ) (     499.8748     87.1333     -0.1957 )
    6     1     478.1127    -26.6293     39.9290         485.6064    -26.6436     39.9418
          2     -26.6144    500.3729     -2.6760         -26.6292    507.8644     -2.6794
          3      38.0776     -1.7113    496.7930          38.0865     -1.6998    504.3245
          (     491.7595     97.0762     -0.1663 ) (     499.2651     97.1124     -0.1663 )
    7     1     516.9238    -22.9774    -31.2198         524.4174    -22.9917    -31.2070
          2     -27.7706    474.1024     29.8900         -27.7855    481.5940     29.8866
          3     -30.6043     31.6077    499.4522         -30.5954     31.6192    506.9837
          (     496.8261    105.2414      0.5094 ) (     504.3317    105.2545      0.5091 )
    8     1     449.4762    -10.3096    -10.0910         456.9699    -10.3240    -10.0782
          2      -8.4235    510.2437     13.9774          -8.4383    517.7353     13.9740
          3      -8.4060     11.5883    517.7857          -8.3971     11.5997    525.3172
          (     492.5019     82.1759     -0.3013 ) (     500.0075     82.2031     -0.3011 )
    9     1     950.6306    -12.7789      8.2036         958.1243    -12.7932      8.2164
          2     -30.5430    842.6415      6.5086         -30.5579    850.1331      6.5052
          3      -3.3611      2.7637    848.0697          -3.3521      2.7752    855.6011
          (     880.4473    118.5161      0.7659 ) (     887.9528    118.5268      0.7653 )
   10     1     836.9948    -23.4356    -35.5931         844.4885    -23.4500    -35.5803
          2      -5.7466    876.1275     53.7948          -5.7615    883.6191     53.7914
          3     -42.8322     48.2715    912.4536         -42.8232     48.2830    919.9851
          (     875.1920    142.7194      0.6361 ) (     882.6976    142.7240      0.6366 )
   11     1    -255.0763    362.8626     -9.1914        -247.5826    362.8483     -9.1786
          2     371.1086    730.0023    -13.1850         371.0937    737.4939    -13.1884
          3      -5.5303     15.4541   -382.3229          -5.5214     15.4656   -374.7914
          (      30.8677   1239.0862      0.9747 ) (      38.3733   1239.0388      0.9747 )
   12     1     835.1674      8.4625     -0.9814         842.6611      8.4482     -0.9686
          2      23.5854    987.7299    -13.0069          23.5705    995.2215    -13.0103
          3      -3.8792     -5.1737    841.3240          -3.8703     -5.1623    848.8554
          (     888.0738    156.7622      0.9003 ) (     895.5793    156.7488      0.8999 )
   13     1     792.1577     11.0522    -15.0408         799.6514     11.0378    -15.0280
          2       8.8761    827.3177    -69.1817           8.8612    834.8093    -69.1851
          3     -14.0372    -62.2014    873.4919         -14.0283    -62.1899    881.0234
          (     830.9891    141.6534      0.8727 ) (     838.4947    141.6543      0.8728 )
   14     1     851.1121    -13.3076     37.2908         858.6058    -13.3219     37.3036
          2      -1.6651    889.0602    -43.5111          -1.6800    896.5518    -43.5145
          3      23.8904    -48.1947    963.1044          23.8993    -48.1833    970.6358
          (     901.0922    149.0515      0.6509 ) (     908.5978    149.0833      0.6510 )
   15     1    -175.6283    403.2657    372.4031        -168.1346    403.2513    372.4159
          2     408.4369    134.7222    411.5575         408.4220    142.2137    411.5541
          3     371.0860    430.5975      1.4591         371.0949    430.6090      8.9906
          (     -13.1490   1290.2966      0.7975 ) (      -5.6434   1290.3011      0.7975 )
   16     1     849.2020     50.6488     47.2513         856.6956     50.6344     47.2640
          2      47.6031    877.5298     51.8447          47.5883    885.0214     51.8413
          3      44.4363     51.2146    889.3676          44.4453     51.2260    896.8991
          (     872.0331    160.6381      0.7297 ) (     879.5387    160.6438      0.7298 )
   17     1      80.2805   -566.5599   -266.7756          87.7741   -566.5743   -266.7628
          2    -567.0249    154.4270    271.0855        -567.0397    161.9186    271.0821
          3    -287.1370    291.0591   -125.7573        -287.1280    291.0706   -118.2258
          (      36.3167   1296.7479      0.7444 ) (      43.8223   1296.7759      0.7443 )
   18     1     826.0134     52.6396     -8.5326         833.5071     52.6252     -8.5198
          2      66.1709   -398.1392      4.6567          66.1560   -390.6476      4.6533
          3     -15.8656     12.3436   -349.0604         -15.8567     12.3551   -341.5289
          (      26.2713   1231.5667      0.9108 ) (      33.7768   1231.5658      0.9107 )
   19     1     818.3347     41.6465     25.5421         825.8284     41.6322     25.5549
          2      51.5733   -336.4487      8.8545          51.5584   -328.9571      8.8511
          3      20.8406     13.8447   -335.3497          20.8495     13.8562   -327.8183
          (      48.8454   1168.2548      0.9641 ) (      56.3510   1168.2420      0.9641 )
   20     1     892.4756    -36.1576     44.5315         899.9693    -36.1720     44.5443
          2     -52.0124    922.0382    -53.7963         -52.0273    929.5298    -53.7997
          3      31.6492    -47.0172    949.4370          31.6582    -47.0058    956.9684
          (     921.3169    154.0900      0.6401 ) (     928.8225    154.1329      0.6398 )
   21     1    -295.7183    365.5323     -4.6989        -288.2246    365.5179     -4.6861
          2     365.7105    724.0742    -14.4937         365.6956    731.5658    -14.4971
          3      -3.3153     -5.6476   -363.1774          -3.3064     -5.6361   -355.6459
          (      21.7262   1254.9754      0.9203 ) (      29.2318   1254.9563      0.9203 )
   22     1     299.7811    414.7434   -435.7739         307.2748    414.7290   -435.7611
          2     438.0040   -242.0436   -322.5122         437.9891   -234.5520   -322.5156
          3    -434.4919   -344.4402   -120.1832        -434.4829   -344.4287   -112.6517
          (     -20.8152   1369.4938      0.7766 ) (     -13.3096   1369.4689      0.7766 )
   23     1    -221.5629   -188.4545   -342.9886        -214.0692   -188.4688   -342.9758
          2    -179.0173   -116.7307    469.5608        -179.0322   -109.2391    469.5574
          3    -327.6762    447.3586    418.2613        -327.6673    447.3701    425.7928
          (      26.6559   1204.1753      0.9612 ) (      34.1615   1204.1836      0.9613 )
   24     1     822.2225    -15.2903    -43.5277         829.7162    -15.3046    -43.5149
          2     -16.1536    838.2040     43.9514         -16.1685    845.6956     43.9480
          3     -24.6663     41.2198    906.1528         -24.6573     41.2313    913.6843
          (     855.5264    128.6699      0.8808 ) (     863.0320    128.6898      0.8810 )
   25     1     855.6491    -51.4419    -41.9897         863.1428    -51.4562    -41.9770
          2     -39.9168    900.3282     54.9691         -39.9317    907.8198     54.9657
          3     -34.4685     65.6590    870.6119         -34.4596     65.6705    878.1433
          (     875.5297    154.2658      0.9403 ) (     883.0353    154.2496      0.9410 )
   26     1     847.3642     48.1921     -1.9890         854.8579     48.1778     -1.9762
          2      27.0698    846.9341      1.1324          27.0549    854.4257      1.1290
          3       6.7688     -1.4268    786.0788           6.7778     -1.4153    793.6103
          (     826.7924     98.8889      0.5200 ) (     834.2979     98.8370      0.5201 )
   27     1     954.6297    -13.6199     -1.4479         962.1234    -13.6342     -1.4351
          2     -33.4800    854.2737      4.4420         -33.4949    861.7653      4.4386
          3      -5.0831     -2.2627    852.6256          -5.0742     -2.2512    860.1571
          (     887.1763    111.0034      0.9358 ) (     894.6819    111.0179      0.9349 )
   28     1    -193.9217   -199.9872    358.6461        -186.4281   -200.0015    358.6589
          2    -192.0594    -94.4369   -450.4354        -192.0743    -86.9454   -450.4388
          3     352.7450   -447.7045    428.6973         352.7539   -447.6931    436.2288
          (      46.7795   1204.8470      0.9774 ) (      54.2851   1204.8642      0.9774 )
   29     1     832.0472    -18.0626    -35.2445         839.5409    -18.0770    -35.2317
          2      -3.5650    874.9709     57.3424          -3.5799    882.4625     57.3390
          3     -36.4100     49.2065    915.6510         -36.4011     49.2180    923.1824
          (     874.2230    145.5162      0.6266 ) (     881.7286    145.5222      0.6270 )
   30     1    -248.5433    332.3946      0.4842        -241.0496    332.3803      0.4970
          2     342.0704    740.4042      7.0479         342.0555    747.8958      7.0445
          3      -3.2983     17.6980   -391.9417          -3.2894     17.7095   -384.4102
          (      33.3064   1237.2277      0.9342 ) (      40.8120   1237.1782      0.9343 )
   31     1     838.5569     11.8764      1.3517         846.0506     11.8621      1.3644
          2      23.0031    985.3085    -10.2014          22.9882    992.8001    -10.2048
          3       1.5529    -10.7104    847.0315           1.5619    -10.6990    854.5630
          (     890.2990    152.2533      0.8539 ) (     897.8046    152.2463      0.8533 )
   32     1     795.1807      9.5078    -19.2148         802.6744      9.4934    -19.2020
          2       8.4226    806.0031    -58.4370           8.4077    813.4947    -58.4404
          3     -20.3584    -59.7010    872.6698         -20.3495    -59.6895    880.2012
          (     824.6179    139.9203      0.7122 ) (     832.1235    139.9271      0.7123 )
   33     1      -9.8547   -150.7547    338.4955          -2.3611   -150.7690    338.5083
          2    -150.7183     61.5850   -336.7750        -150.7332     69.0766   -336.7784
          3     311.3244   -334.4798    569.2438         311.3333   -334.4683    576.7753
          (     206.9914   1035.7659      0.9001 ) (     214.4969   1035.8021      0.9001 )
   34     1     850.6680    -13.8036     34.3828         858.1617    -13.8179     34.3955
          2       3.7696    886.9941    -48.4787           3.7547    894.4857    -48.4821
          3      27.5028    -51.2561    949.8679          27.5118    -51.2446    957.3994
          (     895.8434    145.0119      0.6459 ) (     903.3489    145.0367      0.6461 )
   35     1     846.8358     54.4711     41.2054         854.3295     54.4568     41.2182
          2      51.0190    911.0822     59.9259          51.0042    918.5738     59.9225
          3      40.4280     50.8442    884.3108          40.4370     50.8557    891.8423
          (     880.7429    171.5341      0.6999 ) (     888.2485    171.5371      0.6997 )
   36     1      60.2759   -590.2297   -174.7715          67.7695   -590.2440   -174.7587
          2    -599.0544    266.0939    218.5193        -599.0693    273.5855    218.5159
          3    -205.7888    249.5763   -235.2679        -205.7798    249.5878   -227.7364
          (      30.3673   1290.9461      0.8115 ) (      37.8729   1290.9751      0.8114 )
   37     1     833.2353     40.9595    -26.0715         840.7290     40.9452    -26.0587
          2      35.6990   -326.8885     -5.2218          35.6841   -319.3969     -5.2252
          3     -24.2040      4.4787   -351.3987         -24.1951      4.4902   -343.8672
          (      51.6494   1186.9728      0.9599 ) (      59.1549   1186.9333      0.9600 )
   38     1     885.8554    -33.5339     56.4773         893.3491    -33.5482     56.4901
          2     -39.9689    913.4932    -47.5812         -39.9838    920.9847    -47.5846
          3      49.9829    -46.0082    945.8819          49.9919    -45.9967    953.4134
          (     915.0768    159.5484      0.6559 ) (     922.5824    159.5877      0.6557 )
   39     1    -236.7845   -205.5326    325.1569        -229.2909   -205.5470    325.1697
          2    -208.2884    -91.7434   -458.4700        -208.3033    -84.2518   -458.4734
          3     318.8398   -454.8308    423.3106         318.8487   -454.8193    430.8421
          (      31.5942   1211.0138      0.9432 ) (      39.0998   1211.0601      0.9432 )
   40     1    -287.3111    366.3225    -22.5196        -279.8174    366.3081    -22.5068
          2     365.8179    715.4271     -0.2557         365.8030    722.9186     -0.2591
          3     -26.3942      5.7646   -370.5498         -26.3852      5.7761   -363.0183
          (      19.1887   1253.6494      0.9039 ) (      26.6943   1253.6173      0.9039 )
   41     1     331.8652    323.4082   -492.5109         339.3589    323.3939   -492.4981
          2     354.6538   -316.4470   -285.4870         354.6389   -308.9554   -285.4904
          3    -494.9716   -287.4343    -37.6045        -494.9627   -287.4228    -30.0730
          (      -7.3954   1340.9454      0.8046 ) (       0.1102   1340.9270      0.8046 )
   42     1     826.3705    -16.7067    -39.2901         833.8642    -16.7210    -39.2773
          2     -15.3361    841.6341     43.9165         -15.3510    849.1257     43.9131
          3     -19.7612     45.8408    908.3346         -19.7522     45.8523    915.8660
          (     858.7797    124.5902      0.9477 ) (     866.2853    124.6278      0.9473 )
   43     1     841.1718    -58.8285    -31.0655         848.6655    -58.8428    -31.0527
          2     -38.1057    921.6695     47.2792         -38.1205    929.1611     47.2758
          3     -22.2259     63.3600    858.2714         -22.2169     63.3715    865.8029
          (     873.7042    157.9660      0.8987 ) (     881.2098    157.9902      0.8982 )
   44     1     845.9263     47.8676     -1.3304         853.4200     47.8533     -1.3176
          2      26.0911    845.3865     -6.7672          26.0762    852.8781     -6.7706
          3      23.8104    -10.8755    794.8724          23.8194    -10.8640    802.4038
          (     828.7284     96.6919      0.3474 ) (     836.2340     96.6503      0.3472 )
   45     1   -1218.2563    -58.8266     -1.5896       -1210.7626    -58.8410     -1.5769
          2     -71.6683  -1152.1263      6.6992         -71.6831  -1144.6348      6.6958
          3       2.2363     -2.2287   -998.2566           2.2453     -2.2172   -990.7251
          (   -1122.8798    260.1245     -0.1247 ) (   -1115.3742    260.1761     -0.1246 )
   46     1   -1197.0813    -58.0856     12.1158       -1189.5876    -58.1000     12.1286
          2     -60.4034  -1152.5106    -10.1108         -60.4183  -1145.0191    -10.1142
          3      11.6044    -23.2502  -1013.9660          11.6134    -23.2387  -1006.4345
          (   -1121.1860    228.2481     -0.0732 ) (   -1113.6804    228.3004     -0.0732 )
   47     1   -1000.4001      8.3345     24.8235        -992.9064      8.3202     24.8363
          2      -1.4245  -1036.9166    -12.9468          -1.4394  -1029.4250    -12.9502
          3      35.9350    -13.8697  -1026.4565          35.9439    -13.8582  -1018.9250
          (   -1021.2577     75.7296      0.2687 ) (   -1013.7521     75.7314      0.2696 )
   48     1    -945.6809     -2.4721     -0.5516        -938.1872     -2.4865     -0.5388
          2      -9.2543   -914.6658      9.5675          -9.2692   -907.1742      9.5641
          3      -2.5568     -1.4509   -914.3867          -2.5478     -1.4394   -906.8553
          (    -924.9111     37.0795     -0.5375 ) (    -917.4056     37.1051     -0.5377 )
   49     1   -1027.7335    -17.4741    -42.3457       -1020.2399    -17.4885    -42.3329
          2     -23.8973  -1205.6015     62.0328         -23.9122  -1198.1100     62.0294
          3     -35.2156     47.1360  -1131.5334         -35.2067     47.1475  -1124.0020
          (   -1121.6228    227.0946      0.0169 ) (   -1114.1173    227.0949      0.0167 )
   50     1   -1020.6275    104.0699     16.1296       -1013.1338    104.0555     16.1424
          2      98.3431   -997.1577     95.2173          98.3282   -989.6661     95.2139
          3      25.9395    102.4004  -1082.7842          25.9485    102.4119  -1075.2528
          (   -1033.5231    292.8037      0.3690 ) (   -1026.0176    292.7782      0.3690 )
   51     1      38.2597   -446.3445    752.8438          45.7534   -446.3588    752.8566
          2    -441.8787    348.3173  -1012.8689        -441.8936    355.8089  -1012.8723
          3     742.6140   -986.6167   1698.4269         742.6230   -986.6052   1705.9584
          (     695.0013   2812.3307      0.9199 ) (     702.5069   2812.3780      0.9198 )
   52     1     101.5864   -481.4515   -788.9697         109.0801   -481.4658   -788.9570
          2    -440.0441    366.4078   1003.7650        -440.0590    373.8994   1003.7616
          3    -756.7056    996.3548   1519.6232        -756.6966    996.3663   1527.1547
          (     662.5391   2690.8309      0.9703 ) (     670.0447   2690.8643      0.9702 )
   53     1     594.4297   -441.8622    869.5677         601.9234   -441.8765    869.5805
          2    -461.7578    864.7355   -906.7162        -461.7727    872.2271   -906.7196
          3     807.8570   -847.0368   1516.9087         807.8659   -847.0253   1524.4402
          (     992.0246   2492.4764      0.8202 ) (     999.5302   2492.4991      0.8202 )
   54     1      40.5651   -490.6181    828.0081          48.0588   -490.6325    828.0209
          2    -511.7066    359.4383  -1027.8393        -511.7215    366.9299  -1027.8427
          3     814.0210  -1016.2696   1506.4584         814.0299  -1016.2581   1513.9899
          (     635.4873   2824.2237      0.9261 ) (     642.9929   2824.2679      0.9261 )
   55     1     164.7624   -436.7738   -757.2711         172.2561   -436.7881   -757.2583
          2    -401.9028    347.4410   1016.6179        -401.9177    354.9326   1016.6145
          3    -708.2530    960.4534   1468.3229        -708.2440    960.4649   1475.8543
          (     660.1754   2596.7710      0.9455 ) (     667.6810   2596.7885      0.9455 )
   56     1     169.3873   1039.2712    762.1979         176.8810   1039.2569    762.2107
          2    1105.2020   1002.2410   1013.6869        1105.1871   1009.7326   1013.6835
          3     762.4855    973.1429    342.3770         762.4945    973.1544    349.9084
          (     504.6684   3053.9407      0.8633 ) (     512.1740   3053.9386      0.8633 )
   57     1    2463.3284     56.1441     35.4838        2470.8221     56.1298     35.4966
          2      82.4071   -436.1998     58.6073          82.3922   -428.7082     58.6039
          3      26.5128     96.6614   -300.7684          26.5218     96.6728   -293.2369
          (     575.4534   2937.7380      0.8599 ) (     582.9590   2937.7354      0.8599 )
   58     1     108.9372   -539.5326   -794.2897         116.4309   -539.5470   -794.2769
          2    -492.7776    345.3684   1093.0061        -492.7925    352.8600   1093.0027
          3    -773.1429   1019.7963   1351.2677        -773.1339   1019.8077   1358.7992
          (     601.8578   2729.2543      0.9579 ) (     609.3634   2729.2867      0.9579 )
```

The susceptibility's mean is -695.7. For a cell of 1745.6 Å³ that is -0.662×10⁻⁶ by volume, so the sample's own field adds −(8π/3) × (-0.662) = 5.54 ppm. Atom 1's tensor without that term has the diagonal 566.20, 563.86, 561.33, whose mean is 563.80. With the term, and averaged over like atoms, Na1 has 569.34 ppm. Like atoms differ by at most 0.00 ppm before they are averaged.

| Site | σ₁₁ | σ₂₂ | σ₃₃ | Isotropic |
| --- | --- | --- | --- | --- |
| Na1 | 564.8 | 570.4 | 572.8 | 569.3 |
| Na2 | 562.2 | 571.2 | 574.9 | 569.4 |
| Al1 | 445.5 | 505.1 | 543.6 | 498.1 |
| Al2 | 458.8 | 484.7 | 564.8 | 502.7 |
| Al3 | 451.5 | 503.6 | 538.7 | 497.9 |
| Al4 | 446.0 | 502.7 | 543.2 | 497.3 |
| Al5 | 458.7 | 484.5 | 563.9 | 502.4 |
| Al6 | 452.8 | 506.3 | 535.0 | 498.0 |
| Cl1 | 841.8 | 855.8 | 960.4 | 886.0 |
| Cl2 | 824.5 | 850.4 | 967.3 | 880.7 |
| Cl3 | -381.8 | -366.2 | 857.2 | 36.4 |
| Cl4 | 838.7 | 846.6 | 995.5 | 893.6 |
| Cl5 | 786.3 | 795.3 | 928.0 | 836.5 |
| Cl6 | 848.2 | 874.3 | 997.4 | 906.6 |
| Cl7 | -481.3 | -350.6 | 809.1 | -7.6 |
| Cl8 | 816.8 | 838.5 | 977.5 | 877.6 |
| Cl9 | -445.7 | -279.9 | 851.1 | 41.9 |
| Cl10 | -397.0 | -342.1 | 834.5 | 31.8 |
| Cl11 | -342.0 | -321.0 | 826.2 | 54.4 |
| Cl12 | 866.2 | 894.0 | 1020.4 | 926.9 |
| Cl13 | -407.7 | -357.7 | 847.2 | 27.3 |
| Cl14 | -522.7 | -369.8 | 846.7 | -15.3 |
| Cl15 | -377.0 | -353.7 | 827.2 | 32.2 |
| Cl16 | 815.6 | 823.3 | 944.3 | 861.1 |
| Cl17 | 828.1 | 832.7 | 982.4 | 881.1 |
| Cl18 | 791.5 | 815.2 | 890.3 | 832.3 |
| Cl19 | 854.5 | 858.1 | 965.5 | 892.7 |
| Cl20 | -353.8 | -340.2 | 851.0 | 52.3 |
| Cl21 | 822.2 | 849.3 | 967.8 | 879.8 |
| Cl22 | -387.1 | -346.4 | 850.1 | 38.9 |
| Cl23 | 841.3 | 852.5 | 993.6 | 895.8 |
| Cl24 | 776.8 | 796.9 | 916.7 | 830.2 |
| Cl25 | -150.0 | -98.2 | 885.8 | 212.5 |
| Cl26 | 844.5 | 870.2 | 989.5 | 901.4 |
| Cl27 | 820.5 | 846.3 | 992.1 | 886.3 |
| Cl28 | -435.0 | -313.3 | 856.0 | 35.9 |
| Cl29 | -346.4 | -322.6 | 840.5 | 57.2 |
| Cl30 | 858.2 | 885.8 | 1017.9 | 920.6 |
| Cl31 | -378.0 | -343.6 | 833.0 | 37.1 |
| Cl32 | -413.2 | -353.0 | 840.4 | 24.7 |
| Cl33 | -492.5 | -361.5 | 848.4 | -1.9 |
| Cl34 | 821.7 | 825.0 | 946.3 | 864.3 |
| Cl35 | 823.9 | 831.9 | 981.9 | 879.2 |
| Cl36 | 791.6 | 823.1 | 888.2 | 834.3 |
| Ti1 | -1252.9 | -1106.5 | -992.6 | -1117.3 |
| Ti2 | -1232.6 | -1110.1 | -1004.3 | -1115.6 |
| Ti3 | -1050.2 | -1022.5 | -974.5 | -1015.7 |
| Ti4 | -941.3 | -912.7 | -904.1 | -919.4 |
| Ti5 | -1229.0 | -1117.3 | -1001.9 | -1116.1 |
| Ti6 | -1156.4 | -1064.0 | -863.6 | -1028.0 |
| Br1 | -274.5 | -161.7 | 2537.9 | 700.5 |
| Br2 | -242.2 | -202.2 | 2448.7 | 668.1 |
| Br3 | 92.0 | 316.1 | 2584.5 | 997.6 |
| Br4 | -335.2 | -230.8 | 2489.1 | 641.0 |
| Br5 | -223.5 | -152.7 | 2373.3 | 665.7 |
| Br6 | -577.4 | -368.6 | 2476.6 | 510.2 |
| Br7 | -466.8 | -261.1 | 2470.9 | 581.0 |
| Br8 | -321.5 | -264.1 | 2407.8 | 607.4 |

| Site | Atoms | Isotropic shielding (ppm) | Span (ppm) | Skew |
| --- | --- | --- | --- | --- |
| Na1 | 1 | 567.6 ± 1.7 | 12.3 ± 4.3 | +0.26 |
| Na2 | 1 | 568.2 ± 1.2 | 15.6 ± 2.9 | -0.16 |
| Al1 | 1 | 498.0 ± 0.1 | 97.9 ± 0.2 | -0.19 |
| Al2 | 1 | 503.3 ± 0.6 | 106.3 ± 0.2 | +0.49 |
| Al3 | 1 | 499.5 ± 1.6 | 90.5 ± 3.3 | -0.21 |
| Al4 | 1 | 497.7 ± 0.4 | 95.6 ± 1.5 | -0.16 |
| Al5 | 1 | 503.4 ± 1.1 | 105.3 ± <0.1 | +0.49 |
| Al6 | 1 | 499.6 ± 1.5 | 86.3 ± 4.0 | -0.28 |
| Cl1 | 1 | 878.9 ± 7.1 | 140.6 ± 22.1 | +0.90 |
| Cl2 | 1 | 871.4 ± 9.3 | 141.6 ± 1.2 | +0.73 |
| Cl3 | 1 | 46.3 ± 9.9 | 1230.7 ± 8.4 | +0.93 |
| Cl4 | 1 | 885.3 ± 8.3 | 150.7 ± 6.1 | +0.74 |
| Cl5 | 1 | 816.9 ± 19.7 | 144.7 ± 3.1 | +0.34 |
| Cl6 | 1 | 894.7 ± 11.9 | 143.1 ± 6.0 | +0.81 |
| Cl7 | 1 | -5.3 ± 2.3 | 1305.4 ± 15.1 | +0.81 |
| Cl8 | 1 | 870.2 ± 7.3 | 152.6 ± 8.1 | +0.90 |
| Cl9 | 1 | 40.0 ± 1.9 | 1298.4 ± 1.6 | +0.73 |
| Cl10 | 1 | 28.3 ± 3.5 | 1257.9 ± 26.4 | +0.90 |
| Cl11 | 1 | 51.0 ± 3.4 | 1203.5 ± 35.3 | +0.96 |
| Cl12 | 1 | 900.6 ± 26.3 | 150.0 ± 4.1 | +0.69 |
| Cl13 | 1 | 37.3 ± 10.1 | 1249.1 ± 5.9 | +0.87 |
| Cl14 | 1 | -16.5 ± 1.3 | 1367.0 ± 2.4 | +0.77 |
| Cl15 | 1 | 52.6 ± 20.4 | 1216.5 ± 12.3 | +0.98 |
| Cl16 | 1 | 859.6 ± 1.5 | 133.3 ± 4.6 | +0.84 |
| Cl17 | 1 | 871.0 ± 10.1 | 155.9 ± 1.6 | +0.75 |
| Cl18 | 1 | 818.9 ± 13.4 | 145.5 ± 46.7 | +0.25 |
| Cl19 | 1 | 885.2 ± 7.6 | 142.7 ± 31.7 | +0.82 |
| Cl20 | 1 | 56.4 ± 4.1 | 1212.4 ± 7.5 | +0.98 |
| Cl21 | 1 | 870.3 ± 9.4 | 147.0 ± 1.5 | +0.69 |
| Cl22 | 1 | 52.1 ± 13.2 | 1219.5 ± 17.7 | +0.98 |
| Cl23 | 1 | 888.8 ± 7.0 | 148.0 ± 4.3 | +0.78 |
| Cl24 | 1 | 819.5 ± 10.7 | 141.3 ± 1.4 | +0.38 |
| Cl25 | 1 | 210.7 ± 1.8 | 1036.9 ± 1.1 | +0.90 |
| Cl26 | 1 | 891.4 ± 10.0 | 141.3 ± 3.8 | +0.74 |
| Cl27 | 1 | 873.3 ± 13.0 | 158.0 ± 13.6 | +0.88 |
| Cl28 | 1 | 33.0 ± 2.9 | 1282.6 ± 8.4 | +0.80 |
| Cl29 | 1 | 53.5 ± 3.7 | 1210.8 ± 23.9 | +0.97 |
| Cl30 | 1 | 905.2 ± 15.4 | 155.4 ± 4.2 | +0.85 |
| Cl31 | 1 | 40.9 ± 3.8 | 1206.4 ± 4.6 | +0.96 |
| Cl32 | 1 | 34.2 ± 9.4 | 1247.0 ± 6.6 | +0.87 |
| Cl33 | 1 | -5.4 ± 3.5 | 1342.1 ± 1.2 | +0.79 |
| Cl34 | 1 | 866.2 ± 1.8 | 139.9 ± 15.2 | +0.82 |
| Cl35 | 1 | 867.2 ± 12.1 | 146.0 ± 12.1 | +0.83 |
| Cl36 | 1 | 816.5 ± 17.8 | 143.3 ± 46.7 | +0.29 |
| Ti1 | 1 | -1130.4 ± 13.1 | 251.0 ± 9.2 | -0.08 |
| Ti2 | 1 | -1125.4 ± 9.7 | 218.4 ± 9.9 | -0.10 |
| Ti3 | 1 | -1012.2 ± 3.5 | 59.7 ± 16.0 | +0.10 |
| Ti4 | 1 | -930.1 ± 10.7 | 29.5 ± 7.6 | -0.10 |
| Ti5 | 1 | -1129.4 ± 13.3 | 246.2 ± 19.1 | +0.02 |
| Ti6 | 1 | -1026.2 ± 1.8 | 303.0 ± 10.2 | +0.33 |
| Br1 | 1 | 696.4 ± 4.1 | 2807.6 ± 4.8 | +0.94 |
| Br2 | 1 | 702.4 ± 34.4 | 2736.9 ± 46.0 | +0.93 |
| Br3 | 1 | 1003.6 ± 6.0 | 2505.8 ± 13.3 | +0.84 |
| Br4 | 1 | 639.4 ± 1.6 | 2816.2 ± 8.1 | +0.94 |
| Br5 | 1 | 725.7 ± 59.9 | 2640.6 ± 43.8 | +0.99 |
| Br6 | 1 | 525.7 ± 15.5 | 3055.1 ± 1.2 | +0.84 |
| Br7 | 1 | 575.5 ± 5.5 | 3011.4 ± 73.7 | +0.85 |
| Br8 | 1 | 672.6 ± 65.2 | 2790.0 ± 60.7 | +0.96 |

### TiCl4, a competing phase

Within 0.02 Å its space group is C2/c, and its cell of 10 atoms has these vectors in Å, which fix x, y and z: a₁ = (-0.0482, 0.0000, 5.9334); a₂ = (5.7765, -3.5580, 0.0000); a₃ = (5.7765, 3.5580, 0.0000). Each atom's number in VASP's tables for this cell (a supercell has its own), its site and its fractional coordinates are:

```
  1 Cl1   0.42902 0.50479 0.72320
  2 Cl1   0.07098 0.27680 0.49521
  3 Cl1   0.57098 0.49521 0.27679
  4 Cl1   0.92902 0.72321 0.50479
  5 Cl2   0.10192 0.73769 0.01590
  6 Cl2   0.39808 0.98410 0.26231
  7 Cl2   0.89808 0.26231 0.98410
  8 Cl2   0.60192 0.01590 0.73769
  9 Ti1   0.25000 0.66324 0.33676
 10 Ti1   0.75000 0.33676 0.66324
```

| Site | Atoms in the cell | Neighbours (within 1.2 times either atom's nearest, as they are or scaled by covalent radii, with no atom but hydrogen between; a cation among anions lists only those) |
| --- | --- | --- |
| Cl1 | 4 | 2 Ti at 2.36–2.57 Å |
| Cl2 | 4 | 1 Ti at 2.18 Å |
| Ti1 | 2 | 6 Cl at 2.18–2.57 Å |

The main mesh makes the crystal repeat after at least 34.7 Å, with 180 k-points. On it r²SCAN-L's least direct gap is 2.56 eV. VASP's susceptibility, in 10⁻⁶ cm³ per mole of cells, and its tensors, in ppm, are:

```
Approximate magnetic susceptibility, vGv (10^-6 cm^3/mole)
     1        -93.055078          0.000000         -5.584437
     2          0.000000        -85.006288          0.000000
     3         -5.464361          0.000000        -89.546068

CSA tensor (J. Mason, Solid State Nucl. Magn. Reson. 2, 285 (1993))
  for chemical shielding  (including the isotropic core contribution)
  BDIR labels direction of applied magnetic field (i.e. B0)
  For BDIR==1, B0 along x-axis, etc.
  Induced field listed along cartesian directions for each BDIR
 ------------------------------------------------------------------------------------------
                 EXCLUDING G=0 CONTRIBUTION              INCLUDING G=0 CONTRIBUTION
 ------------------------------------------------------------------------------------------
  ion  BDIR            X           Y           Z                X           Y           Z
          (   iso_shield        span        skew ) (   iso_shield        span        skew )
 ------------------------------------------------------------------------------------------
    1     1     324.3701   -227.0360   -114.9516         331.7045   -227.0360   -114.6495
          2    -175.5865    292.8077    -92.2102        -175.5865    299.7325    -92.2102
          3    -107.4430    -61.0261    503.4596        -107.1440    -61.0261    510.6251
          (     373.5458    492.9093     -0.7347 ) (     380.6874    492.6095     -0.7358 )
    2     1     324.3701    227.0360   -114.9516         331.7045    227.0360   -114.6495
          2     175.5865    292.8077     92.2102         175.5865    299.7325     92.2102
          3    -107.4430     61.0261    503.4596        -107.1440     61.0261    510.6251
          (     373.5458    492.9093     -0.7347 ) (     380.6874    492.6095     -0.7358 )
    3     1     324.3701   -227.0360   -114.9516         331.7045   -227.0360   -114.6495
          2    -175.5865    292.8077    -92.2102        -175.5865    299.7325    -92.2102
          3    -107.4430    -61.0261    503.4596        -107.1440    -61.0261    510.6251
          (     373.5458    492.9093     -0.7347 ) (     380.6874    492.6095     -0.7358 )
    4     1     324.3701    227.0360   -114.9516         331.7045    227.0360   -114.6495
          2     175.5865    292.8077     92.2102         175.5865    299.7325     92.2102
          3    -107.4430     61.0261    503.4596        -107.1440     61.0261    510.6251
          (     373.5458    492.9093     -0.7347 ) (     380.6874    492.6095     -0.7358 )
    5     1     -56.9397    613.7558    266.1046         -49.6052    613.7558    266.4068
          2     624.5858   -201.6794    384.3364         624.5858   -194.7547    384.3364
          3     291.5809    414.8173   -304.3252         291.8799    414.8173   -297.1596
          (    -187.6481   1509.4679      0.5923 ) (    -180.5065   1509.6054      0.5926 )
    6     1     -56.9397   -613.7558    266.1046         -49.6052   -613.7558    266.4068
          2    -624.5858   -201.6794   -384.3364        -624.5858   -194.7547   -384.3364
          3     291.5809   -414.8173   -304.3252         291.8799   -414.8173   -297.1596
          (    -187.6481   1509.4679      0.5923 ) (    -180.5065   1509.6054      0.5926 )
    7     1     -56.9397    613.7558    266.1046         -49.6052    613.7558    266.4068
          2     624.5858   -201.6794    384.3364         624.5858   -194.7547    384.3364
          3     291.5809    414.8173   -304.3252         291.8799    414.8173   -297.1596
          (    -187.6481   1509.4679      0.5923 ) (    -180.5065   1509.6054      0.5926 )
    8     1     -56.9397   -613.7558    266.1046         -49.6052   -613.7558    266.4068
          2    -624.5858   -201.6794   -384.3364        -624.5858   -194.7547   -384.3364
          3     291.5809   -414.8173   -304.3252         291.8799   -414.8173   -297.1596
          (    -187.6481   1509.4679      0.5923 ) (    -180.5065   1509.6054      0.5926 )
    9     1    -720.7977     -0.0000    152.5115        -713.4633     -0.0000    152.8137
          2       0.0000   -844.7007      0.0000           0.0000   -837.7759      0.0000
          3     146.1128      0.0000   -872.1638         146.4118      0.0000   -864.9983
          (    -812.5541    334.7957      0.2881 ) (    -805.4125    335.4083      0.2895 )
   10     1    -720.7977     -0.0000    152.5115        -713.4633     -0.0000    152.8137
          2       0.0000   -844.7007      0.0000           0.0000   -837.7759      0.0000
          3     146.1128      0.0000   -872.1638         146.4118      0.0000   -864.9983
          (    -812.5541    334.7957      0.2881 ) (    -805.4125    335.4083      0.2895 )
```

The susceptibility's mean is -89.2. For a cell of 243.9 Å³ that is -0.607×10⁻⁶ by volume, so the sample's own field adds −(8π/3) × (-0.607) = 5.09 ppm. Atom 1's tensor without that term has the diagonal 324.37, 292.81, 503.46, whose mean is 373.55. With the term, and averaged over like atoms, Cl1 has 378.63 ppm. Like atoms differ by at most 0.00 ppm before they are averaged.

| Site | σ₁₁ | σ₂₂ | σ₃₃ | Isotropic |
| --- | --- | --- | --- | --- |
| Cl1 | 71.9 | 499.5 | 564.5 | 378.6 |
| Cl2 | -788.3 | -480.8 | 721.4 | -182.6 |
| Ti1 | -959.0 | -839.9 | -623.5 | -807.5 |

The coarser mesh makes the crystal repeat after at least 28.5 Å, with 120 k-points. On it r²SCAN-L's least direct gap is 2.57 eV. VASP's susceptibility, in 10⁻⁶ cm³ per mole of cells, and its tensors, in ppm, are:

```
Approximate magnetic susceptibility, vGv (10^-6 cm^3/mole)
     1        -89.286118          0.000000         -6.042135
     2          0.000000        -81.399102          0.000000
     3         -6.154544          0.000000        -84.917413

CSA tensor (J. Mason, Solid State Nucl. Magn. Reson. 2, 285 (1993))
  for chemical shielding  (including the isotropic core contribution)
  BDIR labels direction of applied magnetic field (i.e. B0)
  For BDIR==1, B0 along x-axis, etc.
  Induced field listed along cartesian directions for each BDIR
 ------------------------------------------------------------------------------------------
                 EXCLUDING G=0 CONTRIBUTION              INCLUDING G=0 CONTRIBUTION
 ------------------------------------------------------------------------------------------
  ion  BDIR            X           Y           Z                X           Y           Z
          (   iso_shield        span        skew ) (   iso_shield        span        skew )
 ------------------------------------------------------------------------------------------
    1     1     324.5100   -227.2090   -114.8092         331.7006   -227.2090   -114.4994
          2    -175.7245    292.9983    -92.3956        -175.7245    299.7822    -92.3956
          3    -107.3045    -61.1751    503.5873        -106.9833    -61.1751    510.5603
          (     373.6985    492.8918     -0.7366 ) (     380.6810    492.5422     -0.7378 )
    2     1     324.5100    227.2090   -114.8092         331.7006    227.2090   -114.4994
          2     175.7245    292.9983     92.3956         175.7245    299.7822     92.3956
          3    -107.3045     61.1751    503.5873        -106.9833     61.1751    510.5603
          (     373.6985    492.8918     -0.7366 ) (     380.6810    492.5422     -0.7378 )
    3     1     324.5100   -227.2090   -114.8092         331.7006   -227.2090   -114.4994
          2    -175.7245    292.9983    -92.3956        -175.7245    299.7822    -92.3956
          3    -107.3045    -61.1751    503.5873        -106.9833    -61.1751    510.5603
          (     373.6985    492.8918     -0.7366 ) (     380.6810    492.5422     -0.7378 )
    4     1     324.5100    227.2090   -114.8092         331.7006    227.2090   -114.4994
          2     175.7245    292.9983     92.3956         175.7245    299.7822     92.3956
          3    -107.3045     61.1751    503.5873        -106.9833     61.1751    510.5603
          (     373.6985    492.8918     -0.7366 ) (     380.6810    492.5422     -0.7378 )
    5     1     -56.9052    613.7624    266.0894         -49.7146    613.7624    266.3992
          2     624.5815   -201.6633    384.3124         624.5815   -194.8795    384.3124
          3     291.5284    414.7807   -304.2821         291.8496    414.7807   -297.3091
          (    -187.6169   1509.4357      0.5922 ) (    -180.6344   1509.5722      0.5926 )
    6     1     -56.9052   -613.7624    266.0894         -49.7146   -613.7624    266.3992
          2    -624.5815   -201.6633   -384.3124        -624.5815   -194.8795   -384.3124
          3     291.5284   -414.7807   -304.2821         291.8496   -414.7807   -297.3091
          (    -187.6169   1509.4357      0.5922 ) (    -180.6344   1509.5722      0.5926 )
    7     1     -56.9052    613.7624    266.0894         -49.7146    613.7624    266.3992
          2     624.5815   -201.6633    384.3124         624.5815   -194.8795    384.3124
          3     291.5284    414.7807   -304.2821         291.8496    414.7807   -297.3091
          (    -187.6169   1509.4357      0.5922 ) (    -180.6344   1509.5722      0.5926 )
    8     1     -56.9052   -613.7624    266.0894         -49.7146   -613.7624    266.3992
          2    -624.5815   -201.6633   -384.3124        -624.5815   -194.8795   -384.3124
          3     291.5284   -414.7807   -304.2821         291.8496   -414.7807   -297.3091
          (    -187.6169   1509.4357      0.5922 ) (    -180.6344   1509.5722      0.5926 )
    9     1    -720.4858     -0.0000    152.4191        -713.2952     -0.0000    152.7289
          2       0.0000   -844.4262      0.0000           0.0000   -837.6423      0.0000
          3     146.0657      0.0000   -871.7943         146.3869      0.0000   -864.8213
          (    -812.2354    334.6452      0.2886 ) (    -805.2529    335.3065      0.2898 )
   10     1    -720.4858     -0.0000    152.4191        -713.2952     -0.0000    152.7289
          2       0.0000   -844.4262      0.0000           0.0000   -837.6423      0.0000
          3     146.0657      0.0000   -871.7943         146.3869      0.0000   -864.8213
          (    -812.2354    334.6452      0.2886 ) (    -805.2529    335.3065      0.2898 )
```

The susceptibility's mean is -85.2. For a cell of 243.9 Å³ that is -0.580×10⁻⁶ by volume, so the sample's own field adds −(8π/3) × (-0.580) = 4.86 ppm. Atom 1's tensor without that term has the diagonal 324.51, 293.00, 503.59, whose mean is 373.70. With the term, and averaged over like atoms, Cl1 has 378.56 ppm. Like atoms differ by at most 0.00 ppm before they are averaged.

| Site | σ₁₁ | σ₂₂ | σ₃₃ | Isotropic |
| --- | --- | --- | --- | --- |
| Cl1 | 71.7 | 499.7 | 564.2 | 378.6 |
| Cl2 | -788.4 | -481.0 | 721.2 | -182.8 |
| Ti1 | -958.9 | -839.8 | -623.5 | -807.4 |

| Site | Atoms | Isotropic shielding (ppm) | Span (ppm) | Skew |
| --- | --- | --- | --- | --- |
| Cl1 | 4 | 378.6 ± 0.1 | 492.6 ± 0.1 | -0.74 |
| Cl2 | 4 | -182.6 ± 0.2 | 1509.6 ± <0.1 | +0.59 |
| Ti1 | 2 | -807.5 ± 0.1 | 335.4 ± 0.1 | +0.29 |

### AlCl3, a competing phase

Within 0.02 Å its space group is C2/m, and its cell of 8 atoms has these vectors in Å, which fix x, y and z: a₁ = (2.9585, -5.1211, 0.0000); a₂ = (2.9585, 5.1211, 0.0000); a₃ = (-1.9272, 0.0000, 5.8057). Each atom's number in VASP's tables for this cell (a supercell has its own), its site and its fractional coordinates are:

```
  1 Al1   0.83347 0.16653 0.50000
  2 Al1   0.16653 0.83347 0.50000
  3 Cl1   0.78329 0.78329 0.27069
  4 Cl1   0.21671 0.21671 0.72931
  5 Cl2   0.57396 0.93029 0.72724
  6 Cl2   0.06971 0.42604 0.27276
  7 Cl2   0.42604 0.06971 0.27276
  8 Cl2   0.93029 0.57396 0.72724
```

| Site | Atoms in the cell | Neighbours (within 1.2 times either atom's nearest, as they are or scaled by covalent radii, with no atom but hydrogen between; a cation among anions lists only those) |
| --- | --- | --- |
| Al1 | 2 | 6 Cl at 2.32 Å |
| Cl1 | 2 | 2 Al at 2.32 Å |
| Cl2 | 4 | 2 Al at 2.32 Å |

The main mesh makes the crystal repeat after at least 29.6 Å, with 150 k-points. On it r²SCAN-L's least direct gap is 5.72 eV. VASP's susceptibility, in 10⁻⁶ cm³ per mole of cells, and its tensors, in ppm, are:

```
Approximate magnetic susceptibility, vGv (10^-6 cm^3/mole)
     1       -102.051354          0.000000          0.001117
     2          0.000000       -102.189316          0.000000
     3         -0.044779          0.000000       -102.070103

CSA tensor (J. Mason, Solid State Nucl. Magn. Reson. 2, 285 (1993))
  for chemical shielding  (including the isotropic core contribution)
  BDIR labels direction of applied magnetic field (i.e. B0)
  For BDIR==1, B0 along x-axis, etc.
  Induced field listed along cartesian directions for each BDIR
 ------------------------------------------------------------------------------------------
                 EXCLUDING G=0 CONTRIBUTION              INCLUDING G=0 CONTRIBUTION
 ------------------------------------------------------------------------------------------
  ion  BDIR            X           Y           Z                X           Y           Z
          (   iso_shield        span        skew ) (   iso_shield        span        skew )
 ------------------------------------------------------------------------------------------
    1     1     581.3810     -0.0000      0.1107         592.0212     -0.0000      0.1146
          2       0.0000    581.3353      0.0000           0.0000    591.9865      0.0000
          3       0.0749     -0.0000    571.8875           0.0760     -0.0000    582.5279
          (     578.2012      9.4953     -0.9902 ) (     588.8452      9.4952     -0.9925 )
    2     1     581.3810     -0.0000      0.1107         592.0212     -0.0000      0.1146
          2       0.0000    581.3353      0.0000           0.0000    591.9865      0.0000
          3       0.0749     -0.0000    571.8875           0.0760     -0.0000    582.5279
          (     578.2012      9.4953     -0.9902 ) (     588.8452      9.4952     -0.9925 )
    3     1     596.2757      0.0000     76.2280         606.9159      0.0000     76.2318
          2       0.0000    775.0392      0.0000           0.0000    785.6904      0.0000
          3      81.7368      0.0000    660.6851          81.7379      0.0000    671.3255
          (     677.3334    231.8545     -0.4715 ) (     687.9773    231.8677     -0.4715 )
    4     1     596.2757      0.0000     76.2280         606.9159      0.0000     76.2318
          2       0.0000    775.0392      0.0000           0.0000    785.6904      0.0000
          3      81.7368      0.0000    660.6851          81.7379      0.0000    671.3255
          (     677.3334    231.8545     -0.4715 ) (     687.9773    231.8677     -0.4715 )
    5     1     726.1187    -77.5576    -38.7885         736.7589    -77.5576    -38.7847
          2     -77.0823    638.9032    -68.5941         -77.0823    649.5545    -68.5941
          3     -41.8611    -72.9681    658.5388         -41.8600    -72.9681    669.1792
          (     674.5202    232.8153     -0.5061 ) (     685.1642    232.8114     -0.5061 )
    6     1     726.1187     77.5576    -38.7885         736.7589     77.5576    -38.7847
          2      77.0823    638.9032     68.5941          77.0823    649.5545     68.5941
          3     -41.8611     72.9681    658.5388         -41.8600     72.9681    669.1792
          (     674.5202    232.8153     -0.5061 ) (     685.1642    232.8114     -0.5061 )
    7     1     726.1187    -77.5576    -38.7885         736.7589    -77.5576    -38.7847
          2     -77.0823    638.9032    -68.5941         -77.0823    649.5545    -68.5941
          3     -41.8611    -72.9681    658.5388         -41.8600    -72.9681    669.1792
          (     674.5202    232.8153     -0.5061 ) (     685.1642    232.8114     -0.5061 )
    8     1     726.1187     77.5576    -38.7885         736.7589     77.5576    -38.7847
          2      77.0823    638.9032     68.5941          77.0823    649.5545     68.5941
          3     -41.8611     72.9681    658.5388         -41.8600     72.9681    669.1792
          (     674.5202    232.8153     -0.5061 ) (     685.1642    232.8114     -0.5061 )
```

The susceptibility's mean is -102.1. For a cell of 175.9 Å³ that is -0.964×10⁻⁶ by volume, so the sample's own field adds −(8π/3) × (-0.964) = 8.07 ppm. Atom 1's tensor without that term has the diagonal 581.38, 581.34, 571.89, whose mean is 578.20. With the term, and averaged over like atoms, Al1 has 586.28 ppm. Like atoms differ by at most 0.00 ppm before they are averaged.

| Site | σ₁₁ | σ₂₂ | σ₃₃ | Isotropic |
| --- | --- | --- | --- | --- |
| Al1 | 580.0 | 589.4 | 589.5 | 586.3 |
| Cl1 | 551.3 | 721.8 | 783.1 | 685.4 |
| Cl2 | 546.6 | 721.9 | 779.4 | 682.6 |

The coarser mesh makes the crystal repeat after at least 18.4 Å, with 48 k-points. On it r²SCAN-L's least direct gap is 5.85 eV. VASP's susceptibility, in 10⁻⁶ cm³ per mole of cells, and its tensors, in ppm, are:

```
Approximate magnetic susceptibility, vGv (10^-6 cm^3/mole)
     1       -101.607573          0.000000          0.314310
     2          0.000000       -101.829707          0.000000
     3          0.160923          0.000000       -101.833962

CSA tensor (J. Mason, Solid State Nucl. Magn. Reson. 2, 285 (1993))
  for chemical shielding  (including the isotropic core contribution)
  BDIR labels direction of applied magnetic field (i.e. B0)
  For BDIR==1, B0 along x-axis, etc.
  Induced field listed along cartesian directions for each BDIR
 ------------------------------------------------------------------------------------------
                 EXCLUDING G=0 CONTRIBUTION              INCLUDING G=0 CONTRIBUTION
 ------------------------------------------------------------------------------------------
  ion  BDIR            X           Y           Z                X           Y           Z
          (   iso_shield        span        skew ) (   iso_shield        span        skew )
 ------------------------------------------------------------------------------------------
    1     1     581.4688      0.0000      0.1417         592.0486      0.0000      0.1129
          2       0.0000    581.2002     -0.0000           0.0000    591.7912     -0.0000
          3       0.0332     -0.0000    572.0144           0.0101     -0.0000    582.6361
          (     578.2278      9.4560     -0.9430 ) (     588.8253      9.4133     -0.9452 )
    2     1     581.4688      0.0000      0.1417         592.0486      0.0000      0.1129
          2       0.0000    581.2002     -0.0000           0.0000    591.7912     -0.0000
          3       0.0332     -0.0000    572.0144           0.0101     -0.0000    582.6361
          (     578.2278      9.4560     -0.9430 ) (     588.8253      9.4133     -0.9452 )
    3     1     597.6292      0.0000     76.5565         608.2090      0.0000     76.5277
          2      -0.0000    775.5721      0.0000          -0.0000    786.1631      0.0000
          3      82.3837     -0.0000    662.1954          82.3606     -0.0000    672.8171
          (     678.4655    231.4368     -0.4825 ) (     689.0630    231.4109     -0.4824 )
    4     1     597.6292      0.0000     76.5565         608.2090      0.0000     76.5277
          2      -0.0000    775.5721      0.0000          -0.0000    786.1631      0.0000
          3      82.3837     -0.0000    662.1954          82.3606     -0.0000    672.8171
          (     678.4655    231.4368     -0.4825 ) (     689.0630    231.4109     -0.4824 )
    5     1     727.9442    -77.3284    -38.2988         738.5240    -77.3284    -38.3275
          2     -76.9522    639.2453    -68.5743         -76.9522    649.8363    -68.5743
          3     -41.1964    -72.8624    659.6446         -41.2195    -72.8624    670.2663
          (     675.6113    232.8513     -0.5011 ) (     686.2089    232.8466     -0.5015 )
    6     1     727.9442     77.3284    -38.2988         738.5240     77.3284    -38.3275
          2      76.9522    639.2453     68.5743          76.9522    649.8363     68.5743
          3     -41.1964     72.8624    659.6446         -41.2195     72.8624    670.2663
          (     675.6113    232.8513     -0.5011 ) (     686.2089    232.8466     -0.5015 )
    7     1     727.9442    -77.3284    -38.2988         738.5240    -77.3284    -38.3275
          2     -76.9522    639.2453    -68.5743         -76.9522    649.8363    -68.5743
          3     -41.1964    -72.8624    659.6446         -41.2195    -72.8624    670.2663
          (     675.6113    232.8513     -0.5011 ) (     686.2089    232.8466     -0.5015 )
    8     1     727.9442     77.3284    -38.2988         738.5240     77.3284    -38.3275
          2      76.9522    639.2453     68.5743          76.9522    649.8363     68.5743
          3     -41.1964     72.8624    659.6446         -41.2195     72.8624    670.2663
          (     675.6113    232.8513     -0.5011 ) (     686.2089    232.8466     -0.5015 )
```

The susceptibility's mean is -101.8. For a cell of 175.9 Å³ that is -0.960×10⁻⁶ by volume, so the sample's own field adds −(8π/3) × (-0.960) = 8.05 ppm. Atom 1's tensor without that term has the diagonal 581.47, 581.20, 572.01, whose mean is 578.23. With the term, and averaged over like atoms, Al1 has 586.27 ppm. Like atoms differ by at most 0.00 ppm before they are averaged.

| Site | σ₁₁ | σ₂₂ | σ₃₃ | Isotropic |
| --- | --- | --- | --- | --- |
| Al1 | 580.1 | 589.3 | 589.5 | 586.3 |
| Cl1 | 552.2 | 723.7 | 783.6 | 686.5 |
| Cl2 | 547.8 | 722.6 | 780.6 | 683.7 |

| Site | Atoms | Isotropic shielding (ppm) | Span (ppm) | Skew |
| --- | --- | --- | --- | --- |
| Al1 | 2 | 586.3 ± <0.1 | 9.5 ± 0.1 | -0.99 |
| Cl1 | 2 | 685.4 ± 1.1 | 231.9 ± 0.4 | -0.47 |
| Cl2 | 4 | 682.6 ± 1.1 | 232.8 ± <0.1 | -0.51 |

### TiBr4, a competing phase

Within 0.02 Å its space group is C2/c, and its cell of 10 atoms has these vectors in Å, which fix x, y and z: a₁ = (-0.0579, 0.0000, 6.3126); a₂ = (6.1331, -3.7678, 0.0000); a₃ = (6.1331, 3.7678, 0.0000). Each atom's number in VASP's tables for this cell (a supercell has its own), its site and its fractional coordinates are:

```
  1 Ti1   0.25000 0.66185 0.33815
  2 Ti1   0.75000 0.33814 0.66186
  3 Br1   0.42741 0.50427 0.72637
  4 Br1   0.07259 0.27363 0.49573
  5 Br1   0.57259 0.49573 0.27363
  6 Br1   0.92741 0.72637 0.50427
  7 Br2   0.10125 0.73885 0.01255
  8 Br2   0.39875 0.98745 0.26115
  9 Br2   0.89875 0.26115 0.98745
 10 Br2   0.60125 0.01255 0.73885
```

| Site | Atoms in the cell | Neighbours (within 1.2 times either atom's nearest, as they are or scaled by covalent radii, with no atom but hydrogen between; a cation among anions lists only those) |
| --- | --- | --- |
| Ti1 | 2 | 6 Br at 2.34–2.73 Å |
| Br1 | 4 | 2 Ti at 2.52–2.73 Å |
| Br2 | 4 | 1 Ti at 2.34 Å |

The main mesh makes the crystal repeat after at least 36.8 Å, with 180 k-points. On it r²SCAN-L's least direct gap is 1.93 eV. VASP's susceptibility, in 10⁻⁶ cm³ per mole of cells, and its tensors, in ppm, are:

```
Approximate magnetic susceptibility, vGv (10^-6 cm^3/mole)
     1       -102.656937          0.000000         -6.677003
     2          0.000000        -91.149185          0.000000
     3         -6.748151          0.000000        -97.929108

CSA tensor (J. Mason, Solid State Nucl. Magn. Reson. 2, 285 (1993))
  for chemical shielding  (including the isotropic core contribution)
  BDIR labels direction of applied magnetic field (i.e. B0)
  For BDIR==1, B0 along x-axis, etc.
  Induced field listed along cartesian directions for each BDIR
 ------------------------------------------------------------------------------------------
                 EXCLUDING G=0 CONTRIBUTION              INCLUDING G=0 CONTRIBUTION
 ------------------------------------------------------------------------------------------
  ion  BDIR            X           Y           Z                X           Y           Z
          (   iso_shield        span        skew ) (   iso_shield        span        skew )
 ------------------------------------------------------------------------------------------
    1     1   -1124.9836      0.0000    169.8100       -1117.2506      0.0000    170.1113
          2      -0.0000  -1267.8201     -0.0000          -0.0000  -1260.5869     -0.0000
          3     157.7058      0.0000  -1298.5799         158.0136      0.0000  -1291.0522
          (   -1230.4612    370.6781      0.3024 ) (   -1222.9632    371.3125      0.3040 )
    2     1   -1124.9836      0.0000    169.8100       -1117.2506      0.0000    170.1113
          2      -0.0000  -1267.8201     -0.0000          -0.0000  -1260.5869     -0.0000
          3     157.7058      0.0000  -1298.5799         158.0136      0.0000  -1291.0522
          (   -1230.4612    370.6781      0.3024 ) (   -1222.9632    371.3125      0.3040 )
    3     1    1271.8890   -576.6311   -220.4338        1279.6220   -576.6311   -220.1325
          2    -451.3325   1207.6965   -264.7185        -451.3325   1214.9298   -264.7185
          3    -197.9027   -195.4880   1670.5556        -197.5948   -195.4880   1678.0833
          (    1383.3804   1134.0474     -0.9767 ) (    1390.8784   1133.9908     -0.9765 )
    4     1    1271.8890    576.6311   -220.4338        1279.6220    576.6311   -220.1325
          2     451.3325   1207.6965    264.7185         451.3325   1214.9298    264.7185
          3    -197.9027    195.4880   1670.5556        -197.5948    195.4880   1678.0833
          (    1383.3804   1134.0474     -0.9767 ) (    1390.8784   1133.9908     -0.9765 )
    5     1    1271.8890   -576.6311   -220.4338        1279.6220   -576.6311   -220.1325
          2    -451.3325   1207.6965   -264.7185        -451.3325   1214.9298   -264.7185
          3    -197.9027   -195.4880   1670.5556        -197.5948   -195.4880   1678.0833
          (    1383.3804   1134.0474     -0.9767 ) (    1390.8784   1133.9908     -0.9765 )
    6     1    1271.8890    576.6311   -220.4338        1279.6220    576.6311   -220.1325
          2     451.3325   1207.6965    264.7185         451.3325   1214.9298    264.7185
          3    -197.9027    195.4880   1670.5556        -197.5948    195.4880   1678.0833
          (    1383.3804   1134.0474     -0.9767 ) (    1390.8784   1133.9908     -0.9765 )
    7     1     421.2271   1341.3913    566.3277         428.9601   1341.3913    566.6290
          2    1357.6508     44.5897    847.1740        1357.6508     51.8230    847.1740
          3     626.2740    941.9320   -111.1699         626.5818    941.9320   -103.6422
          (     118.2156   3327.0480      0.5555 ) (     125.7136   3327.2122      0.5556 )
    8     1     421.2271  -1341.3913    566.3277         428.9601  -1341.3913    566.6290
          2   -1357.6508     44.5897   -847.1740       -1357.6508     51.8230   -847.1740
          3     626.2740   -941.9320   -111.1699         626.5818   -941.9320   -103.6422
          (     118.2156   3327.0480      0.5555 ) (     125.7136   3327.2122      0.5556 )
    9     1     421.2271   1341.3913    566.3277         428.9601   1341.3913    566.6290
          2    1357.6508     44.5897    847.1740        1357.6508     51.8230    847.1740
          3     626.2740    941.9320   -111.1699         626.5818    941.9320   -103.6422
          (     118.2156   3327.0480      0.5555 ) (     125.7136   3327.2122      0.5556 )
   10     1     421.2271  -1341.3913    566.3277         428.9601  -1341.3913    566.6290
          2   -1357.6508     44.5897   -847.1740       -1357.6508     51.8230   -847.1740
          3     626.2740   -941.9320   -111.1699         626.5818   -941.9320   -103.6422
          (     118.2156   3327.0480      0.5555 ) (     125.7136   3327.2122      0.5556 )
```

The susceptibility's mean is -97.2. For a cell of 291.7 Å³ that is -0.553×10⁻⁶ by volume, so the sample's own field adds −(8π/3) × (-0.553) = 4.64 ppm. Atom 1's tensor without that term has the diagonal -1124.98, -1267.82, -1298.58, whose mean is -1230.46. With the term, and averaged over like atoms, Ti1 has -1225.82 ppm. Like atoms differ by at most 0.00 ppm before they are averaged.

| Site | σ₁₁ | σ₂₂ | σ₃₃ | Isotropic |
| --- | --- | --- | --- | --- |
| Ti1 | -1392.7 | -1263.5 | -1021.3 | -1225.8 |
| Br1 | 636.5 | 1757.1 | 1770.5 | 1388.0 |
| Br2 | -1232.6 | -493.4 | 2094.6 | 122.9 |

The coarser mesh makes the crystal repeat after at least 24.5 Å, with 64 k-points. On it r²SCAN-L's least direct gap is 1.94 eV. VASP's susceptibility, in 10⁻⁶ cm³ per mole of cells, and its tensors, in ppm, are:

```
Approximate magnetic susceptibility, vGv (10^-6 cm^3/mole)
     1       -102.223053          0.000000         -6.902268
     2          0.000000        -90.443608          0.000000
     3         -6.829505          0.000000        -97.223076

CSA tensor (J. Mason, Solid State Nucl. Magn. Reson. 2, 285 (1993))
  for chemical shielding  (including the isotropic core contribution)
  BDIR labels direction of applied magnetic field (i.e. B0)
  For BDIR==1, B0 along x-axis, etc.
  Induced field listed along cartesian directions for each BDIR
 ------------------------------------------------------------------------------------------
                 EXCLUDING G=0 CONTRIBUTION              INCLUDING G=0 CONTRIBUTION
 ------------------------------------------------------------------------------------------
  ion  BDIR            X           Y           Z                X           Y           Z
          (   iso_shield        span        skew ) (   iso_shield        span        skew )
 ------------------------------------------------------------------------------------------
    1     1   -1125.0272      0.0000    169.5671       -1117.3017      0.0000    169.8755
          2       0.0000  -1269.1179      0.0000           0.0000  -1261.8804      0.0000
          3     157.7454     -0.0000  -1299.4877         158.0527     -0.0000  -1291.9712
          (   -1231.2109    370.9043      0.3066 ) (   -1223.7178    371.5459      0.3081 )
    2     1   -1125.0272      0.0000    169.5671       -1117.3017      0.0000    169.8755
          2       0.0000  -1269.1179      0.0000           0.0000  -1261.8804      0.0000
          3     157.7454     -0.0000  -1299.4877         158.0527     -0.0000  -1291.9712
          (   -1231.2109    370.9043      0.3066 ) (   -1223.7178    371.5459      0.3081 )
    3     1    1271.5209   -575.4070   -220.3087        1279.2464   -575.4070   -220.0004
          2    -449.7666   1206.7003   -265.3101        -449.7666   1213.9378   -265.3101
          3    -198.1780   -194.7790   1670.9416        -197.8707   -194.7790   1678.4580
          (    1383.0542   1133.3192     -0.9741 ) (    1390.5474   1133.2365     -0.9739 )
    4     1    1271.5209    575.4070   -220.3087        1279.2464    575.4070   -220.0004
          2     449.7666   1206.7003    265.3101         449.7666   1213.9378    265.3101
          3    -198.1780    194.7790   1670.9416        -197.8707    194.7790   1678.4580
          (    1383.0542   1133.3192     -0.9741 ) (    1390.5474   1133.2365     -0.9739 )
    5     1    1271.5209   -575.4070   -220.3087        1279.2464   -575.4070   -220.0004
          2    -449.7666   1206.7003   -265.3101        -449.7666   1213.9378   -265.3101
          3    -198.1780   -194.7790   1670.9416        -197.8707   -194.7790   1678.4580
          (    1383.0542   1133.3192     -0.9741 ) (    1390.5474   1133.2365     -0.9739 )
    6     1    1271.5209    575.4070   -220.3087        1279.2464    575.4070   -220.0004
          2     449.7666   1206.7003    265.3101         449.7666   1213.9378    265.3101
          3    -198.1780    194.7790   1670.9416        -197.8707    194.7790   1678.4580
          (    1383.0542   1133.3192     -0.9741 ) (    1390.5474   1133.2365     -0.9739 )
    7     1     421.3093   1342.8100    566.3384         429.0347   1342.8100    566.6467
          2    1357.2072     42.8106    847.3444        1357.2072     50.0481    847.3444
          3     626.5416    942.1926   -112.0146         626.8489    942.1926   -104.4981
          (     117.3684   3328.4688      0.5551 ) (     124.8616   3328.6311      0.5552 )
    8     1     421.3093  -1342.8100    566.3384         429.0347  -1342.8100    566.6467
          2   -1357.2072     42.8106   -847.3444       -1357.2072     50.0481   -847.3444
          3     626.5416   -942.1926   -112.0146         626.8489   -942.1926   -104.4981
          (     117.3684   3328.4688      0.5551 ) (     124.8616   3328.6311      0.5552 )
    9     1     421.3093   1342.8100    566.3384         429.0347   1342.8100    566.6467
          2    1357.2072     42.8106    847.3444        1357.2072     50.0481    847.3444
          3     626.5416    942.1926   -112.0146         626.8489    942.1926   -104.4981
          (     117.3684   3328.4688      0.5551 ) (     124.8616   3328.6311      0.5552 )
   10     1     421.3093  -1342.8100    566.3384         429.0347  -1342.8100    566.6467
          2   -1357.2072     42.8106   -847.3444       -1357.2072     50.0481   -847.3444
          3     626.5416   -942.1926   -112.0146         626.8489   -942.1926   -104.4981
          (     117.3684   3328.4688      0.5551 ) (     124.8616   3328.6311      0.5552 )
```

The susceptibility's mean is -96.6. For a cell of 291.7 Å³ that is -0.550×10⁻⁶ by volume, so the sample's own field adds −(8π/3) × (-0.550) = 4.61 ppm. Atom 1's tensor without that term has the diagonal -1125.03, -1269.12, -1299.49, whose mean is -1231.21. With the term, and averaged over like atoms, Ti1 has -1226.60 ppm. Like atoms differ by at most 0.00 ppm before they are averaged.

| Site | σ₁₁ | σ₂₂ | σ₃₃ | Isotropic |
| --- | --- | --- | --- | --- |
| Ti1 | -1393.3 | -1264.8 | -1021.7 | -1226.6 |
| Br1 | 637.1 | 1755.5 | 1770.3 | 1387.7 |
| Br2 | -1234.3 | -494.1 | 2094.3 | 122.0 |

| Site | Atoms | Isotropic shielding (ppm) | Span (ppm) | Skew |
| --- | --- | --- | --- | --- |
| Ti1 | 2 | -1225.8 ± 0.8 | 371.3 ± 0.2 | +0.30 |
| Br1 | 4 | 1388.0 ± 0.4 | 1134.0 ± 0.8 | -0.98 |
| Br2 | 4 | 122.9 ± 0.9 | 3327.2 ± 1.4 | +0.56 |

### Shifts

The others follow in the same way.

| Element | Reference | Its mean shielding (ppm) |
| --- | --- | --- |
| Al | AlCl3 | 586.3 |
| Cl | TiCl4 | 98.0 |
| Ti | TiCl4 | -807.5 |
| Br | TiBr4 | 755.4 |

| Phase | Site | Reference | Shift (ppm) |
| --- | --- | --- | --- |
| F1-1070 | Al1 | AlCl3 | +88.3 ± 0.1 |
| F1-1070 | Al2 | AlCl3 | +83.0 ± 0.6 |
| F1-1070 | Al3 | AlCl3 | +86.8 ± 1.6 |
| F1-1070 | Al4 | AlCl3 | +88.5 ± 0.4 |
| F1-1070 | Al5 | AlCl3 | +82.8 ± 1.1 |
| F1-1070 | Al6 | AlCl3 | +86.7 ± 1.5 |
| F1-1070 | Cl1 | TiCl4 | -780.8 ± 7.3 |
| F1-1070 | Cl2 | TiCl4 | -773.4 ± 9.5 |
| F1-1070 | Cl3 | TiCl4 | +51.7 ± 9.7 |
| F1-1070 | Cl4 | TiCl4 | -787.2 ± 8.5 |
| F1-1070 | Cl5 | TiCl4 | -718.8 ± 19.8 |
| F1-1070 | Cl6 | TiCl4 | -796.7 ± 12.1 |
| F1-1070 | Cl7 | TiCl4 | +103.3 ± 2.2 |
| F1-1070 | Cl8 | TiCl4 | -772.2 ± 7.5 |
| F1-1070 | Cl9 | TiCl4 | +58.1 ± 2.0 |
| F1-1070 | Cl10 | TiCl4 | +69.7 ± 3.7 |
| F1-1070 | Cl11 | TiCl4 | +47.0 ± 3.5 |
| F1-1070 | Cl12 | TiCl4 | -802.6 ± 26.4 |
| F1-1070 | Cl13 | TiCl4 | +60.7 ± 9.9 |
| F1-1070 | Cl14 | TiCl4 | +114.6 ± 1.4 |
| F1-1070 | Cl15 | TiCl4 | +45.4 ± 20.3 |
| F1-1070 | Cl16 | TiCl4 | -761.6 ± 1.6 |
| F1-1070 | Cl17 | TiCl4 | -772.9 ± 10.2 |
| F1-1070 | Cl18 | TiCl4 | -720.9 ± 13.5 |
| F1-1070 | Cl19 | TiCl4 | -787.1 ± 7.7 |
| F1-1070 | Cl20 | TiCl4 | +41.6 ± 4.0 |
| F1-1070 | Cl21 | TiCl4 | -772.3 ± 9.6 |
| F1-1070 | Cl22 | TiCl4 | +46.0 ± 13.1 |
| F1-1070 | Cl23 | TiCl4 | -790.8 ± 7.2 |
| F1-1070 | Cl24 | TiCl4 | -721.4 ± 10.8 |
| F1-1070 | Cl25 | TiCl4 | -112.7 ± 1.9 |
| F1-1070 | Cl26 | TiCl4 | -793.3 ± 10.1 |
| F1-1070 | Cl27 | TiCl4 | -775.2 ± 13.1 |
| F1-1070 | Cl28 | TiCl4 | +65.0 ± 3.1 |
| F1-1070 | Cl29 | TiCl4 | +44.6 ± 3.9 |
| F1-1070 | Cl30 | TiCl4 | -807.2 ± 15.5 |
| F1-1070 | Cl31 | TiCl4 | +57.1 ± 3.7 |
| F1-1070 | Cl32 | TiCl4 | +63.9 ± 9.3 |
| F1-1070 | Cl33 | TiCl4 | +103.4 ± 3.7 |
| F1-1070 | Cl34 | TiCl4 | -768.1 ± 1.7 |
| F1-1070 | Cl35 | TiCl4 | -769.1 ± 12.2 |
| F1-1070 | Cl36 | TiCl4 | -718.5 ± 17.9 |
| TiCl4 | Cl1 | TiCl4 | -280.6 ± 0.1 |
| TiCl4 | Cl2 | TiCl4 | +280.6 ± 0.1 |
| AlCl3 | Cl1 | TiCl4 | -587.4 ± 1.2 |
| AlCl3 | Cl2 | TiCl4 | -584.6 ± 1.2 |
| F1-1070 | Ti1 | TiCl4 | +323.0 ± 13.0 |
| F1-1070 | Ti2 | TiCl4 | +317.9 ± 9.6 |
| F1-1070 | Ti3 | TiCl4 | +204.7 ± 3.6 |
| F1-1070 | Ti4 | TiCl4 | +122.6 ± 10.6 |
| F1-1070 | Ti5 | TiCl4 | +321.9 ± 13.2 |
| F1-1070 | Ti6 | TiCl4 | +218.7 ± 1.9 |
| TiBr4 | Ti1 | TiCl4 | +418.4 ± 0.9 |
| F1-1070 | Br1 | TiBr4 | +59.0 ± 4.7 |
| F1-1070 | Br2 | TiBr4 | +53.0 ± 33.7 |
| F1-1070 | Br3 | TiBr4 | -248.2 ± 5.4 |
| F1-1070 | Br4 | TiBr4 | +116.0 ± 2.3 |
| F1-1070 | Br5 | TiBr4 | +29.8 ± 59.3 |
| F1-1070 | Br6 | TiBr4 | +229.7 ± 14.9 |
| F1-1070 | Br7 | TiBr4 | +179.9 ± 6.1 |
| F1-1070 | Br8 | TiBr4 | +82.8 ± 64.6 |
| TiBr4 | Br1 | TiBr4 | -632.6 ± 0.3 |
| TiBr4 | Br2 | TiBr4 | +632.6 ± 0.3 |

### Pictures

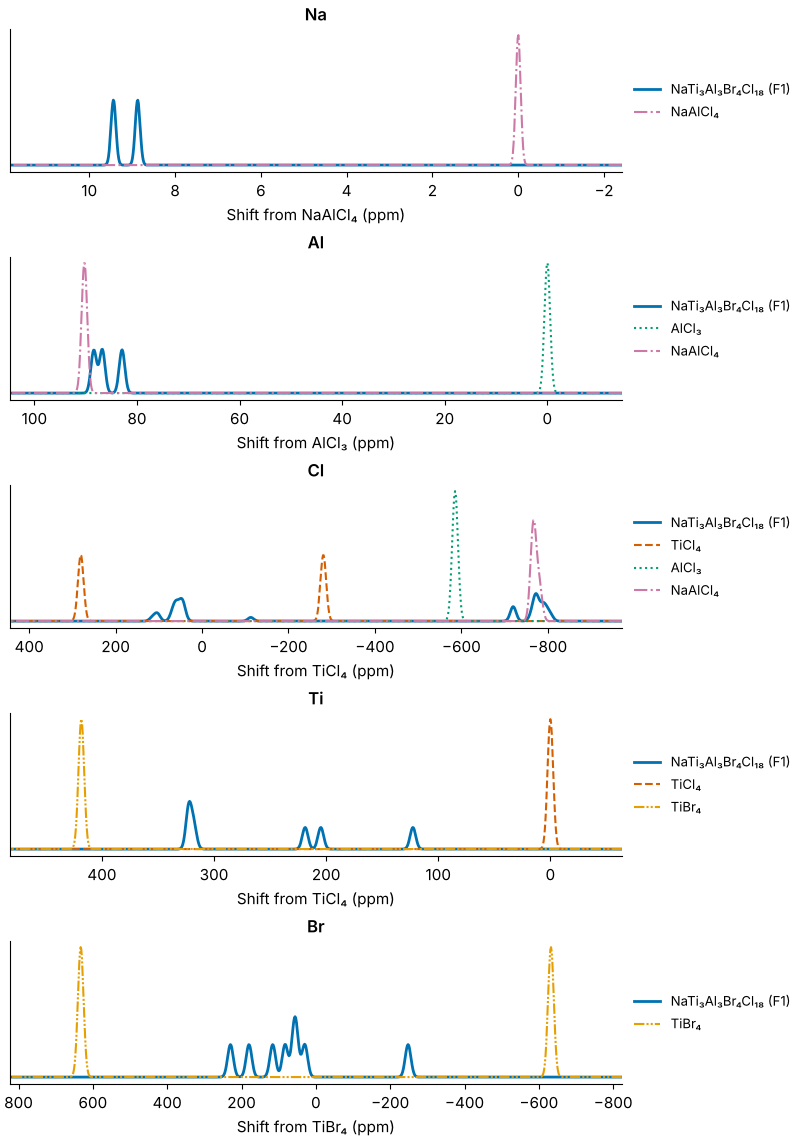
The isotropic NMR lines of NaTi3Al3Br4Cl18 (F1) and of its competing phases, as fast spinning would leave them, in r²SCAN-L. Areas follow the numbers of atoms. The widths are only for drawing, and quadrupolar shifts and broadening are left out.

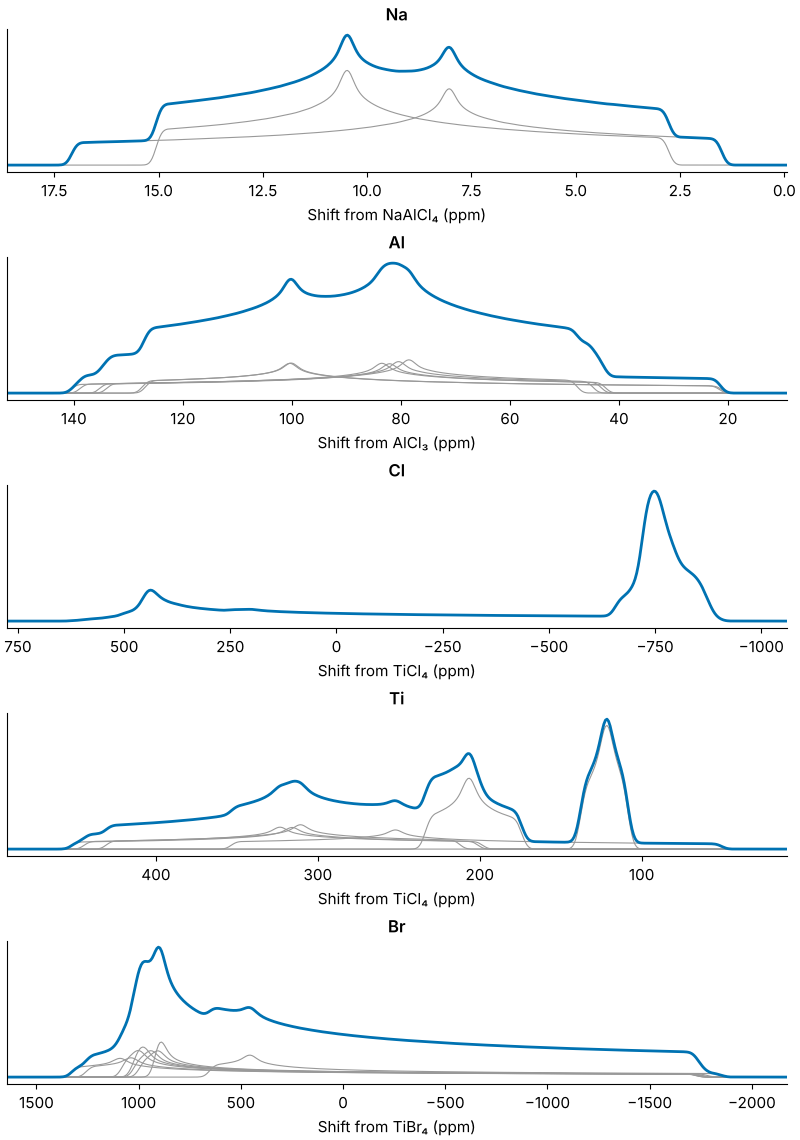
The lines of a powder of NaTi3Al3Br4Cl18 (F1-1070) at rest, from the shieldings' anisotropy alone. Thick lines are the sums, and thin ones single sites. Quadrupolar and dipolar broadening are left out.

### Wall times

Each is the whole time from the start to the converged result. Like runs can differ several times over from one machine to another.

```
VASP, r²SCAN-L, NMR shieldings, NaTi3Al3Br4Cl18 (F1-1070), 58 atoms, 600 eV, 2 k-points: 390.1 min on 16 virtual CPU cores (AMD EPYC)
VASP, r²SCAN-L, NMR shieldings, NaTi3Al3Br4Cl18 (F1-1070), 58 atoms, 600 eV, 1 k-points: 358.1 min on 16 virtual CPU cores (AMD EPYC)
VASP, r²SCAN-L, NMR shieldings, TiCl4, 10 atoms, 600 eV, 180 k-points: 38.1 min on 16 virtual CPU cores (AMD EPYC)
VASP, r²SCAN-L, NMR shieldings, TiCl4, 10 atoms, 600 eV, 120 k-points: 22.2 min on 16 virtual CPU cores (AMD EPYC)
VASP, r²SCAN-L, NMR shieldings, AlCl3, 8 atoms, 600 eV, 150 k-points: 14.3 min on 16 virtual CPU cores (AMD EPYC)
VASP, r²SCAN-L, NMR shieldings, AlCl3, 8 atoms, 600 eV, 48 k-points: 4.0 min on 16 virtual CPU cores (AMD EPYC)
VASP, r²SCAN-L, NMR shieldings, TiBr4, 10 atoms, 600 eV, 180 k-points: 82.2 min on 16 virtual CPU cores (AMD EPYC)
VASP, r²SCAN-L, NMR shieldings, TiBr4, 10 atoms, 600 eV, 64 k-points: 9.1 min on 16 virtual CPU cores (AMD EPYC)
```

## Field gradients at the nuclei of NaTi3Al3Br4Cl18, polymorph F1

A nucleus with a spin above 1/2 isn't spherical, so its energy depends on its direction in the gradient of the electric field at its site. That gradient is a traceless tensor, zero at a cubic site, and comes mostly from the atom's own p and d electrons close to the nucleus. It is therefore a sensitive mark of how a site is bonded. Its principal values are ordered so that |Vxx| ≤ |Vyy| ≤ |Vzz|, and it is described by Vzz and the asymmetry η = |Vxx − Vyy|/|Vzz|. The sign of Vzz means little where η is near 1.

VASP finds the tensor from the all-electron density that the PAW method rebuilds inside each atom. The structures are held as they were relaxed in r²SCAN+rVV10, and the dispersion term, which hardly touches the density, is left out here. Each run is made in r²SCAN and again in LAK, a meta-GGA of another design, and the difference is the error bar. Each functional has its own zero of total energy, so the two energies can't be compared. The bar shows how far a value hangs on the functional, and leaves out the error of the structure, vibrations and spin–orbit coupling. Like atoms' values are averaged. A gradient under 0.005×10²¹ V/m² is within the numerical noise, and gets no η or coupling.

The coupling C_Q = eQVzz/h sets the levels of H = h C_Q [3Iz² − I(I + 1) + η(Ix² − Iy²)]/(4I(2I − 1)), whose transitions in no magnetic field are the lines of quadrupole resonance. Nuclear constants, which are inputs: ²³Na, spin 3/2, Q = 104 mb; ²⁷Al, spin 5/2, Q = 146.6 mb; ³⁵Cl, spin 3/2, Q = -81.7 mb; ⁴⁹Ti, spin 7/2, Q = 247 mb; ⁷⁹Br, spin 3/2, Q = 308.7 mb.

Ordering of polymorph F1: F1-1070, P1, 58 atoms, standing for orderings with 47% of the polymorph's weight at 300 K.

They made up the lowest mixture of competing phases at 0 K in the learned potential of the structure search. DFT may favour another mixture, so a sample that split could hold other phases, with other spectra.

### NaTi3Al3Br4Cl18, polymorph F1, ordering F1-1070

Within 0.02 Å its space group is P1, and its cell of 58 atoms has these vectors in Å, which fix x, y and z: a₁ = (9.2867, 0.0098, 0.0513); a₂ = (-0.5355, 12.9881, 0.0069); a₃ = (-1.0877, -1.4756, 14.4647). Each atom's number in VASP's tables for this cell (a supercell has its own), its site and its fractional coordinates are:

```
  1 Na1   0.60215 0.86590 0.01551
  2 Na2   0.59411 0.36693 0.00585
  3 Al1   0.93170 0.78947 0.09964
  4 Al2   0.00796 0.42034 0.88228
  5 Al3   0.35446 0.08739 0.89181
  6 Al4   0.92345 0.30561 0.10326
  7 Al5   0.00386 0.91991 0.88297
  8 Al6   0.35853 0.58923 0.90073
  9 Cl1   0.78551 0.44480 0.88478
 10 Cl2   0.41649 0.49338 0.78726
 11 Cl3   0.04114 0.30525 0.50513
 12 Cl4   0.39497 0.24895 0.88944
 13 Cl5   0.09869 0.86024 0.01130
 14 Cl6   0.42810 0.53962 0.03096
 15 Cl7   0.66209 0.89091 0.38302
 16 Cl8   0.78363 0.69828 0.00439
 17 Cl9   0.66876 0.65195 0.24364
 18 Cl10  0.39325 0.23531 0.63373
 19 Cl11  0.35744 0.46955 0.50769
 20 Cl12  0.05952 0.70952 0.18931
 21 Cl13  0.70605 0.40094 0.63084
 22 Cl14  0.36202 0.70575 0.37237
 23 Cl15  0.05517 0.06306 0.62671
 24 Cl16  0.07654 0.33052 0.76955
 25 Cl17  0.82542 0.92004 0.15579
 26 Cl18  0.10658 0.08008 0.89499
 27 Cl19  0.78214 0.94505 0.89127
 28 Cl20  0.02023 0.03692 0.38094
 29 Cl21  0.40558 0.99225 0.77638
 30 Cl22  0.03656 0.81268 0.50038
 31 Cl23  0.39978 0.75065 0.89697
 32 Cl24  0.09767 0.35879 0.01145
 33 Cl25  0.42132 0.31068 0.15486
 34 Cl26  0.43089 0.03776 0.02064
 35 Cl27  0.78112 0.20172 0.01462
 36 Cl28  0.65217 0.12840 0.24436
 37 Cl29  0.34801 0.97759 0.49944
 38 Cl30  0.04031 0.24151 0.20907
 39 Cl31  0.72540 0.67471 0.75726
 40 Cl32  0.71672 0.90052 0.63556
 41 Cl33  0.34616 0.20725 0.36387
 42 Cl34  0.06793 0.82917 0.76932
 43 Cl35  0.81298 0.44168 0.13950
 44 Cl36  0.11036 0.58104 0.89835
 45 Ti1   0.12304 0.46395 0.50430
 46 Ti2   0.62703 0.24164 0.63237
 47 Ti3   0.53170 0.77110 0.29823
 48 Ti4   0.11427 0.97282 0.50245
 49 Ti5   0.63591 0.74151 0.63605
 50 Ti6   0.51798 0.25607 0.28252
 51 Br1   0.03030 0.52928 0.37098
 52 Br2   0.69497 0.14405 0.50181
 53 Br3   0.41460 0.84521 0.17476
 54 Br4   0.72935 0.17145 0.76026
 55 Br5   0.70330 0.64428 0.50473
 56 Br6   0.65906 0.38991 0.36326
 57 Br7   0.38679 0.73853 0.63469
 58 Br8   0.05205 0.56511 0.63201
```

(This table is printed above, under “NMR shieldings of NaTi3Al3Br4Cl18, polymorph F1”.)

The main run is in r²SCAN, on a 3×2×2 mesh of k-points. Its settings, its last cycles and its gradients are:

```
ENCUT = 600
LASPH = True
EDIFF = 1.1599999999999999e-05
ISMEAR = 0
SIGMA = 0.03
METAGGA = R2SCAN
LEFG = True

       N       E                     dE             d eps       ncg     rms          rms(c)
DAV:   8    -0.562811739581E+03    0.75050E-04   -0.33561E-04  7072   0.951E-02    0.665E-02
DAV:   9    -0.562811710438E+03    0.29143E-04   -0.46941E-05  4264   0.551E-02    0.209E-02
DAV:  10    -0.562811708030E+03    0.24079E-05   -0.84052E-05  4560   0.502E-02
   1 F= -.56281171E+03 E0= -.56281171E+03  d E =-.485553E-28

Electric field gradients (V/A^2)
---------------------------------------------------------------------
 ion       V_xx      V_yy      V_zz      V_xy      V_xz      V_yz
---------------------------------------------------------------------
   1      -2.414     0.272     2.142     1.400    -1.711    -2.153
   2      -2.262    -0.631     2.893     0.482    -2.379    -3.190
   3       3.847    -5.530     1.683    21.408   -25.361    -6.605
   4     -14.025    15.761    -1.736    14.739    14.310   -17.908
   5      34.546   -15.393   -19.154     6.970     3.646    -8.316
   6       7.937    -7.069    -0.868    17.411   -26.814    -3.186
   7     -12.502    15.095    -2.593    13.921    14.972   -18.058
   8      33.529   -15.325   -18.204     7.018     5.353    -7.012
   9     126.193   -61.091   -65.102   -22.191    -5.127   -14.474
  10     -37.544   -15.232    52.776   -36.606   -49.528    73.273
  11     -19.107    46.096   -26.989    23.227    -0.699    -0.680
  12     -50.991   114.862   -63.871    34.330     7.412     7.384
  13      -6.763   -44.947    51.710    24.190    -1.915  -100.894
  14     -44.401   -26.110    70.511   -29.486    38.715   -57.590
  15      -8.516    11.694    -3.178    27.439    25.332    29.174
  16      11.897   -17.247     5.350    42.852    64.471    53.971
  17       4.441     8.572   -13.013   -36.505   -21.170    16.519
  18      54.462   -29.960   -24.503     3.340     0.372     0.222
  19      54.267   -29.232   -25.035     2.332     2.810     0.444
  20      -9.366    -1.972    11.338   -57.264    59.298   -66.321
  21     -21.920    46.475   -24.555    24.001    -0.268    -1.883
  22      21.818   -11.565   -10.253    27.415   -28.810   -17.217
  23     -19.235   -11.891    31.127   -12.603   -24.293    33.143
  24     -43.524   -14.694    58.218   -34.361   -58.267    74.688
  25      -0.428    34.757   -34.328   -70.381   -25.108    47.198
  26      66.565    44.678  -111.243    57.274     4.035    11.658
  27     124.331   -62.227   -62.103   -23.020   -14.031   -11.566
  28     -16.346   -11.043    27.388   -15.150    24.056   -32.492
  29     -40.621   -16.282    56.902   -32.693   -47.185    75.080
  30     -21.133    50.257   -29.123    23.047     0.289     0.988
  31     -51.465   114.285   -62.820    34.750     8.595     3.810
  32      -1.646   -55.149    56.795    15.885   -11.657   -97.523
  33     -18.728   -21.330    40.058   -11.593    22.735   -35.184
  34     -38.248   -28.570    66.818   -30.836    43.933   -58.637
  35       5.948    -2.465    -3.483    46.992    58.678    57.423
  36       2.523    18.620   -21.144   -36.888   -14.581    16.014
  37      57.752   -30.138   -27.614     2.261    -0.770     0.155
  38     -19.813   -20.971    40.784   -41.737    60.857   -66.883
  39     -18.332    -8.549    26.881   -17.860    21.628   -30.344
  40     -20.334    46.435   -26.102    24.886    -0.983    -0.722
  41      22.858   -17.771    -5.087    21.806   -32.925   -14.258
  42     -44.342   -14.701    59.043   -34.309   -56.075    75.137
  43       2.931    48.393   -51.324   -73.198   -13.490    34.775
  44      66.172    44.349  -110.522    56.820    10.242    16.596
  45      -4.932    -3.946     8.878    -4.483    -1.283    -0.675
  46      -7.315    -4.719    12.034    -3.223    -0.623     1.989
  47     -10.128    -1.363    11.490    -8.611     6.572   -12.229
  48       1.408    -1.110    -0.299     1.080    -0.301    -1.560
  49       3.284    -6.578     3.294    -0.671    -4.140     6.844
  50      -5.058     0.813     4.245    -0.347     9.173    -1.992
  51     -44.137   -30.937    75.074   -34.514    53.550   -76.796
  52     -47.660   -24.452    72.112   -41.013   -58.947    75.732
  53     -37.364   -35.521    72.885   -58.706    61.433   -86.715
  54     -44.433   -22.802    67.235   -46.046    60.128   -77.239
  55     -47.347   -26.934    74.281   -38.642   -60.640    77.697
  56     -19.911    39.601   -19.690    72.678    57.085    73.487
  57     137.946   -74.412   -63.534     4.466     3.639     1.222
  58     -43.893   -23.122    67.014   -36.399   -61.729    82.132
```

For an error bar it is repeated in LAK, on a 3×2×2 mesh of k-points. Its settings, its last cycles and its gradients are:

```
ENCUT = 600
LASPH = True
EDIFF = 1.1599999999999999e-05
ISMEAR = 0
SIGMA = 0.03
METAGGA = LAK
LEFG = True

       N       E                     dE             d eps       ncg     rms          rms(c)
DAV:  10     0.210928315896E+02    0.22578E-04   -0.16042E-05  3520   0.514E-02    0.273E-02
DAV:  11     0.210928511527E+02    0.19563E-04   -0.26707E-05  3464   0.431E-02    0.900E-03
DAV:  12     0.210928562169E+02    0.50642E-05   -0.10065E-04  4592   0.415E-02
   1 F= 0.21092856E+02 E0= 0.21092856E+02  d E =-.566897E-38

Electric field gradients (V/A^2)
---------------------------------------------------------------------
 ion       V_xx      V_yy      V_zz      V_xy      V_xz      V_yz
---------------------------------------------------------------------
   1      -1.982     0.022     1.959     1.174    -1.556    -2.148
   2      -1.867    -0.759     2.626     0.356    -2.166    -3.148
   3       3.919    -5.568     1.649    21.570   -25.510    -6.621
   4     -14.105    15.903    -1.799    14.760    14.481   -18.009
   5      34.738   -15.465   -19.272     6.976     3.679    -8.362
   6       8.035    -7.114    -0.921    17.549   -26.972    -3.156
   7     -12.562    15.205    -2.644    13.926    15.122   -18.157
   8      33.715   -15.376   -18.339     7.032     5.380    -7.055
   9     123.816   -59.770   -64.046   -22.024    -5.138   -13.734
  10     -36.926   -14.940    51.867   -36.139   -48.158    71.695
  11     -18.715    45.329   -26.613    22.727    -0.624    -0.701
  12     -50.074   112.292   -62.218    33.254     7.035     7.415
  13      -7.410   -43.436    50.846    23.397    -1.703   -98.194
  14     -43.300   -25.655    68.955   -28.608    37.816   -56.170
  15      -7.602    11.072    -3.470    27.132    24.915    29.194
  16      12.234   -17.750     5.516    42.100    63.226    52.920
  17       4.938     8.547   -13.485   -35.740   -20.618    16.601
  18      53.845   -29.362   -24.484     3.288     0.338     0.194
  19      53.448   -29.042   -24.406     2.391     2.869     0.280
  20      -9.265    -1.914    11.179   -56.195    57.959   -63.925
  21     -21.281    45.806   -24.525    23.511    -0.314    -1.802
  22      21.532   -10.869   -10.664    27.212   -29.272   -16.505
  23     -19.003   -11.634    30.637   -12.392   -23.882    32.669
  24     -42.872   -14.124    56.995   -33.925   -57.389    73.125
  25      -0.606    34.469   -33.862   -69.164   -24.472    45.671
  26      64.492    43.270  -107.761    56.059     3.780    11.716
  27     121.789   -61.043   -60.746   -22.795   -13.835   -10.418
  28     -16.211   -10.627    26.838   -14.956    23.886   -32.027
  29     -39.945   -16.156    56.102   -32.505   -45.643    73.150
  30     -21.045    49.458   -28.413    22.535     0.248     1.047
  31     -50.344   111.595   -61.251    33.574     8.160     3.831
  32      -2.465   -53.291    55.756    15.398   -11.164   -94.963
  33     -18.281   -20.822    39.103   -11.306    22.226   -34.052
  34     -36.933   -28.551    65.484   -29.934    42.623   -56.806
  35       6.305    -3.126    -3.179    46.031    57.403    56.359
  36       3.001    18.451   -21.453   -36.111   -14.516    15.771
  37      56.841   -30.114   -26.727     2.160    -0.742     0.213
  38     -19.058   -20.437    39.496   -40.645    59.484   -64.742
  39     -18.100    -8.223    26.322   -17.664    21.471   -29.956
  40     -19.984    45.830   -25.846    24.532    -0.729    -0.898
  41      22.409   -17.143    -5.266    21.382   -33.084   -14.101
  42     -43.698   -14.039    57.737   -33.821   -55.100    73.178
  43       3.345    47.868   -51.212   -71.529   -13.183    33.448
  44      64.140    42.961  -107.101    55.660     9.805    16.479
  45      -4.753    -3.738     8.491    -4.243    -1.279    -0.677
  46      -7.163    -4.509    11.673    -2.998    -0.572     1.912
  47     -10.002    -1.299    11.302    -8.338     6.218   -12.058
  48       1.352    -1.081    -0.271     1.083    -0.306    -1.530
  49       3.090    -6.302     3.213    -0.591    -3.926     6.507
  50      -4.955     0.769     4.186    -0.405     8.855    -2.184
  51     -44.425   -29.824    74.249   -34.867    53.355   -76.185
  52     -46.398   -24.511    70.908   -39.894   -59.886    76.545
  53     -38.669   -33.716    72.385   -58.893    61.927   -84.149
  54     -43.671   -22.955    66.626   -46.353    60.103   -77.458
  55     -47.294   -26.501    73.794   -37.265   -61.941    78.249
  56     -18.892    39.333   -20.441    71.705    57.497    73.875
  57     137.948   -74.098   -63.850     3.940     3.712     0.174
  58     -44.268   -22.561    66.829   -36.354   -61.718    82.384
```

At Br3, atom 53 of the table, the tensor's principal values are -57.44, -98.76 and 156.20 V/Å². As 1 V/Å² is 10²⁰ V/m², Vzz = 15.620×10²¹ V/m², and η = |-5.744 − (-9.876)|/15.620 = 0.26. Its coupling is C_Q = eQVzz/h = 0.02418 × (308.7) × (15.620) = 116.590 MHz.

| Site | Atoms | Vzz (10²¹ V/m²) | η |
| --- | --- | --- | --- |
| Na1 | 1 | +0.428 ± 0.030 | 0.48 ± 0.16 |
| Na2 | 1 | +0.546 ± 0.035 | 0.29 ± 0.02 |
| Al1 | 1 | +3.778 ± 0.024 | 0.53 ± <0.01 |
| Al2 | 1 | -3.363 ± 0.023 | 0.65 ± <0.01 |
| Al3 | 1 | +3.562 ± 0.019 | 0.50 ± <0.01 |
| Al4 | 1 | +3.630 ± 0.023 | 0.55 ± <0.01 |
| Al5 | 1 | -3.338 ± 0.020 | 0.61 ± <0.01 |
| Al6 | 1 | +3.488 ± 0.019 | 0.44 ± <0.01 |
| Cl1 | 1 | +12.885 ± 0.236 | 0.23 ± 0.01 |
| Cl2 | 1 | +12.307 ± 0.260 | 0.06 ± 0.01 |
| Cl3 | 1 | +5.353 ± 0.095 | 0.02 ± <0.01 |
| Cl4 | 1 | +12.209 ± 0.284 | 0.11 ± <0.01 |
| Cl5 | 1 | +11.698 ± 0.274 | 0.92 ± 0.01 |
| Cl6 | 1 | +11.190 ± 0.267 | 0.18 ± <0.01 |
| Cl7 | 1 | +5.590 ± 0.056 | 0.12 ± 0.02 |
| Cl8 | 1 | +10.995 ± 0.195 | 0.15 ± <0.01 |
| Cl9 | 1 | +5.367 ± 0.075 | 0.18 ± 0.03 |
| Cl10 | 1 | +5.460 ± 0.062 | 0.10 ± 0.01 |
| Cl11 | 1 | +5.443 ± 0.081 | 0.08 ± 0.01 |
| Cl12 | 1 | +12.274 ± 0.327 | 0.04 ± <0.01 |
| Cl13 | 1 | +5.410 ± 0.083 | 0.09 ± 0.01 |
| Cl14 | 1 | +5.459 ± 0.022 | 0.03 ± <0.01 |
| Cl15 | 1 | +5.873 ± 0.090 | 0.02 ± <0.01 |
| Cl16 | 1 | +13.107 ± 0.242 | 0.07 ± <0.01 |
| Cl17 | 1 | +10.911 ± 0.223 | 0.16 ± 0.01 |
| Cl18 | 1 | +11.442 ± 0.300 | 0.96 ± 0.01 |
| Cl19 | 1 | +12.796 ± 0.253 | 0.21 ± 0.01 |
| Cl20 | 1 | +5.693 ± 0.076 | 0.06 ± 0.01 |
| Cl21 | 1 | +12.383 ± 0.283 | 0.05 ± 0.01 |
| Cl22 | 1 | +5.706 ± 0.100 | 0.02 ± 0.01 |
| Cl23 | 1 | +12.144 ± 0.300 | 0.13 ± <0.01 |
| Cl24 | 1 | +11.604 ± 0.269 | 0.93 ± 0.01 |
| Cl25 | 1 | +6.392 ± 0.171 | 0.17 ± <0.01 |
| Cl26 | 1 | +11.325 ± 0.309 | 0.15 ± <0.01 |
| Cl27 | 1 | +10.887 ± 0.218 | 0.17 ± <0.01 |
| Cl28 | 1 | +5.451 ± 0.077 | 0.05 ± 0.01 |
| Cl29 | 1 | +5.782 ± 0.092 | 0.04 ± 0.02 |
| Cl30 | 1 | +12.195 ± 0.340 | 0.06 ± <0.01 |
| Cl31 | 1 | +5.480 ± 0.071 | 0.17 ± <0.01 |
| Cl32 | 1 | +5.470 ± 0.072 | 0.05 ± 0.01 |
| Cl33 | 1 | +5.410 ± 0.040 | 0.01 ± 0.01 |
| Cl34 | 1 | +13.057 ± 0.284 | 0.06 ± 0.01 |
| Cl35 | 1 | +11.035 ± 0.223 | 0.19 ± <0.01 |
| Cl36 | 1 | +11.464 ± 0.293 | 0.96 ± 0.01 |
| Ti1 | 1 | -0.906 ± 0.043 | 0.99 ± 0.01 |
| Ti2 | 1 | +1.232 ± 0.038 | 0.54 ± 0.01 |
| Ti3 | 1 | +2.208 ± 0.049 | 0.40 ± <0.01 |
| Ti4 | 1 | -0.244 ± 0.005 | 0.77 ± 0.01 |
| Ti5 | 1 | -1.021 ± 0.048 | 0.85 ± <0.01 |
| Ti6 | 1 | -1.074 ± 0.033 | 0.91 ± 0.02 |
| Br1 | 1 | +13.756 ± 0.084 | 0.09 ± <0.01 |
| Br2 | 1 | +14.075 ± 0.014 | 0.12 ± 0.03 |
| Br3 | 1 | +15.620 ± 0.165 | 0.26 ± <0.01 |
| Br4 | 1 | +14.194 ± 0.005 | 0.14 ± <0.01 |
| Br5 | 1 | +14.339 ± 0.049 | 0.08 ± 0.02 |
| Br6 | 1 | +14.180 ± 0.028 | 0.08 ± 0.01 |
| Br7 | 1 | +13.811 ± 0.002 | 0.08 ± 0.01 |
| Br8 | 1 | +14.309 ± 0.013 | 0.00 ± <0.01 |

| Site | Nucleus | C_Q (MHz) | Lines with no applied or hyperfine field (MHz) |
| --- | --- | --- | --- |
| Na1 | ²³Na | +1.08 ± 0.07 | 0.56 |
| Na2 | ²³Na | +1.37 ± 0.09 | 0.70 |
| Al1 | ²⁷Al | +13.39 ± 0.09 | 2.54, 3.83 |
| Al2 | ²⁷Al | -11.92 ± 0.08 | 2.47, 3.34 |
| Al3 | ²⁷Al | +12.63 ± 0.07 | 2.35, 3.63 |
| Al4 | ²⁷Al | +12.87 ± 0.08 | 2.49, 3.66 |
| Al5 | ²⁷Al | -11.83 ± 0.07 | 2.38, 3.34 |
| Al6 | ²⁷Al | +12.36 ± 0.07 | 2.22, 3.58 |
| Cl1 | ³⁵Cl | -25.45 ± 0.47 | 12.84 |
| Cl2 | ³⁵Cl | -24.31 ± 0.51 | 12.16 |
| Cl3 | ³⁵Cl | -10.58 ± 0.19 | 5.29 |
| Cl4 | ³⁵Cl | -24.12 ± 0.56 | 12.08 |
| Cl5 | ³⁵Cl | -23.11 ± 0.54 | 13.07 |
| Cl6 | ³⁵Cl | -22.11 ± 0.53 | 11.12 |
| Cl7 | ³⁵Cl | -11.04 ± 0.11 | 5.54 |
| Cl8 | ³⁵Cl | -21.72 ± 0.38 | 10.90 |
| Cl9 | ³⁵Cl | -10.60 ± 0.15 | 5.33 |
| Cl10 | ³⁵Cl | -10.79 ± 0.12 | 5.40 |
| Cl11 | ³⁵Cl | -10.75 ± 0.16 | 5.38 |
| Cl12 | ³⁵Cl | -24.25 ± 0.65 | 12.13 |
| Cl13 | ³⁵Cl | -10.69 ± 0.16 | 5.35 |
| Cl14 | ³⁵Cl | -10.78 ± 0.04 | 5.39 |
| Cl15 | ³⁵Cl | -11.60 ± 0.18 | 5.80 |
| Cl16 | ³⁵Cl | -25.89 ± 0.48 | 12.96 |
| Cl17 | ³⁵Cl | -21.55 ± 0.44 | 10.82 |
| Cl18 | ³⁵Cl | -22.60 ± 0.59 | 12.92 |
| Cl19 | ³⁵Cl | -25.28 ± 0.50 | 12.73 |
| Cl20 | ³⁵Cl | -11.25 ± 0.15 | 5.63 |
| Cl21 | ³⁵Cl | -24.46 ± 0.56 | 12.24 |
| Cl22 | ³⁵Cl | -11.27 ± 0.20 | 5.64 |
| Cl23 | ³⁵Cl | -23.99 ± 0.59 | 12.03 |
| Cl24 | ³⁵Cl | -22.92 ± 0.53 | 13.02 |
| Cl25 | ³⁵Cl | -12.63 ± 0.34 | 6.34 |
| Cl26 | ³⁵Cl | -22.37 ± 0.61 | 11.23 |
| Cl27 | ³⁵Cl | -21.51 ± 0.43 | 10.81 |
| Cl28 | ³⁵Cl | -10.77 ± 0.15 | 5.39 |
| Cl29 | ³⁵Cl | -11.42 ± 0.18 | 5.71 |
| Cl30 | ³⁵Cl | -24.09 ± 0.67 | 12.05 |
| Cl31 | ³⁵Cl | -10.82 ± 0.14 | 5.44 |
| Cl32 | ³⁵Cl | -10.81 ± 0.14 | 5.41 |
| Cl33 | ³⁵Cl | -10.69 ± 0.08 | 5.34 |
| Cl34 | ³⁵Cl | -25.79 ± 0.56 | 12.90 |
| Cl35 | ³⁵Cl | -21.80 ± 0.44 | 10.96 |
| Cl36 | ³⁵Cl | -22.65 ± 0.58 | 12.95 |
| Ti1 | ⁴⁹Ti | -5.41 ± 0.25 | 1.03, 0.73, 1.04 |
| Ti2 | ⁴⁹Ti | +7.36 ± 0.23 | 0.92, 0.97, 1.53 |
| Ti3 | ⁴⁹Ti | +13.19 ± 0.29 | 1.37, 1.77, 2.78 |
| Ti4 | ⁴⁹Ti | -1.46 ± 0.03 | 0.23, 0.19, 0.29 |
| Ti5 | ⁴⁹Ti | -6.10 ± 0.28 | 1.03, 0.80, 1.21 |
| Ti6 | ⁴⁹Ti | -6.41 ± 0.20 | 1.14, 0.85, 1.25 |
| Br1 | ⁷⁹Br | +102.7 ± 0.6 | 51.4 |
| Br2 | ⁷⁹Br | +105.1 ± 0.1 | 52.7 |
| Br3 | ⁷⁹Br | +116.6 ± 1.2 | 59.0 |
| Br4 | ⁷⁹Br | +105.9 ± <0.1 | 53.1 |
| Br5 | ⁷⁹Br | +107.0 ± 0.4 | 53.6 |
| Br6 | ⁷⁹Br | +105.8 ± 0.2 | 53.0 |
| Br7 | ⁷⁹Br | +103.1 ± <0.1 | 51.6 |
| Br8 | ⁷⁹Br | +106.8 ± 0.1 | 53.4 |

### TiCl4, a competing phase

Within 0.02 Å its space group is C2/c, and its cell of 10 atoms has these vectors in Å, which fix x, y and z: a₁ = (-0.0486, 0.0000, 5.9334); a₂ = (5.7765, -3.5580, 0.0004); a₃ = (5.7765, 3.5580, 0.0004). Each atom's number in VASP's tables for this cell (a supercell has its own), its site and its fractional coordinates are:

```
  1 Cl1   0.42902 0.50479 0.72320
  2 Cl1   0.07098 0.27680 0.49521
  3 Cl1   0.57098 0.49521 0.27680
  4 Cl1   0.92902 0.72321 0.50479
  5 Cl2   0.10192 0.73769 0.01590
  6 Cl2   0.39808 0.98410 0.26231
  7 Cl2   0.89808 0.26231 0.98410
  8 Cl2   0.60192 0.01590 0.73769
  9 Ti1   0.25000 0.66324 0.33676
 10 Ti1   0.75000 0.33676 0.66324
```

(This table is printed above, under “NMR shieldings of NaTi3Al3Br4Cl18, polymorph F1”.)

The main run is in r²SCAN, on a 4×4×4 mesh of k-points. Its settings, its last cycles and its gradients are:

```
ENCUT = 600
LASPH = True
EDIFF = 2e-06
ISMEAR = 0
SIGMA = 0.03
METAGGA = R2SCAN
LEFG = True

       N       E                     dE             d eps       ncg     rms          rms(c)
DAV:   7    -0.968464232229E+02   -0.21701E-04   -0.23161E-04  4248   0.203E-01    0.309E-02
DAV:   8    -0.968464207099E+02    0.25130E-05   -0.13684E-05  2840   0.854E-02    0.852E-03
DAV:   9    -0.968464205796E+02    0.13034E-06   -0.26492E-06  1776   0.295E-02
   1 F= -.96846421E+02 E0= -.96846421E+02  d E =-.154051E-45

Electric field gradients (V/A^2)
---------------------------------------------------------------------
 ion       V_xx      V_yy      V_zz      V_xy      V_xz      V_yz
---------------------------------------------------------------------
   1     -12.017   -23.929    35.946    32.564   -37.584    46.117
   2     -12.017   -23.929    35.946   -32.564   -37.584   -46.117
   3     -12.017   -23.929    35.946    32.564   -37.584    46.117
   4     -12.017   -23.929    35.946   -32.564   -37.584   -46.117
   5       1.273     4.233    -5.506    40.904    11.821    27.177
   6       1.273     4.233    -5.506   -40.904    11.821   -27.177
   7       1.273     4.233    -5.506    40.904    11.821    27.177
   8       1.273     4.233    -5.506   -40.904    11.821   -27.177
   9     -13.338     8.701     4.637    -0.000    -6.303     0.000
  10     -13.338     8.701     4.637    -0.000    -6.303     0.000
```

For an error bar it is repeated in LAK, on a 4×4×4 mesh of k-points. Its settings, its last cycles and its gradients are:

```
ENCUT = 600
LASPH = True
EDIFF = 2e-06
ISMEAR = 0
SIGMA = 0.03
METAGGA = LAK
LEFG = True

       N       E                     dE             d eps       ncg     rms          rms(c)
DAV:   8    -0.204655600873E+02    0.14985E-04   -0.78021E-05  3664   0.762E-02    0.384E-02
DAV:   9    -0.204655573878E+02    0.26995E-05   -0.27636E-05  3384   0.105E-01    0.144E-02
DAV:  10    -0.204655554532E+02    0.19346E-05   -0.27685E-06  1768   0.548E-02
   1 F= -.20465555E+02 E0= -.20465555E+02  d E =-.173307E-44

Electric field gradients (V/A^2)
---------------------------------------------------------------------
 ion       V_xx      V_yy      V_zz      V_xy      V_xz      V_yz
---------------------------------------------------------------------
   1     -11.239   -23.582    34.821    31.065   -37.590    45.098
   2     -11.239   -23.582    34.821   -31.065   -37.590   -45.098
   3     -11.239   -23.582    34.821    31.065   -37.590    45.098
   4     -11.239   -23.582    34.821   -31.065   -37.590   -45.098
   5       1.922     4.609    -6.530    42.280    13.089    27.700
   6       1.922     4.609    -6.530   -42.280    13.089   -27.700
   7       1.922     4.609    -6.530    42.280    13.089    27.700
   8       1.922     4.609    -6.530   -42.280    13.089   -27.700
   9     -13.239     9.392     3.847     0.000    -5.297     0.000
  10     -13.239     9.392     3.847     0.000    -5.297     0.000
```

At Ti1, atom 9 of the table, the tensor's principal values are 6.63, 8.70 and -15.33 V/Å². As 1 V/Å² is 10²⁰ V/m², Vzz = -1.533×10²¹ V/m², and η = |0.663 − (0.870)|/1.533 = 0.14. Its coupling is C_Q = eQVzz/h = 0.02418 × (247) × (-1.533) = -9.154 MHz.

| Site | Atoms | Vzz (10²¹ V/m²) | η |
| --- | --- | --- | --- |
| Cl1 | 4 | -8.127 ± 0.198 | 0.63 ± 0.01 |
| Cl2 | 4 | +5.638 ± 0.229 | 0.49 ± 0.04 |
| Ti1 | 2 | -1.533 ± 0.058 | 0.14 ± 0.14 |

| Site | Nucleus | C_Q (MHz) | Lines with no applied or hyperfine field (MHz) |
| --- | --- | --- | --- |
| Cl1 | ³⁵Cl | +16.05 ± 0.39 | 8.54 |
| Cl2 | ³⁵Cl | -11.14 ± 0.45 | 5.79 |
| Ti1 | ⁴⁹Ti | -9.15 ± 0.35 | 0.70, 1.29, 1.96 |

### AlCl3, a competing phase

Within 0.02 Å its space group is C2/m, and its cell of 8 atoms has these vectors in Å, which fix x, y and z: a₁ = (2.9585, -5.1211, -0.0032); a₂ = (2.9585, 5.1211, -0.0032); a₃ = (-1.9209, 0.0000, 5.8078). Each atom's number in VASP's tables for this cell (a supercell has its own), its site and its fractional coordinates are:

```
  1 Al1   0.83347 0.16653 0.50000
  2 Al1   0.16653 0.83347 0.50000
  3 Cl1   0.78329 0.78329 0.27069
  4 Cl1   0.21671 0.21671 0.72931
  5 Cl2   0.57396 0.93029 0.72724
  6 Cl2   0.06971 0.42604 0.27276
  7 Cl2   0.42604 0.06971 0.27276
  8 Cl2   0.93029 0.57396 0.72724
```

(This table is printed above, under “NMR shieldings of NaTi3Al3Br4Cl18, polymorph F1”.)

The main run is in r²SCAN, on a 5×5×4 mesh of k-points. Its settings, its last cycles and its gradients are:

```
ENCUT = 600
LASPH = True
EDIFF = 1.6e-06
ISMEAR = 0
SIGMA = 0.03
METAGGA = R2SCAN
LEFG = True

       N       E                     dE             d eps       ncg     rms          rms(c)
DAV:   8    -0.639045818628E+02   -0.33996E-05   -0.57243E-07  1848   0.518E-03    0.977E-03
DAV:   9    -0.639045799003E+02    0.19625E-05   -0.24158E-07  1792   0.320E-03    0.245E-03
DAV:  10    -0.639045801641E+02   -0.26385E-06   -0.41774E-08  1792   0.135E-03
   1 F= -.63904580E+02 E0= -.63904580E+02  d E =-.173285E-15

Electric field gradients (V/A^2)
---------------------------------------------------------------------
 ion       V_xx      V_yy      V_zz      V_xy      V_xz      V_yz
---------------------------------------------------------------------
   1      -0.387    -0.389     0.776    -0.000     0.054     0.000
   2      -0.387    -0.389     0.776     0.000     0.054     0.000
   3     -75.284    89.028   -13.743    -0.000    61.453    -0.000
   4     -75.284    89.028   -13.743    -0.000    61.453     0.000
   5      48.816   -32.721   -16.095   -71.225   -30.964   -52.670
   6      48.816   -32.721   -16.095    71.225   -30.964    52.670
   7      48.816   -32.721   -16.095   -71.225   -30.964   -52.670
   8      48.816   -32.721   -16.095    71.225   -30.964    52.670
```

For an error bar it is repeated in LAK, on a 5×5×4 mesh of k-points. Its settings, its last cycles and its gradients are:

```
ENCUT = 600
LASPH = True
EDIFF = 1.6e-06
ISMEAR = 0
SIGMA = 0.03
METAGGA = LAK
LEFG = True

       N       E                     dE             d eps       ncg     rms          rms(c)
DAV:   7    -0.160331314414E+02    0.53524E-05   -0.63781E-05  2576   0.584E-02    0.319E-02
DAV:   8    -0.160331355469E+02   -0.41055E-05   -0.25130E-06  1840   0.134E-02    0.463E-03
DAV:   9    -0.160331359820E+02   -0.43514E-06   -0.17671E-06  1808   0.800E-03
   1 F= -.16033136E+02 E0= -.16033136E+02  d E =-.277497E-21

Electric field gradients (V/A^2)
---------------------------------------------------------------------
 ion       V_xx      V_yy      V_zz      V_xy      V_xz      V_yz
---------------------------------------------------------------------
   1      -0.441    -0.450     0.890     0.000     0.050     0.000
   2      -0.441    -0.450     0.890     0.000     0.050     0.000
   3     -74.281    86.750   -12.470    -0.000    60.784     0.000
   4     -74.281    86.750   -12.470    -0.000    60.784     0.000
   5      47.413   -32.478   -14.936   -69.753   -30.631   -52.122
   6      47.413   -32.478   -14.936    69.753   -30.631    52.122
   7      47.413   -32.478   -14.936   -69.753   -30.631   -52.122
   8      47.413   -32.478   -14.936    69.753   -30.631    52.122
```

At Cl1, atom 3 of the table, the tensor's principal values are 24.21, 89.03 and -113.24 V/Å². As 1 V/Å² is 10²⁰ V/m², Vzz = -11.324×10²¹ V/m², and η = |2.421 − (8.903)|/11.324 = 0.57. Its coupling is C_Q = eQVzz/h = 0.02418 × (-81.7) × (-11.324) = 22.370 MHz.

| Site | Atoms | Vzz (10²¹ V/m²) | η |
| --- | --- | --- | --- |
| Al1 | 2 | +0.078 ± 0.011 | 0.00 ± 0.01 |
| Cl1 | 2 | -11.324 ± 0.167 | 0.57 ± 0.02 |
| Cl2 | 4 | -11.267 ± 0.170 | 0.60 ± 0.02 |

| Site | Nucleus | C_Q (MHz) | Lines with no applied or hyperfine field (MHz) |
| --- | --- | --- | --- |
| Al1 | ²⁷Al | +0.276 ± 0.040 | 0.041, 0.083 |
| Cl1 | ³⁵Cl | +22.37 ± 0.33 | 11.78 |
| Cl2 | ³⁵Cl | +22.26 ± 0.34 | 11.78 |

### TiBr4, a competing phase

Within 0.02 Å its space group is C2/c, and its cell of 10 atoms has these vectors in Å, which fix x, y and z: a₁ = (-0.0552, 0.0000, 6.3126); a₂ = (6.1331, -3.7678, -0.0026); a₃ = (6.1331, 3.7678, -0.0026). Each atom's number in VASP's tables for this cell (a supercell has its own), its site and its fractional coordinates are:

```
  1 Ti1   0.25000 0.66185 0.33815
  2 Ti1   0.75000 0.33814 0.66185
  3 Br1   0.42741 0.50427 0.72637
  4 Br1   0.07259 0.27363 0.49573
  5 Br1   0.57259 0.49573 0.27363
  6 Br1   0.92741 0.72637 0.50427
  7 Br2   0.10125 0.73885 0.01255
  8 Br2   0.39875 0.98745 0.26115
  9 Br2   0.89875 0.26115 0.98745
 10 Br2   0.60125 0.01255 0.73885
```

(This table is printed above, under “NMR shieldings of NaTi3Al3Br4Cl18, polymorph F1”.)

The main run is in r²SCAN, on a 4×4×4 mesh of k-points. Its settings, its last cycles and its gradients are:

```
ENCUT = 600
LASPH = True
EDIFF = 2e-06
ISMEAR = 0
SIGMA = 0.03
METAGGA = R2SCAN
LEFG = True

       N       E                     dE             d eps       ncg     rms          rms(c)
DAV:  11    -0.149952321755E+03   -0.53366E-07   -0.17001E-04  3224   0.636E-02    0.192E-02
DAV:  12    -0.149952313862E+03    0.78935E-05   -0.12666E-05  2640   0.629E-02    0.582E-03
DAV:  13    -0.149952314029E+03   -0.16686E-06   -0.19432E-06  1794   0.341E-02
   1 F= -.14995231E+03 E0= -.14995231E+03  d E =-.518448E-14

Electric field gradients (V/A^2)
---------------------------------------------------------------------
 ion       V_xx      V_yy      V_zz      V_xy      V_xz      V_yz
---------------------------------------------------------------------
   1     -11.793     6.730     5.063     0.000    -5.307    -0.000
   2     -11.793     6.730     5.063     0.000    -5.307    -0.000
   3     -22.783   -56.131    78.914    78.612   -86.726    99.750
   4     -22.783   -56.131    78.914   -78.612   -86.726   -99.750
   5     -22.783   -56.131    78.914    78.612   -86.726    99.750
   6     -22.783   -56.131    78.914   -78.612   -86.726   -99.750
   7       3.735    11.079   -14.814    97.610    29.803    64.970
   8       3.735    11.079   -14.814   -97.610    29.803   -64.970
   9       3.735    11.079   -14.814    97.610    29.803    64.970
  10       3.735    11.079   -14.814   -97.610    29.803   -64.970
```

For an error bar it is repeated in LAK, on a 4×4×4 mesh of k-points. Its settings, its last cycles and its gradients are:

```
ENCUT = 600
LASPH = True
EDIFF = 2e-06
ISMEAR = 0
SIGMA = 0.03
METAGGA = LAK
LEFG = True

       N       E                     dE             d eps       ncg     rms          rms(c)
DAV:  11     0.119717718016E+03   -0.13044E-04   -0.38963E-05  3816   0.685E-02    0.159E-02
DAV:  12     0.119717723254E+03    0.52375E-05   -0.61088E-06  2448   0.794E-02    0.369E-03
DAV:  13     0.119717723720E+03    0.46563E-06   -0.33457E-06  1706   0.231E-02
   1 F= 0.11971772E+03 E0= 0.11971772E+03  d E =-.544682E-21

Electric field gradients (V/A^2)
---------------------------------------------------------------------
 ion       V_xx      V_yy      V_zz      V_xy      V_xz      V_yz
---------------------------------------------------------------------
   1     -11.781     7.228     4.553    -0.000    -4.382    -0.000
   2     -11.781     7.228     4.553    -0.000    -4.382    -0.000
   3     -21.821   -56.347    78.168    76.844   -87.700    99.845
   4     -21.821   -56.347    78.168   -76.844   -87.700   -99.845
   5     -21.821   -56.347    78.168    76.844   -87.700    99.845
   6     -21.821   -56.347    78.168   -76.844   -87.700   -99.845
   7       4.615    11.938   -16.553   101.033    32.126    66.515
   8       4.615    11.938   -16.553  -101.033    32.126   -66.515
   9       4.615    11.938   -16.553   101.033    32.126    66.515
  10       4.615    11.938   -16.553  -101.033    32.126   -66.515
```

At Br1, atom 3 of the table, the tensor's principal values are 40.76, 145.01 and -185.77 V/Å². As 1 V/Å² is 10²⁰ V/m², Vzz = -18.577×10²¹ V/m², and η = |4.076 − (14.501)|/18.577 = 0.56. Its coupling is C_Q = eQVzz/h = 0.02418 × (308.7) × (-18.577) = -138.665 MHz.

| Site | Atoms | Vzz (10²¹ V/m²) | η |
| --- | --- | --- | --- |
| Ti1 | 2 | -1.332 ± 0.044 | 0.01 ± 0.11 |
| Br1 | 4 | -18.577 ± 0.089 | 0.56 ± 0.01 |
| Br2 | 4 | +13.581 ± 0.527 | 0.46 ± 0.02 |

| Site | Nucleus | C_Q (MHz) | Lines with no applied or hyperfine field (MHz) |
| --- | --- | --- | --- |
| Ti1 | ⁴⁹Ti | -7.96 ± 0.26 | 0.57, 1.14, 1.71 |
| Br1 | ⁷⁹Br | -138.7 ± 0.7 | 72.9 |
| Br2 | ⁷⁹Br | +101.4 ± 3.9 | 52.5 |

### Pictures

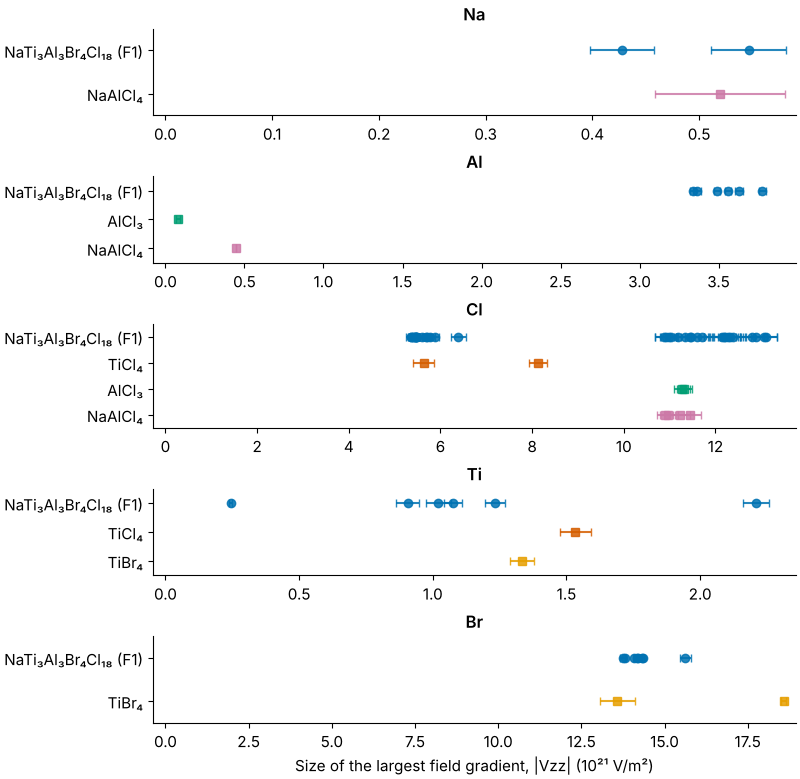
The size of the largest principal field gradient, |Vzz|, at each site of NaTi3Al3Br4Cl18 (F1), as circles, and of its competing phases, as squares, in VASP's r²SCAN. A bar is the change to LAK. Each element has its own scale.

### Wall times

Each is the whole time from the start to the converged result. Like runs can differ several times over from one machine to another.

```
VASP, r²SCAN, field gradients, NaTi3Al3Br4Cl18 (F1-1070), 58 atoms, 600 eV, 3×2×2 k-points: 27.7 min on 16 virtual CPU cores (AMD EPYC)
VASP, LAK, field gradients, NaTi3Al3Br4Cl18 (F1-1070), 58 atoms, 600 eV, 3×2×2 k-points: 24.1 min on 16 virtual CPU cores (AMD EPYC)
VASP, r²SCAN, field gradients, TiCl4, 10 atoms, 600 eV, 4×4×4 k-points: 1.1 min on 16 virtual CPU cores (Intel(R) Xeon(R) Processor)
VASP, LAK, field gradients, TiCl4, 10 atoms, 600 eV, 4×4×4 k-points: 1.4 min on 16 virtual CPU cores (AMD EPYC)
VASP, r²SCAN, field gradients, AlCl3, 8 atoms, 600 eV, 5×5×4 k-points: 0.77 min on 16 virtual CPU cores (Intel(R) Xeon(R) Processor)
VASP, LAK, field gradients, AlCl3, 8 atoms, 600 eV, 5×5×4 k-points: 0.80 min on 16 virtual CPU cores (AMD EPYC)
VASP, r²SCAN, field gradients, TiBr4, 10 atoms, 600 eV, 4×4×4 k-points: 2.7 min on 16 virtual CPU cores (AMD EPYC)
VASP, LAK, field gradients, TiBr4, 10 atoms, 600 eV, 4×4×4 k-points: 2.2 min on 16 virtual CPU cores (AMD EPYC)
```

Further known sources of error: the PAW files or their frozen cores.

## Core-level photoemission of NaTi3Al3Br4Cl18, polymorph F1

A core electron's binding energy is the cost of taking it out, and has two parts. The first is the depth of its level in the ground state, which follows the electrostatic potential at the atom. The second is the energy that the other electrons gain as they screen the hole. The second's change between crystals can outweigh the first's, so both are calculated. What the hole adds to the depth is E(hole) − E(ground) + the level in that supercell + the images' correction, or in a metal less the Fermi level in place of that correction. Softer PAW files move the zero of all levels, so a supercell's level differs from that in the crystal's own cell.

The depths come from the crystal's own cell, in r²SCAN at a cutoff of 500 eV, on the structure that r²SCAN+rVV10 relaxed. They are repeated in LAK, a meta-GGA of another design, for an error bar. A level includes exchange and correlation, and feels the potential over its own shell, so its shifts differ from shell to shell, and from those of the electrostatic potential at the core. The holes are made one at a time in supercells, in the same functional at 450 eV with the atoms held, and with softer PAW files for the atoms that only screen. They are made on sites that are picked to differ in depth and in neighbours, and each other site takes the screening of the one that is most like it in both.

Every energy with a hole holds a constant of that atom's PAW file, so the sums below aren't binding energies, and only their differences between crystals or sites have meaning. Each crystal's energies are counted from its own valence top, or from its Fermi level if it has no gap. A spectrometer counts from the Fermi level, whose place in a gap depends on the sample, so a measurement would shift all of one insulator's lines together, and their spacings are the safer test. Spin–orbit partners, multiplets and satellites aren't calculated.

Ordering of polymorph F1: F1-1070, P1, 58 atoms, standing for orderings with 47% of the polymorph's weight at 300 K.

They made up the lowest mixture of competing phases at 0 K in the learned potential of the structure search. DFT may favour another mixture, so a sample that split could hold other phases, with other spectra.

### NaTi3Al3Br4Cl18, polymorph F1, ordering F1-1070

Within 0.02 Å its space group is P1, and its cell of 58 atoms has these vectors in Å, which fix x, y and z: a₁ = (9.2867, 0.0098, 0.0513); a₂ = (-0.5355, 12.9881, 0.0069); a₃ = (-1.0877, -1.4756, 14.4647). Each atom's number in VASP's tables for this cell (a supercell has its own), its site and its fractional coordinates are:

(This output is printed above, under “Field gradients at the nuclei of NaTi3Al3Br4Cl18, polymorph F1”.)

(This table is printed above, under “NMR shieldings of NaTi3Al3Br4Cl18, polymorph F1”.)

The ground state in r²SCAN, on a 3×2×2 mesh, where the highest filled level is at -1.4317 and the lowest empty one at 1.5580 eV. Its core levels, by atom, are:

```
       N       E                     dE             d eps       ncg     rms          rms(c)
DAV:   8    -0.562325455445E+03   -0.12155E-05   -0.55218E-05  4520   0.575E-02
   1 F= -.56232546E+03 E0= -.56232546E+03  d E =-.358399E-15

the core state eigenenergies are
   1-  1s  -1046.9550  2s    -56.1067
   2-  1s  -1046.9023  2s    -56.0545
   3-  1s  -1530.9631  2s   -110.5675  2p    -71.5217
   4-  1s  -1531.4631  2s   -111.0304  2p    -71.9855
   5-  1s  -1531.0303  2s   -110.6193  2p    -71.5739
   6-  1s  -1530.9175  2s   -110.5244  2p    -71.4786
   7-  1s  -1531.4975  2s   -111.0647  2p    -72.0198
   8-  1s  -1531.0507  2s   -110.6362  2p    -71.5909
   9-  1s  -2777.7736  2s   -255.8380  2p   -194.7246
  10-  1s  -2777.2506  2s   -255.3015  2p   -194.1894
  11-  1s  -2777.7812  2s   -255.8251  2p   -194.7139
  12-  1s  -2777.6160  2s   -255.6852  2p   -194.5714
  13-  1s  -2778.9239  2s   -256.9876  2p   -195.8743
  14-  1s  -2777.7108  2s   -255.7684  2p   -194.6556
  15-  1s  -2778.0285  2s   -256.0772  2p   -194.9655
  16-  1s  -2777.6296  2s   -255.6902  2p   -194.5772
  17-  1s  -2778.0907  2s   -256.1381  2p   -195.0266
  18-  1s  -2777.7464  2s   -255.7910  2p   -194.6797
  19-  1s  -2777.7896  2s   -255.8361  2p   -194.7247
  20-  1s  -2777.2908  2s   -255.3401  2p   -194.2281
  21-  1s  -2777.7699  2s   -255.8156  2p   -194.7042
  22-  1s  -2778.0465  2s   -256.0920  2p   -194.9806
  23-  1s  -2777.8289  2s   -255.8725  2p   -194.7613
  24-  1s  -2777.3716  2s   -255.4234  2p   -194.3112
  25-  1s  -2777.6156  2s   -255.6734  2p   -194.5606
  26-  1s  -2778.9266  2s   -256.9812  2p   -195.8687
  27-  1s  -2777.8398  2s   -255.9042  2p   -194.7908
  28-  1s  -2777.8373  2s   -255.8788  2p   -194.7678
  29-  1s  -2777.2178  2s   -255.2708  2p   -194.1585
  30-  1s  -2777.8438  2s   -255.8868  2p   -194.7756
  31-  1s  -2777.6448  2s   -255.7101  2p   -194.5966
  32-  1s  -2778.9173  2s   -256.9780  2p   -195.8650
  33-  1s  -2778.1628  2s   -256.2161  2p   -195.1039
  34-  1s  -2777.7063  2s   -255.7692  2p   -194.6559
  35-  1s  -2777.6125  2s   -255.6706  2p   -194.5578
  36-  1s  -2778.0554  2s   -256.1025  2p   -194.9910
  37-  1s  -2777.8470  2s   -255.8926  2p   -194.7813
  38-  1s  -2777.2410  2s   -255.2885  2p   -194.1767
  39-  1s  -2777.7851  2s   -255.8337  2p   -194.7221
  40-  1s  -2777.7788  2s   -255.8251  2p   -194.7137
  41-  1s  -2778.0265  2s   -256.0716  2p   -194.9603
  42-  1s  -2777.4239  2s   -255.4755  2p   -194.3633
  43-  1s  -2777.5617  2s   -255.6234  2p   -194.5103
  44-  1s  -2778.9206  2s   -256.9758  2p   -195.8632
  45-  1s  -4909.3851  2s   -546.7937  2p   -454.6789
  46-  1s  -4909.3666  2s   -546.7752  2p   -454.6604
  47-  1s  -4909.7475  2s   -547.1841  2p   -455.0673
  48-  1s  -4909.5077  2s   -546.9722  2p   -454.8531
  49-  1s  -4909.3762  2s   -546.7836  2p   -454.6689
  50-  1s  -4909.7182  2s   -547.1515  2p   -455.0349
  51-  1s -13387.1611  2s  -1752.6737  2p  -1549.6813  3s   -242.8145  3p   -177.4642
       3d    -68.8812
  52-  1s -13387.1740  2s  -1752.6905  2p  -1549.6976  3s   -242.8382  3p   -177.4880
       3d    -68.9057
  53-  1s -13387.5425  2s  -1753.0603  2p  -1550.0672  3s   -243.2085  3p   -177.8583
       3d    -69.2761
  54-  1s -13387.1382  2s  -1752.6551  2p  -1549.6621  3s   -242.8033  3p   -177.4531
       3d    -68.8709
  55-  1s -13387.1955  2s  -1752.7121  2p  -1549.7191  3s   -242.8596  3p   -177.5094
       3d    -68.9270
  56-  1s -13387.3907  2s  -1752.9053  2p  -1549.9126  3s   -243.0505  3p   -177.7002
       3d    -69.1176
  57-  1s -13387.1320  2s  -1752.6475  2p  -1549.6547  3s   -242.7940  3p   -177.4439
       3d    -68.8614
  58-  1s -13387.1521  2s  -1752.6670  2p  -1549.6743  3s   -242.8114  3p   -177.4611
       3d    -68.8785
```

The ground state in LAK, on a 3×2×2 mesh, where the highest filled level is at -1.4593 and the lowest empty one at 1.6310 eV. Its core levels, by atom, are:

```
       N       E                     dE             d eps       ncg     rms          rms(c)
DAV:  10     0.214198673247E+02   -0.10982E-04   -0.53760E-05  3888   0.290E-02
   1 F= 0.21419867E+02 E0= 0.21419867E+02  d E =-.132083E-10

the core state eigenenergies are
   1-  1s  -1048.5740  2s    -57.7353
   2-  1s  -1048.5154  2s    -57.6776
   3-  1s  -1533.3472  2s   -112.5193  2p    -73.0709
   4-  1s  -1533.8417  2s   -112.9800  2p    -73.5317
   5-  1s  -1533.4095  2s   -112.5664  2p    -73.1182
   6-  1s  -1533.3019  2s   -112.4760  2p    -73.0276
   7-  1s  -1533.8813  2s   -113.0187  2p    -73.5705
   8-  1s  -1533.4298  2s   -112.5834  2p    -73.1353
   9-  1s  -2782.7129  2s   -258.6048  2p   -197.3431
  10-  1s  -2782.1944  2s   -258.0724  2p   -196.8118
  11-  1s  -2782.6887  2s   -258.5684  2p   -197.3077
  12-  1s  -2782.5573  2s   -258.4526  2p   -197.1907
  13-  1s  -2783.8804  2s   -259.7746  2p   -198.5127
  14-  1s  -2782.6606  2s   -258.5444  2p   -197.2834
  15-  1s  -2782.9511  2s   -258.8346  2p   -197.5736
  16-  1s  -2782.5789  2s   -258.4665  2p   -197.2051
  17-  1s  -2783.0185  2s   -258.9009  2p   -197.6400
  18-  1s  -2782.6508  2s   -258.5311  2p   -197.2704
  19-  1s  -2782.6952  2s   -258.5787  2p   -197.3177
  20-  1s  -2782.2377  2s   -258.1148  2p   -196.8543
  21-  1s  -2782.6744  2s   -258.5563  2p   -197.2954
  22-  1s  -2782.9692  2s   -258.8506  2p   -197.5898
  23-  1s  -2782.7599  2s   -258.6376  2p   -197.3770
  24-  1s  -2782.3034  2s   -258.1840  2p   -196.9232
  25-  1s  -2782.5631  2s   -258.4484  2p   -197.1872
  26-  1s  -2783.8788  2s   -259.7634  2p   -198.5022
  27-  1s  -2782.7872  2s   -258.6786  2p   -197.4170
  28-  1s  -2782.7639  2s   -258.6401  2p   -197.3796
  29-  1s  -2782.1640  2s   -258.0442  2p   -196.7834
  30-  1s  -2782.7736  2s   -258.6523  2p   -197.3916
  31-  1s  -2782.5931  2s   -258.4846  2p   -197.2230
  32-  1s  -2783.8712  2s   -259.7622  2p   -198.5006
  33-  1s  -2783.0915  2s   -258.9785  2p   -197.7173
  34-  1s  -2782.6577  2s   -258.5468  2p   -197.2854
  35-  1s  -2782.5661  2s   -258.4515  2p   -197.1903
  36-  1s  -2782.9804  2s   -258.8620  2p   -197.6011
  37-  1s  -2782.7764  2s   -258.6579  2p   -197.3970
  38-  1s  -2782.1881  2s   -258.0629  2p   -196.8025
  39-  1s  -2782.6933  2s   -258.5777  2p   -197.3166
  40-  1s  -2782.6852  2s   -258.5677  2p   -197.3068
  41-  1s  -2782.9475  2s   -258.8280  2p   -197.5672
  42-  1s  -2782.3678  2s   -258.2473  2p   -196.9866
  43-  1s  -2782.5098  2s   -258.3986  2p   -197.1372
  44-  1s  -2783.8731  2s   -259.7583  2p   -198.4971
  45-  1s  -4917.7289  2s   -550.7970  2p   -459.0209
  46-  1s  -4917.7084  2s   -550.7763  2p   -459.0002
  47-  1s  -4918.1162  2s   -551.2115  2p   -459.4336
  48-  1s  -4917.8930  2s   -551.0150  2p   -459.2354
  49-  1s  -4917.7212  2s   -550.7881  2p   -459.0120
  50-  1s  -4918.0807  2s   -551.1728  2p   -459.3951
  51-  1s -13402.2921  2s  -1760.5467  2p  -1558.3921  3s   -246.6476  3p   -181.0137
       3d    -71.7330
  52-  1s -13402.2914  2s  -1760.5503  2p  -1558.3951  3s   -246.6590  3p   -181.0253
       3d    -71.7452
  53-  1s -13402.6933  2s  -1760.9520  2p  -1558.7969  3s   -247.0586  3p   -181.4247
       3d    -72.1443
  54-  1s -13402.2598  2s  -1760.5188  2p  -1558.3636  3s   -246.6277  3p   -180.9941
       3d    -71.7140
  55-  1s -13402.3126  2s  -1760.5718  2p  -1558.4166  3s   -246.6809  3p   -181.0473
       3d    -71.7672
  56-  1s -13402.5295  2s  -1760.7861  2p  -1558.6312  3s   -246.8916  3p   -181.2580
       3d    -71.9777
  57-  1s -13402.2536  2s  -1760.5115  2p  -1558.3564  3s   -246.6190  3p   -180.9854
       3d    -71.7052
  58-  1s -13402.2766  2s  -1760.5336  2p  -1558.3787  3s   -246.6386  3p   -181.0049
       3d    -71.7245
```

A level's depth is the highest filled level less its own energy:

| Site | Shell | Depth in r²SCAN (eV) | Depth in LAK (eV) |
| --- | --- | --- | --- |
| Na1 | 1s | 1045.523 | 1047.115 |
| Na2 | 1s | 1045.471 | 1047.056 |
| Al1 | 2p | 70.090 | 71.612 |
| Al2 | 2p | 70.554 | 72.072 |
| Al3 | 2p | 70.142 | 71.659 |
| Al4 | 2p | 70.047 | 71.568 |
| Al5 | 2p | 70.588 | 72.111 |
| Al6 | 2p | 70.159 | 71.676 |
| Cl1 | 2p | 193.293 | 195.884 |
| Cl2 | 2p | 192.758 | 195.352 |
| Cl3 | 2p | 193.282 | 195.848 |
| Cl4 | 2p | 193.140 | 195.731 |
| Cl5 | 2p | 194.443 | 197.053 |
| Cl6 | 2p | 193.224 | 195.824 |
| Cl7 | 2p | 193.534 | 196.114 |
| Cl8 | 2p | 193.145 | 195.746 |
| Cl9 | 2p | 193.595 | 196.181 |
| Cl10 | 2p | 193.248 | 195.811 |
| Cl11 | 2p | 193.293 | 195.858 |
| Cl12 | 2p | 192.796 | 195.395 |
| Cl13 | 2p | 193.272 | 195.836 |
| Cl14 | 2p | 193.549 | 196.130 |
| Cl15 | 2p | 193.330 | 195.918 |
| Cl16 | 2p | 192.880 | 195.464 |
| Cl17 | 2p | 193.129 | 195.728 |
| Cl18 | 2p | 194.437 | 197.043 |
| Cl19 | 2p | 193.359 | 195.958 |
| Cl20 | 2p | 193.336 | 195.920 |
| Cl21 | 2p | 192.727 | 195.324 |
| Cl22 | 2p | 193.344 | 195.932 |
| Cl23 | 2p | 193.165 | 195.764 |
| Cl24 | 2p | 194.433 | 197.041 |
| Cl25 | 2p | 193.672 | 196.258 |
| Cl26 | 2p | 193.224 | 195.826 |
| Cl27 | 2p | 193.126 | 195.731 |
| Cl28 | 2p | 193.559 | 196.142 |
| Cl29 | 2p | 193.350 | 195.938 |
| Cl30 | 2p | 192.745 | 195.343 |
| Cl31 | 2p | 193.290 | 195.857 |
| Cl32 | 2p | 193.282 | 195.847 |
| Cl33 | 2p | 193.529 | 196.108 |
| Cl34 | 2p | 192.932 | 195.527 |
| Cl35 | 2p | 193.079 | 195.678 |
| Cl36 | 2p | 194.431 | 197.038 |
| Ti1 | 2p | 453.247 | 457.562 |
| Ti2 | 2p | 453.229 | 457.541 |
| Ti3 | 2p | 453.636 | 457.974 |
| Ti4 | 2p | 453.421 | 457.776 |
| Ti5 | 2p | 453.237 | 457.553 |
| Ti6 | 2p | 453.603 | 457.936 |
| Br1 | 3d | 67.450 | 70.274 |
| Br2 | 3d | 67.474 | 70.286 |
| Br3 | 3d | 67.844 | 70.685 |
| Br4 | 3d | 67.439 | 70.255 |
| Br5 | 3d | 67.495 | 70.308 |
| Br6 | 3d | 67.686 | 70.518 |
| Br7 | 3d | 67.430 | 70.246 |
| Br8 | 3d | 67.447 | 70.265 |

Its holes are made in a supercell of 116 atoms, in which a hole's images lie at least 15.7 Å away. The electron leaves the cell, whose charge a uniform background cancels.

The charge's images are screened by the electrons' permittivity, which r²SCAN gives, for independent particles and at zero frequency, as:

```
  frequency dependent      REAL DIELECTRIC FUNCTION (independent particle, no local field effects) density-density
     E(ev)        X           Y           Z
  ------------------------------------------------
    0.000000    3.296423    3.280191    3.334924
```

Only the diagonal is shown and used.

With it, Ewald's sum for a point charge in this supercell gives 0.414 eV, which the images have taken off the hole's energy and is added back.

A hole in Na1's 1s shell, on a 2×2×2 mesh. The settings with the hole are below, and then the last cycles without it and with it.

```
ENCUT = 450
LREAL = Auto
NBANDS = 409
ISMEAR = 0
SIGMA = 0.03
NELECT = 782.0
METAGGA = R2SCAN
ICORELEVEL = 2
CLNT = 1
CLN = 1
CLL = 0
CLZ = 1

       N       E                     dE             d eps       ncg     rms          rms(c)
DAV:   8    -0.109755996654E+04    0.14060E-03   -0.72523E-04  6705   0.665E-02    0.805E-02
DAV:   9    -0.109755999491E+04   -0.28369E-04   -0.20863E-04  4200   0.297E-02
   1 F= -.10975600E+04 E0= -.10975600E+04  d E =-.197143E-13
the core state eigenenergies are
   1-  1s  -1046.8758  2s    -56.0224

       N       E                     dE             d eps       ncg     rms          rms(c)
DAV:  14    -0.127898468781E+04    0.44293E-03   -0.68111E-03  7425   0.150E-01    0.304E-01
DAV:  15    -0.127898464014E+04    0.47673E-04   -0.10130E-03  6540   0.540E-02
   1 F= -.12789846E+04 E0= -.12789846E+04  d E =-.114061E-42
```

VASP's list of core levels for the supercell without the hole has it at -1046.8758 eV. So the hole adds (-1278.985) − (-1097.560) + (-1046.876) + 0.414 = -1227.886 eV to the level's depth.

The hole in Na2 gave nothing, since the electrons didn't settle.

A hole in Al4's 2p shell, on a 2×2×2 mesh. The settings with the hole are below, and then the last cycles without it and with it.

```
ENCUT = 450
LREAL = Auto
NBANDS = 406
ISMEAR = 0
SIGMA = 0.03
METAGGA = R2SCAN
ICORELEVEL = 2
CLNT = 2
CLN = 2
CLL = 1
CLZ = 1
NELECT = 776.0

       N       E                     dE             d eps       ncg     rms          rms(c)
DAV:   8    -0.109756662147E+04    0.96623E-04   -0.12070E-03  7272   0.697E-02    0.740E-02
DAV:   9    -0.109756663441E+04   -0.12943E-04   -0.18513E-04  3936   0.313E-02
   1 F= -.10975666E+04 E0= -.10975666E+04  d E =-.934765E-22
the core state eigenenergies are
   5-  1s  -1530.8132  2s   -110.4213  2p    -71.3754

       N       E                     dE             d eps       ncg     rms          rms(c)
DAV:  14    -0.109796957999E+04   -0.18625E-03   -0.51693E-04  5432   0.320E-02    0.347E-01
DAV:  15    -0.109796956884E+04    0.11144E-04   -0.55738E-05  3808   0.143E-02
   1 F= -.10979696E+04 E0= -.10979696E+04  d E =-.128450E-27
```

VASP's list of core levels for the supercell without the hole has it at -71.3754 eV. So the hole adds (-1097.970) − (-1097.567) + (-71.375) + 0.414 = -71.364 eV to the level's depth.

A hole in Al5's 2p shell, on a 2×2×2 mesh. The settings with the hole are below, and then the last cycles without it and with it.

```
ENCUT = 450
LREAL = Auto
NBANDS = 406
ISMEAR = 0
SIGMA = 0.03
METAGGA = R2SCAN
ICORELEVEL = 2
CLNT = 2
CLN = 2
CLL = 1
CLZ = 1
NELECT = 776.0

       N       E                     dE             d eps       ncg     rms          rms(c)
DAV:   8    -0.109756661766E+04    0.93070E-04   -0.12893E-03  7504   0.711E-02    0.712E-02
DAV:   9    -0.109756662828E+04   -0.10621E-04   -0.19272E-04  3936   0.318E-02
   1 F= -.10975666E+04 E0= -.10975666E+04  d E =-.402774E-22
the core state eigenenergies are
   5-  1s  -1531.3943  2s   -110.9627  2p    -71.9177

       N       E                     dE             d eps       ncg     rms          rms(c)
DAV:  17    -0.109748903912E+04   -0.53977E-04   -0.17016E-03  6664   0.832E-02    0.913E-02
DAV:  18    -0.109748897887E+04    0.60250E-04   -0.93653E-04  6280   0.601E-02
   1 F= -.10974890E+04 E0= -.10974890E+04  d E =-.204739E-17
```

VASP's list of core levels for the supercell without the hole has it at -71.9177 eV. So the hole adds (-1097.489) − (-1097.567) + (-71.918) + 0.414 = -71.426 eV to the level's depth.

A hole in Al6's 2p shell, on a 2×2×2 mesh. The settings with the hole are below, and then the last cycles without it and with it.

```
ENCUT = 450
LREAL = Auto
NBANDS = 406
ISMEAR = 0
SIGMA = 0.03
METAGGA = R2SCAN
ICORELEVEL = 2
CLNT = 2
CLN = 2
CLL = 1
CLZ = 1
NELECT = 776.0

       N       E                     dE             d eps       ncg     rms          rms(c)
DAV:   8    -0.109756629374E+04    0.99365E-04   -0.12176E-03  7432   0.700E-02    0.747E-02
DAV:   9    -0.109756630549E+04   -0.11743E-04   -0.18957E-04  3936   0.319E-02
   1 F= -.10975663E+04 E0= -.10975663E+04  d E =-.803818E-22
the core state eigenenergies are
   5-  1s  -1530.9473  2s   -110.5340  2p    -71.4886

       N       E                     dE             d eps       ncg     rms          rms(c)
DAV:  14    -0.109787183084E+04   -0.11954E-02   -0.12273E-02  6608   0.187E-01    0.307E-01
DAV:  15    -0.109787178001E+04    0.50829E-04   -0.82062E-04  6168   0.478E-02
   1 F= -.10978718E+04 E0= -.10978718E+04  d E =-.171569E-27
```

VASP's list of core levels for the supercell without the hole has it at -71.4886 eV. So the hole adds (-1097.872) − (-1097.566) + (-71.489) + 0.414 = -71.380 eV to the level's depth.

A hole in Cl5's 2p shell, on a 2×2×2 mesh. The settings with the hole are below, and then the last cycles without it and with it.

```
ENCUT = 450
LREAL = Auto
NBANDS = 406
ISMEAR = 0
SIGMA = 0.03
METAGGA = R2SCAN
ICORELEVEL = 2
CLNT = 3
CLN = 2
CLL = 1
CLZ = 1
NELECT = 776.0

       N       E                     dE             d eps       ncg     rms          rms(c)
DAV:   8    -0.109758016944E+04    0.10474E-03   -0.11723E-03  7344   0.686E-02    0.724E-02
DAV:   9    -0.109758018608E+04   -0.16645E-04   -0.23909E-04  4112   0.328E-02
   1 F= -.10975802E+04 E0= -.10975802E+04  d E =-.277177E-21
the core state eigenenergies are
  17-  1s  -2778.8350  2s   -256.8991  2p   -195.7857

       N       E                     dE             d eps       ncg     rms          rms(c)
DAV:  17    -0.118181797965E+04   -0.21901E-03   -0.83731E-04  6320   0.486E-02    0.761E-02
DAV:  18    -0.118181795678E+04    0.22865E-04   -0.17352E-04  3952   0.289E-02
   1 F= -.11818180E+04 E0= -.11818180E+04  d E =-.585134E-26
```

VASP's list of core levels for the supercell without the hole has it at -195.7857 eV. So the hole adds (-1181.818) − (-1097.580) + (-195.786) + 0.414 = -279.609 eV to the level's depth.

A hole in Cl19's 2p shell, on a 2×2×2 mesh. The settings with the hole are below, and then the last cycles without it and with it.

```
ENCUT = 450
LREAL = Auto
NBANDS = 406
ISMEAR = 0
SIGMA = 0.03
METAGGA = R2SCAN
ICORELEVEL = 2
CLNT = 3
CLN = 2
CLL = 1
CLZ = 1
NELECT = 776.0

       N       E                     dE             d eps       ncg     rms          rms(c)
DAV:   8    -0.109757966976E+04    0.10333E-03   -0.11902E-03  7304   0.688E-02    0.714E-02
DAV:   9    -0.109757968624E+04   -0.16486E-04   -0.22661E-04  4056   0.320E-02
   1 F= -.10975797E+04 E0= -.10975797E+04  d E =-.342927E-21
the core state eigenenergies are
  17-  1s  -2777.7475  2s   -255.8124  2p   -194.6990

       N       E                     dE             d eps       ncg     rms          rms(c)
DAV:  15    -0.118279883032E+04    0.10517E-03   -0.24414E-03  8456   0.100E-01    0.993E-02
DAV:  16    -0.118279884137E+04   -0.11051E-04   -0.64203E-04  6184   0.443E-02
   1 F= -.11827988E+04 E0= -.11827988E+04  d E =-.281890E-14
```

VASP's list of core levels for the supercell without the hole has it at -194.6990 eV. So the hole adds (-1182.799) − (-1097.580) + (-194.699) + 0.414 = -279.504 eV to the level's depth.

A hole in Cl21's 2p shell, on a 2×2×2 mesh. The settings with the hole are below, and then the last cycles without it and with it.

```
ENCUT = 450
LREAL = Auto
NBANDS = 406
ISMEAR = 0
SIGMA = 0.03
METAGGA = R2SCAN
ICORELEVEL = 2
CLNT = 3
CLN = 2
CLL = 1
CLZ = 1
NELECT = 776.0

       N       E                     dE             d eps       ncg     rms          rms(c)
DAV:   8    -0.109757845072E+04    0.10081E-03   -0.12197E-03  7368   0.692E-02    0.699E-02
DAV:   9    -0.109757846684E+04   -0.16125E-04   -0.21907E-04  4048   0.317E-02
   1 F= -.10975785E+04 E0= -.10975785E+04  d E =-.357191E-21
the core state eigenenergies are
  17-  1s  -2777.1251  2s   -255.1788  2p   -194.0664

       N       E                     dE             d eps       ncg     rms          rms(c)
DAV:  16    -0.118344518369E+04   -0.65612E-04   -0.16363E-03  7248   0.732E-02    0.112E-01
DAV:  17    -0.118344517536E+04    0.83330E-05   -0.82646E-04  6224   0.908E-02
   1 F= -.11834452E+04 E0= -.11834452E+04  d E =-.605386E-19
```

VASP's list of core levels for the supercell without the hole has it at -194.0664 eV. So the hole adds (-1183.445) − (-1097.578) + (-194.066) + 0.414 = -279.519 eV to the level's depth.

A hole in Cl31's 2p shell, on a 2×2×2 mesh. The settings with the hole are below, and then the last cycles without it and with it.

```
ENCUT = 450
LREAL = Auto
NBANDS = 406
ISMEAR = 0
SIGMA = 0.03
METAGGA = R2SCAN
ICORELEVEL = 2
CLNT = 3
CLN = 2
CLL = 1
CLZ = 1
NELECT = 776.0

       N       E                     dE             d eps       ncg     rms          rms(c)
DAV:   8    -0.109757884961E+04    0.10026E-03   -0.11860E-03  7264   0.686E-02    0.713E-02
DAV:   9    -0.109757886624E+04   -0.16636E-04   -0.22528E-04  4048   0.323E-02
   1 F= -.10975789E+04 E0= -.10975789E+04  d E =-.270678E-21
the core state eigenenergies are
  17-  1s  -2777.7057  2s   -255.7546  2p   -194.6430

       N       E                     dE             d eps       ncg     rms          rms(c)
DAV:  18    -0.118353916746E+04   -0.12735E-04   -0.15863E-03  6800   0.670E-02    0.878E-02
DAV:  19    -0.118353909271E+04    0.74757E-04   -0.21972E-04  3936   0.414E-02
   1 F= -.11835391E+04 E0= -.11835391E+04  d E =-.814163E-34
```

VASP's list of core levels for the supercell without the hole has it at -194.6430 eV. So the hole adds (-1183.539) − (-1097.579) + (-194.643) + 0.414 = -280.189 eV to the level's depth.

A hole in Ti2's 2p shell, on a 2×2×2 mesh. The settings with the hole are below, and then the last cycles without it and with it.

```
ENCUT = 450
LREAL = Auto
NBANDS = 407
ISMEAR = 0
SIGMA = 0.03
NELECT = 778.0
METAGGA = R2SCAN
ICORELEVEL = 2
CLNT = 4
CLN = 2
CLL = 1
CLZ = 1

       N       E                     dE             d eps       ncg     rms          rms(c)
DAV:   8    -0.109988418260E+04   -0.99928E-04   -0.19503E-03  9840   0.902E-02    0.965E-02
DAV:   9    -0.109988411541E+04    0.67186E-04   -0.24509E-04  4520   0.821E-02
   1 F= -.10998841E+04 E0= -.10998841E+04  d E =-.129306E-16
the core state eigenenergies are
  89-  1s  -4909.2134  2s   -546.6496  2p   -454.5316

       N       E                     dE             d eps       ncg     rms          rms(c)
DAV:  22    -0.134150097011E+04   -0.12783E-03   -0.16291E-03  6448   0.617E-02    0.869E-02
DAV:  23    -0.134150087976E+04    0.90350E-04   -0.87102E-05  3672   0.496E-02
   1 F= -.13415009E+04 E0= -.13415009E+04  d E =-.145189E-16
```

VASP's list of core levels for the supercell without the hole has it at -454.5316 eV. So the hole adds (-1341.501) − (-1099.884) + (-454.532) + 0.414 = -695.734 eV to the level's depth.

A hole in Ti3's 2p shell, on a 2×2×2 mesh. The hole pulls an empty level down to the valence top or below it, and the gap, which is negative if an empty level of one spin lies under a filled one of the other, goes from 2.98 to 0.09 eV. Electrons flow into that level, and the charge may spread. The settings with the hole are below, and then the last cycles without it and with it.

```
ENCUT = 450
LREAL = Auto
NBANDS = 407
ISMEAR = 0
SIGMA = 0.03
NELECT = 778.0
METAGGA = R2SCAN
ICORELEVEL = 2
CLNT = 4
CLN = 2
CLL = 1
CLZ = 1

       N       E                     dE             d eps       ncg     rms          rms(c)
DAV:   7    -0.109989519744E+04   -0.33227E-04   -0.45485E-03 10110   0.135E-01    0.148E-01
DAV:   8    -0.109989513054E+04    0.66896E-04   -0.74888E-04  7290   0.761E-02
   1 F= -.10998951E+04 E0= -.10998951E+04  d E =-.587381E-14
the core state eigenenergies are
  89-  1s  -4909.5821  2s   -547.0476  2p   -454.9273

       N       E                     dE             d eps       ncg     rms          rms(c)
DAV:  39    -0.134104806888E+04   -0.63518E-03   -0.22864E-04  5205   0.424E-02    0.273E-01
DAV:  40    -0.134104814932E+04   -0.80440E-04   -0.55359E-05  3720   0.321E-02
   1 F= -.13410481E+04 E0= -.13410463E+04  d E =-.360745E-02
```

VASP's list of core levels for the supercell without the hole has it at -454.9273 eV. So the hole adds (-1341.046) − (-1099.895) + (-454.927) + 0.414 = -695.664 eV to the level's depth.

A hole in Ti4's 2p shell, on a 2×2×2 mesh. The settings with the hole are below, and then the last cycles without it and with it.

```
ENCUT = 450
LREAL = Auto
NBANDS = 407
ISMEAR = 0
SIGMA = 0.03
NELECT = 778.0
METAGGA = R2SCAN
ICORELEVEL = 2
CLNT = 4
CLN = 2
CLL = 1
CLZ = 1

       N       E                     dE             d eps       ncg     rms          rms(c)
DAV:   7    -0.109989993374E+04    0.45127E-04   -0.66501E-03 10672   0.202E-01    0.137E-01
DAV:   8    -0.109989987655E+04    0.57194E-04   -0.10244E-03  6528   0.716E-02
   1 F= -.10998999E+04 E0= -.10998999E+04  d E =-.105401E-16
the core state eigenenergies are
  89-  1s  -4909.3302  2s   -546.8246  2p   -454.7020

       N       E                     dE             d eps       ncg     rms          rms(c)
DAV:  50    -0.134113469986E+04   -0.14215E-03   -0.12913E-03  7248   0.830E-02    0.419E-01
DAV:  51    -0.134113471971E+04   -0.19852E-04   -0.51796E-04  5736   0.459E-02
   1 F= -.13411347E+04 E0= -.13411347E+04  d E =-.944412E-04
```

VASP's list of core levels for the supercell without the hole has it at -454.7020 eV. So the hole adds (-1341.135) − (-1099.900) + (-454.702) + 0.414 = -695.523 eV to the level's depth.

A hole in Br3's 3d shell, on a 2×2×2 mesh. The settings with the hole are below, and then the last cycles without it and with it.

```
ENCUT = 450
LREAL = Auto
NBANDS = 406
ISMEAR = 0
SIGMA = 0.03
METAGGA = R2SCAN
ICORELEVEL = 2
CLNT = 5
CLN = 3
CLL = 2
CLZ = 1
NELECT = 776.0

       N       E                     dE             d eps       ncg     rms          rms(c)
DAV:   8    -0.109759149095E+04    0.10143E-03   -0.11986E-03  7336   0.690E-02    0.710E-02
DAV:   9    -0.109759150809E+04   -0.17136E-04   -0.22474E-04  4056   0.321E-02
   1 F= -.10975915E+04 E0= -.10975915E+04  d E =-.249209E-21
the core state eigenenergies are
 101-  1s -13387.4597  2s  -1752.9768  2p  -1549.9838  3s   -243.1235  3p   -177.7733
       3d    -69.1910

       N       E                     dE             d eps       ncg     rms          rms(c)
DAV:  18    -0.116260074766E+04   -0.13702E-03   -0.73475E-04  6000   0.426E-02    0.856E-02
DAV:  19    -0.116260073169E+04    0.15967E-04   -0.12419E-04  4224   0.325E-02
   1 F= -.11626007E+04 E0= -.11626007E+04  d E =-.264783E-14
```

VASP's list of core levels for the supercell without the hole has it at -69.1910 eV. So the hole adds (-1162.601) − (-1097.592) + (-69.191) + 0.414 = -133.786 eV to the level's depth.

A hole in Br7's 3d shell, on a 2×2×2 mesh. The settings with the hole are below, and then the last cycles without it and with it.

```
ENCUT = 450
LREAL = Auto
NBANDS = 406
ISMEAR = 0
SIGMA = 0.03
METAGGA = R2SCAN
ICORELEVEL = 2
CLNT = 5
CLN = 3
CLL = 2
CLZ = 1
NELECT = 776.0

       N       E                     dE             d eps       ncg     rms          rms(c)
DAV:   8    -0.109759135070E+04    0.10142E-03   -0.12052E-03  7360   0.692E-02    0.727E-02
DAV:   9    -0.109759136652E+04   -0.15812E-04   -0.22265E-04  4048   0.320E-02
   1 F= -.10975914E+04 E0= -.10975914E+04  d E =-.232362E-21
the core state eigenenergies are
 101-  1s -13387.0513  2s  -1752.5662  2p  -1549.5735  3s   -242.7117  3p   -177.3615
       3d    -68.7789

       N       E                     dE             d eps       ncg     rms          rms(c)
DAV:  18    -0.116316075242E+04   -0.34719E-03   -0.60715E-03  6752   0.104E-01    0.108E-01
DAV:  19    -0.116316074515E+04    0.72700E-05   -0.26949E-04  4128   0.342E-02
   1 F= -.11631607E+04 E0= -.11631607E+04  d E =-.160709E-14
```

VASP's list of core levels for the supercell without the hole has it at -68.7789 eV. So the hole adds (-1163.161) − (-1097.591) + (-68.779) + 0.414 = -133.934 eV to the level's depth.

| Site | Depth (eV) | Hole taken from | What it adds (eV) | Sum (eV) |
| --- | --- | --- | --- | --- |
| Na1 | 1045.523 | Na1 | -1227.886 | -182.363 |
| Na2 | 1045.471 | Na1 | -1227.886 | -182.416 |
| Al1 | 70.090 | Al4 | -71.364 | -1.274 |
| Al2 | 70.554 | Al5 | -71.426 | -0.872 |
| Al3 | 70.142 | Al6 | -71.380 | -1.238 |
| Al4 | 70.047 | Al4 | -71.364 | -1.317 |
| Al5 | 70.588 | Al5 | -71.426 | -0.838 |
| Al6 | 70.159 | Al6 | -71.380 | -1.221 |
| Cl1 | 193.293 | Cl19 | -279.504 | -86.211 |
| Cl2 | 192.758 | Cl21 | -279.519 | -86.761 |
| Cl3 | 193.282 | Cl31 | -280.189 | -86.907 |
| Cl4 | 193.140 | Cl19 | -279.504 | -86.364 |
| Cl5 | 194.443 | Cl5 | -279.609 | -85.167 |
| Cl6 | 193.224 | Cl19 | -279.504 | -86.280 |
| Cl7 | 193.534 | Cl31 | -280.189 | -86.655 |
| Cl8 | 193.145 | Cl19 | -279.504 | -86.358 |
| Cl9 | 193.595 | Cl31 | -280.189 | -86.594 |
| Cl10 | 193.248 | Cl31 | -280.189 | -86.941 |
| Cl11 | 193.293 | Cl31 | -280.189 | -86.896 |
| Cl12 | 192.796 | Cl21 | -279.519 | -86.723 |
| Cl13 | 193.272 | Cl31 | -280.189 | -86.917 |
| Cl14 | 193.549 | Cl31 | -280.189 | -86.640 |
| Cl15 | 193.330 | Cl31 | -280.189 | -86.859 |
| Cl16 | 192.880 | Cl21 | -279.519 | -86.639 |
| Cl17 | 193.129 | Cl19 | -279.504 | -86.375 |
| Cl18 | 194.437 | Cl5 | -279.609 | -85.172 |
| Cl19 | 193.359 | Cl19 | -279.504 | -86.145 |
| Cl20 | 193.336 | Cl31 | -280.189 | -86.853 |
| Cl21 | 192.727 | Cl21 | -279.519 | -86.792 |
| Cl22 | 193.344 | Cl31 | -280.189 | -86.845 |
| Cl23 | 193.165 | Cl19 | -279.504 | -86.339 |
| Cl24 | 194.433 | Cl5 | -279.609 | -85.176 |
| Cl25 | 193.672 | Cl31 | -280.189 | -86.517 |
| Cl26 | 193.224 | Cl19 | -279.504 | -86.280 |
| Cl27 | 193.126 | Cl19 | -279.504 | -86.378 |
| Cl28 | 193.559 | Cl31 | -280.189 | -86.630 |
| Cl29 | 193.350 | Cl31 | -280.189 | -86.839 |
| Cl30 | 192.745 | Cl21 | -279.519 | -86.774 |
| Cl31 | 193.290 | Cl31 | -280.189 | -86.899 |
| Cl32 | 193.282 | Cl31 | -280.189 | -86.907 |
| Cl33 | 193.529 | Cl31 | -280.189 | -86.660 |
| Cl34 | 192.932 | Cl21 | -279.519 | -86.587 |
| Cl35 | 193.079 | Cl19 | -279.504 | -86.425 |
| Cl36 | 194.431 | Cl5 | -279.609 | -85.178 |
| Ti1 | 453.247 | Ti2 | -695.734 | -242.487 |
| Ti2 | 453.229 | Ti2 | -695.734 | -242.505 |
| Ti3 | 453.636 | Ti3 | -695.664 | -242.029 |
| Ti4 | 453.421 | Ti4 | -695.523 | -242.101 |
| Ti5 | 453.237 | Ti2 | -695.734 | -242.497 |
| Ti6 | 453.603 | Ti3 | -695.664 | -242.061 |
| Br1 | 67.450 | Br7 | -133.934 | -66.485 |
| Br2 | 67.474 | Br7 | -133.934 | -66.460 |
| Br3 | 67.844 | Br3 | -133.786 | -65.942 |
| Br4 | 67.439 | Br7 | -133.934 | -66.495 |
| Br5 | 67.495 | Br7 | -133.934 | -66.439 |
| Br6 | 67.686 | Br7 | -133.934 | -66.248 |
| Br7 | 67.430 | Br7 | -133.934 | -66.504 |
| Br8 | 67.447 | Br7 | -133.934 | -66.487 |

### TiCl4, a competing phase

Within 0.02 Å its space group is C2/c, and its cell of 10 atoms has these vectors in Å, which fix x, y and z: a₁ = (-0.0486, 0.0000, 5.9334); a₂ = (5.7765, -3.5580, 0.0004); a₃ = (5.7765, 3.5580, 0.0004). Each atom's number in VASP's tables for this cell (a supercell has its own), its site and its fractional coordinates are:

(This output is printed above, under “Field gradients at the nuclei of NaTi3Al3Br4Cl18, polymorph F1”.)

(This table is printed above, under “NMR shieldings of NaTi3Al3Br4Cl18, polymorph F1”.)

The ground state in r²SCAN, on a 4×4×4 mesh, where the highest filled level is at -0.0270 and the lowest empty one at 2.5969 eV. Its core levels, by atom, are:

```
       N       E                     dE             d eps       ncg     rms          rms(c)
DAV:   9    -0.967549973842E+02    0.59950E-06   -0.79957E-07  1776   0.168E-02
   1 F= -.96754997E+02 E0= -.96754997E+02  d E =-.125067E-45

the core state eigenenergies are
   1-  1s  -2776.4895  2s   -254.5388  2p   -193.4270
   2-  1s  -2776.4895  2s   -254.5388  2p   -193.4270
   3-  1s  -2776.4895  2s   -254.5388  2p   -193.4270
   4-  1s  -2776.4895  2s   -254.5388  2p   -193.4270
   5-  1s  -2776.2871  2s   -254.3382  2p   -193.2264
   6-  1s  -2776.2871  2s   -254.3382  2p   -193.2264
   7-  1s  -2776.2871  2s   -254.3382  2p   -193.2264
   8-  1s  -2776.2871  2s   -254.3382  2p   -193.2264
   9-  1s  -4908.6306  2s   -546.1247  2p   -454.0039
  10-  1s  -4908.6306  2s   -546.1247  2p   -454.0039
```

The ground state in LAK, on a 4×4×4 mesh, where the highest filled level is at -0.0701 and the lowest empty one at 2.6755 eV. Its core levels, by atom, are:

```
       N       E                     dE             d eps       ncg     rms          rms(c)
DAV:   9    -0.203898154079E+02    0.18081E-05   -0.47884E-06  2128   0.269E-02
   1 F= -.20389815E+02 E0= -.20389815E+02  d E =-.291705E-47

the core state eigenenergies are
   1-  1s  -2781.3475  2s   -257.2407  2p   -195.9789
   2-  1s  -2781.3475  2s   -257.2407  2p   -195.9789
   3-  1s  -2781.3475  2s   -257.2407  2p   -195.9789
   4-  1s  -2781.3475  2s   -257.2407  2p   -195.9789
   5-  1s  -2781.1515  2s   -257.0420  2p   -195.7804
   6-  1s  -2781.1515  2s   -257.0420  2p   -195.7804
   7-  1s  -2781.1515  2s   -257.0420  2p   -195.7804
   8-  1s  -2781.1515  2s   -257.0420  2p   -195.7804
   9-  1s  -4917.0209  2s   -550.1648  2p   -458.3847
  10-  1s  -4917.0209  2s   -550.1648  2p   -458.3847
```

A level's depth is the highest filled level less its own energy:

| Site | Shell | Depth in r²SCAN (eV) | Depth in LAK (eV) |
| --- | --- | --- | --- |
| Cl1 | 2p | 193.400 | 195.909 |
| Cl2 | 2p | 193.199 | 195.710 |
| Ti1 | 2p | 453.977 | 458.315 |

Its holes are made in a supercell of 40 atoms, in which a hole's images lie at least 9.3 Å away. The electron leaves the cell, whose charge a uniform background cancels.

The charge's images are screened by the electrons' permittivity, which r²SCAN gives, for independent particles and at zero frequency, as:

```
  frequency dependent      REAL DIELECTRIC FUNCTION (independent particle, no local field effects) density-density
     E(ev)        X           Y           Z          XY          YZ          ZX
  --------------------------------------------------------------------------------------------------------------
    0.000000    5.038831    4.738753    4.888854    0.000000    0.000000    0.271687
```

With it, Ewald's sum for a point charge in this supercell gives 0.417 eV, which the images have taken off the hole's energy and is added back.

A hole in Cl1's 2p shell, on a 2×2×2 mesh. The settings with the hole are below, and then the last cycles without it and with it.

```
ENCUT = 450
LREAL = Auto
NBANDS = 160
ISMEAR = 0
SIGMA = 0.03
METAGGA = R2SCAN
ICORELEVEL = 2
CLNT = 1
CLN = 2
CLL = 1
CLZ = 1
NELECT = 304.0

       N       E                     dE             d eps       ncg     rms          rms(c)
DAV:   7    -0.368717433846E+03   -0.15214E-03   -0.22227E-03  3368   0.158E-01    0.372E-01
DAV:   8    -0.368717394616E+03    0.39230E-04   -0.12807E-04  1816   0.535E-02
   1 F= -.36871739E+03 E0= -.36871739E+03  d E =-.976759E-30
the core state eigenenergies are
   1-  1s  -2776.6106  2s   -254.6581  2p   -193.5465

       N       E                     dE             d eps       ncg     rms          rms(c)
DAV:  15    -0.456103136203E+03    0.45637E-04   -0.62558E-04  3224   0.780E-02    0.613E-02
DAV:  16    -0.456103133883E+03    0.23205E-05   -0.22019E-04  2392   0.365E-02
   1 F= -.45610313E+03 E0= -.45610313E+03  d E =-.196253E-22
```

VASP's list of core levels for the supercell without the hole has it at -193.5465 eV. So the hole adds (-456.103) − (-368.717) + (-193.547) + 0.417 = -280.516 eV to the level's depth.

A hole in Cl2's 2p shell, on a 2×2×2 mesh. The settings with the hole are below, and then the last cycles without it and with it.

```
ENCUT = 450
LREAL = Auto
NBANDS = 160
ISMEAR = 0
SIGMA = 0.03
METAGGA = R2SCAN
ICORELEVEL = 2
CLNT = 1
CLN = 2
CLL = 1
CLZ = 1
NELECT = 304.0

       N       E                     dE             d eps       ncg     rms          rms(c)
DAV:   7    -0.368714623419E+03   -0.15751E-03   -0.22555E-03  3384   0.158E-01    0.374E-01
DAV:   8    -0.368714584618E+03    0.38801E-04   -0.12595E-04  1816   0.533E-02
   1 F= -.36871458E+03 E0= -.36871458E+03  d E =-.158865E-30
the core state eigenenergies are
   1-  1s  -2776.4042  2s   -254.4561  2p   -193.3443

       N       E                     dE             d eps       ncg     rms          rms(c)
DAV:  16    -0.456396701801E+03   -0.16764E-03   -0.19839E-04  2208   0.501E-02    0.403E-02
DAV:  17    -0.456396714078E+03   -0.12277E-04   -0.63278E-05  1632   0.309E-02
   1 F= -.45639671E+03 E0= -.45639671E+03  d E =-.211913E-14
```

VASP's list of core levels for the supercell without the hole has it at -193.3443 eV. So the hole adds (-456.397) − (-368.715) + (-193.344) + 0.417 = -280.610 eV to the level's depth.

A hole in Ti1's 2p shell, on a 2×2×2 mesh. The settings with the hole are below, and then the last cycles without it and with it.

```
ENCUT = 450
LREAL = Auto
NBANDS = 161
ISMEAR = 0
SIGMA = 0.03
NELECT = 306.0
METAGGA = R2SCAN
ICORELEVEL = 2
CLNT = 2
CLN = 2
CLL = 1
CLZ = 1

       N       E                     dE             d eps       ncg     rms          rms(c)
DAV:   8    -0.371017517947E+03    0.82646E-05   -0.46425E-04  2568   0.903E-02    0.128E-01
DAV:   9    -0.371017499440E+03    0.18507E-04   -0.51195E-05  1160   0.490E-02
   1 F= -.37101750E+03 E0= -.37101750E+03  d E =-.699785E-17
the core state eigenenergies are
  33-  1s  -4908.6280  2s   -546.1498  2p   -454.0258

       N       E                     dE             d eps       ncg     rms          rms(c)
DAV:  59    -0.613442534514E+03   -0.14609E-03   -0.92811E-04  2704   0.104E-01    0.558E-01
DAV:  60    -0.613442529147E+03    0.53671E-05   -0.40226E-05  1112   0.342E-02
   1 F= -.61344253E+03 E0= -.61344253E+03  d E =-.131227E-15
```

VASP's list of core levels for the supercell without the hole has it at -454.0258 eV. So the hole adds (-613.443) − (-371.017) + (-454.026) + 0.417 = -696.034 eV to the level's depth.

| Site | Depth (eV) | Hole taken from | What it adds (eV) | Sum (eV) |
| --- | --- | --- | --- | --- |
| Cl1 | 193.400 | Cl1 | -280.516 | -87.116 |
| Cl2 | 193.199 | Cl2 | -280.610 | -87.410 |
| Ti1 | 453.977 | Ti1 | -696.034 | -242.057 |

### AlCl3, a competing phase

Within 0.02 Å its space group is C2/m, and its cell of 8 atoms has these vectors in Å, which fix x, y and z: a₁ = (2.9585, -5.1211, -0.0032); a₂ = (2.9585, 5.1211, -0.0032); a₃ = (-1.9209, 0.0000, 5.8078). Each atom's number in VASP's tables for this cell (a supercell has its own), its site and its fractional coordinates are:

```
  1 Al1   0.83347 0.16653 0.50000
  2 Al1   0.16653 0.83347 0.50000
  3 Cl1   0.78329 0.78329 0.27069
  4 Cl1   0.21671 0.21671 0.72931
  5 Cl2   0.57396 0.93029 0.72724
  6 Cl2   0.06971 0.42604 0.27276
  7 Cl2   0.42604 0.06971 0.27276
  8 Cl2   0.93029 0.57396 0.72724
```

(This table is printed above, under “NMR shieldings of NaTi3Al3Br4Cl18, polymorph F1”.)

The ground state in r²SCAN, on a 5×5×4 mesh, where the highest filled level is at 0.3244 and the lowest empty one at 6.2372 eV. Its core levels, by atom, are:

```
       N       E                     dE             d eps       ncg     rms          rms(c)
DAV:   9    -0.638036615504E+02   -0.37228E-06   -0.54473E-07  1824   0.465E-03
   1 F= -.63803662E+02 E0= -.63803662E+02  d E =-.306718E-13

the core state eigenenergies are
   1-  1s  -1529.9186  2s   -109.1953  2p    -70.1579
   2-  1s  -1529.9186  2s   -109.1953  2p    -70.1579
   3-  1s  -2775.8678  2s   -253.9374  2p   -192.8237
   4-  1s  -2775.8678  2s   -253.9374  2p   -192.8237
   5-  1s  -2775.8609  2s   -253.9332  2p   -192.8192
   6-  1s  -2775.8609  2s   -253.9332  2p   -192.8192
   7-  1s  -2775.8609  2s   -253.9332  2p   -192.8192
   8-  1s  -2775.8609  2s   -253.9332  2p   -192.8192
```

The ground state in LAK, on a 5×5×4 mesh, where the highest filled level is at 0.2517 and the lowest empty one at 6.3560 eV. Its core levels, by atom, are:

```
       N       E                     dE             d eps       ncg     rms          rms(c)
DAV:   9    -0.159615544742E+02    0.11234E-05   -0.85453E-07  1816   0.634E-03
   1 F= -.15961554E+02 E0= -.15961554E+02  d E =-.210693E-20

the core state eigenenergies are
   1-  1s  -1532.3201  2s   -111.1799  2p    -71.7354
   2-  1s  -1532.3201  2s   -111.1799  2p    -71.7354
   3-  1s  -2780.7689  2s   -256.6712  2p   -195.4087
   4-  1s  -2780.7689  2s   -256.6712  2p   -195.4087
   5-  1s  -2780.7623  2s   -256.6674  2p   -195.4047
   6-  1s  -2780.7623  2s   -256.6674  2p   -195.4047
   7-  1s  -2780.7623  2s   -256.6674  2p   -195.4047
   8-  1s  -2780.7623  2s   -256.6674  2p   -195.4047
```

A level's depth is the highest filled level less its own energy:

| Site | Shell | Depth in r²SCAN (eV) | Depth in LAK (eV) |
| --- | --- | --- | --- |
| Al1 | 2p | 70.482 | 71.987 |
| Cl1 | 2p | 193.148 | 195.660 |
| Cl2 | 2p | 193.144 | 195.656 |

Its holes are made in a supercell of 32 atoms, in which a hole's images lie at least 9.2 Å away. The electron leaves the cell, whose charge a uniform background cancels.

The charge's images are screened by the electrons' permittivity, which r²SCAN gives, for independent particles and at zero frequency, as:

```
  frequency dependent      REAL DIELECTRIC FUNCTION (independent particle, no local field effects) density-density
     E(ev)        X           Y           Z          XY          YZ          ZX
  --------------------------------------------------------------------------------------------------------------
    0.000000    3.365382    3.366843    3.244942    0.000000    0.000000   -0.002474
```

With it, Ewald's sum for a point charge in this supercell gives 0.700 eV, which the images have taken off the hole's energy and is added back.

A hole in Al1's 2p shell, on a 2×2×2 mesh. The settings with the hole are below, and then the last cycles without it and with it.

```
ENCUT = 450
LREAL = Auto
NBANDS = 104
ISMEAR = 0
SIGMA = 0.03
METAGGA = R2SCAN
ICORELEVEL = 2
CLNT = 1
CLN = 2
CLL = 1
CLZ = 1
NELECT = 192.0

       N       E                     dE             d eps       ncg     rms          rms(c)
DAV:   5    -0.255486705138E+03    0.31487E-04   -0.14660E-03  1304   0.101E-01    0.170E-01
DAV:   6    -0.255486680910E+03    0.24228E-04   -0.97563E-05   840   0.316E-02
   1 F= -.25548668E+03 E0= -.25548668E+03  d E =-.116127E-17
the core state eigenenergies are
   1-  1s  -1529.4535  2s   -108.7286  2p    -69.6912

       N       E                     dE             d eps       ncg     rms          rms(c)
DAV:  14    -0.258211706578E+03   -0.14779E-03   -0.13357E-03  1368   0.104E-01    0.665E-02
DAV:  15    -0.258211698965E+03    0.76133E-05   -0.78179E-05   896   0.294E-02
   1 F= -.25821170E+03 E0= -.25821170E+03  d E =-.132800E-13
```

VASP's list of core levels for the supercell without the hole has it at -69.6912 eV. So the hole adds (-258.212) − (-255.487) + (-69.691) + 0.700 = -71.717 eV to the level's depth.

A hole in Cl2's 2p shell, on a 2×2×2 mesh. The settings with the hole are below, and then the last cycles without it and with it.

```
ENCUT = 450
LREAL = Auto
NBANDS = 104
ISMEAR = 0
SIGMA = 0.03
METAGGA = R2SCAN
ICORELEVEL = 2
CLNT = 2
CLN = 2
CLL = 1
CLZ = 1
NELECT = 192.0

       N       E                     dE             d eps       ncg     rms          rms(c)
DAV:   5    -0.255505143895E+03    0.35850E-04   -0.17377E-03  1736   0.110E-01    0.187E-01
DAV:   6    -0.255505116853E+03    0.27042E-04   -0.10630E-04  1152   0.323E-02
   1 F= -.25550512E+03 E0= -.25550512E+03  d E =-.725004E-18
the core state eigenenergies are
   9-  1s  -2775.3882  2s   -253.4591  2p   -192.3453

       N       E                     dE             d eps       ncg     rms          rms(c)
DAV:  12    -0.343679130349E+03   -0.99242E-04   -0.69081E-04  1832   0.803E-02    0.105E-01
DAV:  13    -0.343679151422E+03   -0.21073E-04   -0.52871E-05  1088   0.241E-02
   1 F= -.34367915E+03 E0= -.34367915E+03  d E =-.819489E-15
```

VASP's list of core levels for the supercell without the hole has it at -192.3453 eV. So the hole adds (-343.679) − (-255.505) + (-192.345) + 0.700 = -279.820 eV to the level's depth.

| Site | Depth (eV) | Hole taken from | What it adds (eV) | Sum (eV) |
| --- | --- | --- | --- | --- |
| Al1 | 70.482 | Al1 | -71.717 | -1.234 |
| Cl1 | 193.148 | Cl2 | -279.820 | -86.672 |
| Cl2 | 193.144 | Cl2 | -279.820 | -86.676 |

### TiBr4, a competing phase

Within 0.02 Å its space group is C2/c, and its cell of 10 atoms has these vectors in Å, which fix x, y and z: a₁ = (-0.0552, 0.0000, 6.3126); a₂ = (6.1331, -3.7678, -0.0026); a₃ = (6.1331, 3.7678, -0.0026). Each atom's number in VASP's tables for this cell (a supercell has its own), its site and its fractional coordinates are:

(This output is printed above, under “Field gradients at the nuclei of NaTi3Al3Br4Cl18, polymorph F1”.)

(This table is printed above, under “NMR shieldings of NaTi3Al3Br4Cl18, polymorph F1”.)

The ground state in r²SCAN, on a 4×4×4 mesh, where the highest filled level is at 0.2802 and the lowest empty one at 2.2051 eV. Its core levels, by atom, are:

```
       N       E                     dE             d eps       ncg     rms          rms(c)
DAV:  13    -0.149924071361E+03    0.14784E-06   -0.35716E-06  1951   0.296E-02
   1 F= -.14992407E+03 E0= -.14992407E+03  d E =-.435238E-14

the core state eigenenergies are
   1-  1s  -4908.8741  2s   -546.2443  2p   -454.1331
   2-  1s  -4908.8741  2s   -546.2443  2p   -454.1331
   3-  1s -13386.3066  2s  -1751.8191  2p  -1548.8266  3s   -241.9626  3p   -176.6122
       3d    -68.0290
   4-  1s -13386.3066  2s  -1751.8191  2p  -1548.8266  3s   -241.9626  3p   -176.6122
       3d    -68.0290
   5-  1s -13386.3066  2s  -1751.8191  2p  -1548.8266  3s   -241.9626  3p   -176.6122
       3d    -68.0290
   6-  1s -13386.3066  2s  -1751.8191  2p  -1548.8266  3s   -241.9626  3p   -176.6122
       3d    -68.0290
   7-  1s -13386.0936  2s  -1751.6087  2p  -1548.6159  3s   -241.7554  3p   -176.4052
       3d    -67.8226
   8-  1s -13386.0936  2s  -1751.6087  2p  -1548.6159  3s   -241.7554  3p   -176.4052
       3d    -67.8226
   9-  1s -13386.0936  2s  -1751.6087  2p  -1548.6159  3s   -241.7554  3p   -176.4052
       3d    -67.8226
  10-  1s -13386.0936  2s  -1751.6087  2p  -1548.6159  3s   -241.7554  3p   -176.4052
       3d    -67.8226
```

The ground state in LAK, on a 4×4×4 mesh, where the highest filled level is at 0.3482 and the lowest empty one at 2.3761 eV. Its core levels, by atom, are:

```
       N       E                     dE             d eps       ncg     rms          rms(c)
DAV:  13     0.119791802125E+03    0.98162E-07   -0.30181E-06  1719   0.191E-02
   1 F= 0.11979180E+03 E0= 0.11979180E+03  d E =-.260337E-21

the core state eigenenergies are
   1-  1s  -4917.1350  2s   -550.1605  2p   -458.3881
   2-  1s  -4917.1350  2s   -550.1605  2p   -458.3881
   3-  1s -13401.2995  2s  -1759.5589  2p  -1557.4036  3s   -245.6705  3p   -180.0366
       3d    -70.7563
   4-  1s -13401.2995  2s  -1759.5589  2p  -1557.4036  3s   -245.6705  3p   -180.0366
       3d    -70.7563
   5-  1s -13401.2995  2s  -1759.5589  2p  -1557.4036  3s   -245.6705  3p   -180.0366
       3d    -70.7563
   6-  1s -13401.2995  2s  -1759.5589  2p  -1557.4036  3s   -245.6705  3p   -180.0366
       3d    -70.7563
   7-  1s -13401.0863  2s  -1759.3468  2p  -1557.1913  3s   -245.4599  3p   -179.8265
       3d    -70.5469
   8-  1s -13401.0863  2s  -1759.3468  2p  -1557.1913  3s   -245.4599  3p   -179.8265
       3d    -70.5469
   9-  1s -13401.0863  2s  -1759.3468  2p  -1557.1913  3s   -245.4599  3p   -179.8265
       3d    -70.5469
  10-  1s -13401.0863  2s  -1759.3468  2p  -1557.1913  3s   -245.4599  3p   -179.8265
       3d    -70.5469
```

A level's depth is the highest filled level less its own energy:

| Site | Shell | Depth in r²SCAN (eV) | Depth in LAK (eV) |
| --- | --- | --- | --- |
| Ti1 | 2p | 454.413 | 458.736 |
| Br1 | 3d | 68.309 | 71.105 |
| Br2 | 3d | 68.103 | 70.895 |

Its holes are made in a supercell of 40 atoms, in which a hole's images lie at least 9.8 Å away. The electron leaves the cell, whose charge a uniform background cancels.

The charge's images are screened by the electrons' permittivity, which r²SCAN gives, for independent particles and at zero frequency, as:

```
  frequency dependent      REAL DIELECTRIC FUNCTION (independent particle, no local field effects) density-density
     E(ev)        X           Y           Z          XY          YZ          ZX
  --------------------------------------------------------------------------------------------------------------
    0.000000    6.142654    5.730331    5.984119    0.000000    0.000000    0.355549
```

With it, Ewald's sum for a point charge in this supercell gives 0.322 eV, which the images have taken off the hole's energy and is added back.

A hole in Ti1's 2p shell, on a 2×2×2 mesh. The settings with the hole are below, and then the last cycles without it and with it.

```
ENCUT = 450
LREAL = Auto
NBANDS = 161
ISMEAR = 0
SIGMA = 0.03
NELECT = 306.0
METAGGA = R2SCAN
ICORELEVEL = 2
CLNT = 1
CLN = 2
CLL = 1
CLZ = 1

       N       E                     dE             d eps       ncg     rms          rms(c)
DAV:   8    -0.583637271955E+03    0.15980E-03   -0.18870E-03  2808   0.124E-01    0.662E-02
DAV:   9    -0.583637264673E+03    0.72821E-05   -0.20637E-04  1992   0.878E-02
   1 F= -.58363726E+03 E0= -.58363726E+03  d E =-.566131E-15
the core state eigenenergies are
   1-  1s  -4909.0595  2s   -546.4563  2p   -454.3420

       N       E                     dE             d eps       ncg     rms          rms(c)
DAV:  53    -0.826128578426E+03   -0.21747E-03   -0.12207E-03  1904   0.859E-02    0.584E-01
DAV:  54    -0.826128611702E+03   -0.33276E-04   -0.51994E-05  1152   0.572E-02
   1 F= -.82612861E+03 E0= -.82612861E+03  d E =-.300590E-21
```

VASP's list of core levels for the supercell without the hole has it at -454.3420 eV. So the hole adds (-826.129) − (-583.637) + (-454.342) + 0.322 = -696.511 eV to the level's depth.

A hole in Br1's 3d shell, on a 2×2×2 mesh. The settings with the hole are below, and then the last cycles without it and with it.

```
ENCUT = 450
LREAL = Auto
NBANDS = 160
ISMEAR = 0
SIGMA = 0.03
METAGGA = R2SCAN
ICORELEVEL = 2
CLNT = 2
CLN = 3
CLL = 2
CLZ = 1
NELECT = 304.0

       N       E                     dE             d eps       ncg     rms          rms(c)
DAV:   7    -0.581378825434E+03    0.17541E-04   -0.11201E-03  3384   0.103E-01    0.335E-02
DAV:   8    -0.581378820003E+03    0.54311E-05   -0.10835E-04  1496   0.413E-02
   1 F= -.58137882E+03 E0= -.58137882E+03  d E =-.415318E-27
the core state eigenenergies are
   9-  1s -13386.6011  2s  -1752.1128  2p  -1549.1204  3s   -242.2548  3p   -176.9043
       3d    -68.3210

       N       E                     dE             d eps       ncg     rms          rms(c)
DAV:  15    -0.647821983283E+03    0.96358E-04   -0.41688E-04  3080   0.717E-02    0.498E-02
DAV:  16    -0.647822010851E+03   -0.27569E-04   -0.15842E-04  2136   0.425E-02
   1 F= -.64782201E+03 E0= -.64782201E+03  d E =-.843352E-20
```

VASP's list of core levels for the supercell without the hole has it at -68.3210 eV. So the hole adds (-647.822) − (-581.379) + (-68.321) + 0.322 = -134.442 eV to the level's depth.

A hole in Br2's 3d shell, on a 2×2×2 mesh. The settings with the hole are below, and then the last cycles without it and with it.

```
ENCUT = 450
LREAL = Auto
NBANDS = 160
ISMEAR = 0
SIGMA = 0.03
METAGGA = R2SCAN
ICORELEVEL = 2
CLNT = 2
CLN = 3
CLL = 2
CLZ = 1
NELECT = 304.0

       N       E                     dE             d eps       ncg     rms          rms(c)
DAV:   7    -0.581378510120E+03    0.22877E-04   -0.10831E-03  3352   0.911E-02    0.292E-02
DAV:   8    -0.581378512775E+03   -0.26549E-05   -0.21346E-04  2368   0.515E-02
   1 F= -.58137851E+03 E0= -.58137851E+03  d E =-.135048E-27
the core state eigenenergies are
   9-  1s -13386.3838  2s  -1751.8985  2p  -1548.9058  3s   -242.0447  3p   -176.6945
       3d    -68.1118

       N       E                     dE             d eps       ncg     rms          rms(c)
DAV:  18    -0.648105621816E+03    0.38644E-03   -0.15127E-03  3304   0.107E-01    0.902E-02
DAV:  19    -0.648105596107E+03    0.25708E-04   -0.35672E-04  2872   0.512E-02
   1 F= -.64810560E+03 E0= -.64810560E+03  d E =-.922748E-17
```

VASP's list of core levels for the supercell without the hole has it at -68.1118 eV. So the hole adds (-648.106) − (-581.379) + (-68.112) + 0.322 = -134.516 eV to the level's depth.

| Site | Depth (eV) | Hole taken from | What it adds (eV) | Sum (eV) |
| --- | --- | --- | --- | --- |
| Ti1 | 454.413 | Ti1 | -696.511 | -242.098 |
| Br1 | 68.309 | Br1 | -134.442 | -66.133 |
| Br2 | 68.103 | Br2 | -134.516 | -66.414 |

### Shifts

So Na1's line lies at -182.363 − (-182.500) = +0.14 eV from it. The column without the hole is the same difference of the depths alone, and the error bar is how much that changes in LAK.

| Element | Reference | Mean of its sums (eV) |
| --- | --- | --- |
| Al | AlCl3 | -1.234 |
| Cl | TiCl4 | -87.263 |
| Ti | TiCl4 | -242.057 |
| Br | TiBr4 | -66.273 |

| Line | Phase | Site | Atoms | Reference | Shift (eV) | That shell's level, without the hole (eV) | Own hole |
| --- | --- | --- | --- | --- | --- | --- | --- |
| Al 2p | F1-1070 | Al1 | 1 | AlCl3 | -0.04 ± 0.02 | -0.39 | no |
| Al 2p | F1-1070 | Al2 | 1 | AlCl3 | +0.36 ± 0.01 | +0.07 | no |
| Al 2p | F1-1070 | Al3 | 1 | AlCl3 | +0.00 ± 0.01 | -0.34 | no |
| Al 2p | F1-1070 | Al4 | 1 | AlCl3 | -0.08 ± 0.02 | -0.44 | yes |
| Al 2p | F1-1070 | Al5 | 1 | AlCl3 | +0.40 ± 0.02 | +0.11 | yes |
| Al 2p | F1-1070 | Al6 | 1 | AlCl3 | +0.01 ± 0.01 | -0.32 | yes |
| Cl 2p | F1-1070 | Cl1 | 1 | TiCl4 | +1.05 ± 0.08 | -0.01 | no |
| Cl 2p | F1-1070 | Cl2 | 1 | TiCl4 | +0.50 ± 0.08 | -0.54 | no |
| Cl 2p | F1-1070 | Cl3 | 1 | TiCl4 | +0.36 ± 0.06 | -0.02 | no |
| Cl 2p | F1-1070 | Cl4 | 1 | TiCl4 | +0.90 ± 0.08 | -0.16 | no |
| Cl 2p | F1-1070 | Cl5 | 1 | TiCl4 | +2.10 ± 0.10 | +1.14 | yes |
| Cl 2p | F1-1070 | Cl6 | 1 | TiCl4 | +0.98 ± 0.09 | -0.08 | no |
| Cl 2p | F1-1070 | Cl7 | 1 | TiCl4 | +0.61 ± 0.07 | +0.23 | no |
| Cl 2p | F1-1070 | Cl8 | 1 | TiCl4 | +0.90 ± 0.09 | -0.15 | no |
| Cl 2p | F1-1070 | Cl9 | 1 | TiCl4 | +0.67 ± 0.08 | +0.30 | no |
| Cl 2p | F1-1070 | Cl10 | 1 | TiCl4 | +0.32 ± 0.05 | -0.05 | no |
| Cl 2p | F1-1070 | Cl11 | 1 | TiCl4 | +0.37 ± 0.06 | -0.01 | no |
| Cl 2p | F1-1070 | Cl12 | 1 | TiCl4 | +0.54 ± 0.09 | -0.50 | no |
| Cl 2p | F1-1070 | Cl13 | 1 | TiCl4 | +0.35 ± 0.05 | -0.03 | no |
| Cl 2p | F1-1070 | Cl14 | 1 | TiCl4 | +0.62 ± 0.07 | +0.25 | no |
| Cl 2p | F1-1070 | Cl15 | 1 | TiCl4 | +0.40 ± 0.08 | +0.03 | no |
| Cl 2p | F1-1070 | Cl16 | 1 | TiCl4 | +0.62 ± 0.07 | -0.42 | no |
| Cl 2p | F1-1070 | Cl17 | 1 | TiCl4 | +0.89 ± 0.09 | -0.17 | no |
| Cl 2p | F1-1070 | Cl18 | 1 | TiCl4 | +2.09 ± 0.10 | +1.14 | no |
| Cl 2p | F1-1070 | Cl19 | 1 | TiCl4 | +1.12 ± 0.09 | +0.06 | yes |
| Cl 2p | F1-1070 | Cl20 | 1 | TiCl4 | +0.41 ± 0.07 | +0.04 | no |
| Cl 2p | F1-1070 | Cl21 | 1 | TiCl4 | +0.47 ± 0.09 | -0.57 | yes |
| Cl 2p | F1-1070 | Cl22 | 1 | TiCl4 | +0.42 ± 0.08 | +0.04 | no |
| Cl 2p | F1-1070 | Cl23 | 1 | TiCl4 | +0.92 ± 0.09 | -0.13 | no |
| Cl 2p | F1-1070 | Cl24 | 1 | TiCl4 | +2.09 ± 0.10 | +1.13 | no |
| Cl 2p | F1-1070 | Cl25 | 1 | TiCl4 | +0.75 ± 0.08 | +0.37 | no |
| Cl 2p | F1-1070 | Cl26 | 1 | TiCl4 | +0.98 ± 0.09 | -0.08 | no |
| Cl 2p | F1-1070 | Cl27 | 1 | TiCl4 | +0.89 ± 0.10 | -0.17 | no |
| Cl 2p | F1-1070 | Cl28 | 1 | TiCl4 | +0.63 ± 0.07 | +0.26 | no |
| Cl 2p | F1-1070 | Cl29 | 1 | TiCl4 | +0.42 ± 0.08 | +0.05 | no |
| Cl 2p | F1-1070 | Cl30 | 1 | TiCl4 | +0.49 ± 0.09 | -0.55 | no |
| Cl 2p | F1-1070 | Cl31 | 1 | TiCl4 | +0.36 ± 0.06 | -0.01 | yes |
| Cl 2p | F1-1070 | Cl32 | 1 | TiCl4 | +0.36 ± 0.06 | -0.02 | no |
| Cl 2p | F1-1070 | Cl33 | 1 | TiCl4 | +0.60 ± 0.07 | +0.23 | no |
| Cl 2p | F1-1070 | Cl34 | 1 | TiCl4 | +0.68 ± 0.09 | -0.37 | no |
| Cl 2p | F1-1070 | Cl35 | 1 | TiCl4 | +0.84 ± 0.09 | -0.22 | no |
| Cl 2p | F1-1070 | Cl36 | 1 | TiCl4 | +2.09 ± 0.10 | +1.13 | no |
| Cl 2p | TiCl4 | Cl1 | 4 | TiCl4 | +0.15 ± <0.01 | +0.10 | yes |
| Cl 2p | TiCl4 | Cl2 | 4 | TiCl4 | -0.15 ± <0.01 | -0.10 | yes |
| Cl 2p | AlCl3 | Cl1 | 2 | TiCl4 | +0.59 ± <0.01 | -0.15 | no |
| Cl 2p | AlCl3 | Cl2 | 4 | TiCl4 | +0.59 ± <0.01 | -0.16 | yes |
| Ti 2p | F1-1070 | Ti1 | 1 | TiCl4 | -0.43 ± 0.44 | -0.73 | no |
| Ti 2p | F1-1070 | Ti2 | 1 | TiCl4 | -0.45 ± 0.44 | -0.75 | yes |
| Ti 2p | F1-1070 | Ti3 | 1 | TiCl4 | +0.03 ± 0.42 | -0.34 | yes |
| Ti 2p | F1-1070 | Ti4 | 1 | TiCl4 | -0.04 ± 0.43 | -0.56 | yes |
| Ti 2p | F1-1070 | Ti5 | 1 | TiCl4 | -0.44 ± 0.44 | -0.74 | no |
| Ti 2p | F1-1070 | Ti6 | 1 | TiCl4 | +0.00 ± 0.42 | -0.37 | no |
| Ti 2p | TiBr4 | Ti1 | 2 | TiCl4 | -0.04 ± 0.01 | +0.44 | yes |
| Br 3d | F1-1070 | Br1 | 1 | TiBr4 | -0.21 ± 0.03 | -0.76 | no |
| Br 3d | F1-1070 | Br2 | 1 | TiBr4 | -0.19 ± 0.02 | -0.73 | no |
| Br 3d | F1-1070 | Br3 | 1 | TiBr4 | +0.33 ± 0.05 | -0.36 | yes |
| Br 3d | F1-1070 | Br4 | 1 | TiBr4 | -0.22 ± 0.02 | -0.77 | no |
| Br 3d | F1-1070 | Br5 | 1 | TiBr4 | -0.17 ± 0.02 | -0.71 | no |
| Br 3d | F1-1070 | Br6 | 1 | TiBr4 | +0.02 ± 0.04 | -0.52 | no |
| Br 3d | F1-1070 | Br7 | 1 | TiBr4 | -0.23 ± 0.02 | -0.78 | yes |
| Br 3d | F1-1070 | Br8 | 1 | TiBr4 | -0.21 ± 0.02 | -0.76 | no |
| Br 3d | TiBr4 | Br1 | 4 | TiBr4 | +0.14 ± <0.01 | +0.10 | yes |
| Br 3d | TiBr4 | Br2 | 4 | TiBr4 | -0.14 ± <0.01 | -0.10 | yes |

Where a hole closes the gap in one of two crystals that are compared, that crystal's correction for images is added to the ± of that line's shifts and spacings, and where it does in both, the difference between their corrections is.

The spacing of two elements' lines needs no valence top, and no correction for images while both holes stay compact, so its change from a competing phase is the surer mark. Its error bar is how much the same change, taken from the depths alone, differs in LAK.

| Lines | Phase | Competing phase | Difference of the mean sums (eV) | The same in the competing phase (eV) | Change (eV) |
| --- | --- | --- | --- | --- | --- |
| Cl 2p − Al 2p | F1-1070 | AlCl3 | -85.337 | -85.440 | +0.10 ± 0.06 |
| Ti 2p − Cl 2p | F1-1070 | TiCl4 | -155.817 | -154.794 | -1.02 ± 0.50 |
| Br 3d − Ti 2p | F1-1070 | TiBr4 | 175.898 | 175.825 | +0.07 ± 0.44 |

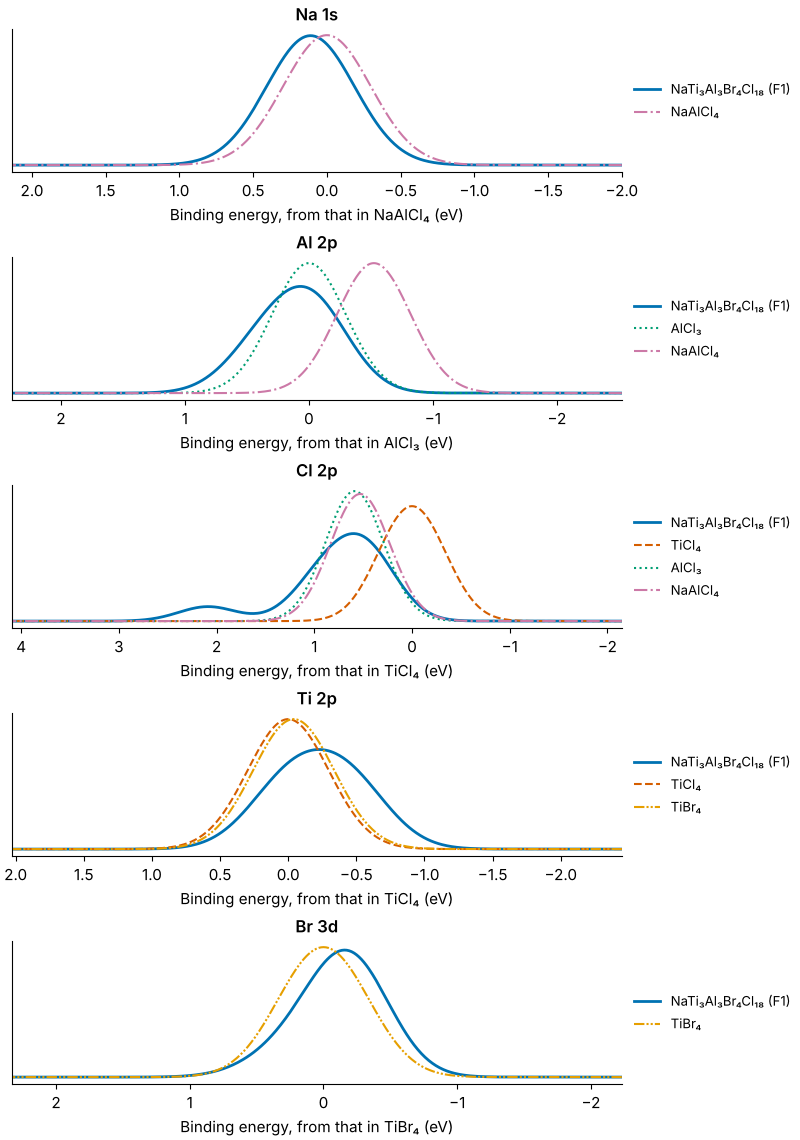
The core-level photoemission lines of NaTi3Al3Br4Cl18 (F1) and of its competing phases, with a core hole, in r²SCAN. Each crystal's energies are counted from its own valence top, or Fermi level if it has no gap, so unless both are metals, an offset between two crystals' lines includes the difference between those zeros. Each panel's zero is the mean line of the phase that its axis names. Lines are drawn 0.7 eV wide, without spin–orbit partners or satellites.

### Wall times

Each is the whole time from the start to the converged result. Like runs can differ several times over from one machine to another.

```
VASP, r²SCAN, core levels, NaTi3Al3Br4Cl18 (F1-1070), 58 atoms, 500 eV, 3×2×2 k-points: 56.5 min on 16 virtual CPU cores (Intel(R) Xeon(R) Processor @ 2.80GHz)
VASP, LAK, core levels, NaTi3Al3Br4Cl18 (F1-1070), 58 atoms, 500 eV, 3×2×2 k-points: 36.3 min on 16 virtual CPU cores (Intel(R) Xeon(R) Processor)
VASP, r²SCAN, permittivity, NaTi3Al3Br4Cl18 (F1-1070), 58 atoms, 450 eV, 3×2×2 k-points: 36.9 min on 60 virtual CPU cores (AMD EPYC)
VASP, r²SCAN, ground state, a hole in Na1's 1s and its K edge, NaTi3Al3Br4Cl18 (F1-1070), 116 atoms, 450 eV, 2×2×2 k-points, then 2340 bands on 2×2×2: 76.9 min on 60 virtual CPU cores (AMD EPYC)
VASP, r²SCAN, ground state and a hole in Al4's 2p, NaTi3Al3Br4Cl18 (F1-1070), 116 atoms, 450 eV, 2×2×2 k-points: 88.2 min on 16 virtual CPU cores (AMD EPYC)
VASP, r²SCAN, ground state and a hole in Al5's 2p, NaTi3Al3Br4Cl18 (F1-1070), 116 atoms, 450 eV, 2×2×2 k-points: 147.7 min on 16 virtual CPU cores (AMD EPYC)
VASP, r²SCAN, ground state and a hole in Al6's 2p, NaTi3Al3Br4Cl18 (F1-1070), 116 atoms, 450 eV, 2×2×2 k-points: 101.3 min on 16 virtual CPU cores (AMD EPYC)
VASP, r²SCAN, ground state and a hole in Cl5's 2p, NaTi3Al3Br4Cl18 (F1-1070), 116 atoms, 450 eV, 2×2×2 k-points: 82.6 min on 16 virtual CPU cores (AMD EPYC)
VASP, r²SCAN, ground state and a hole in Cl19's 2p, NaTi3Al3Br4Cl18 (F1-1070), 116 atoms, 450 eV, 2×2×2 k-points: 86.8 min on 16 virtual CPU cores (AMD EPYC)
VASP, r²SCAN, ground state and a hole in Cl21's 2p, NaTi3Al3Br4Cl18 (F1-1070), 116 atoms, 450 eV, 2×2×2 k-points: 64.7 min on 16 virtual CPU cores (Intel(R) Xeon(R) Processor)
VASP, r²SCAN, ground state and a hole in Cl31's 2p, NaTi3Al3Br4Cl18 (F1-1070), 116 atoms, 450 eV, 2×2×2 k-points: 77.1 min on 16 virtual CPU cores (Intel(R) Xeon(R) Processor)
VASP, r²SCAN, ground state and a hole in Ti2's 2p, NaTi3Al3Br4Cl18 (F1-1070), 116 atoms, 450 eV, 2×2×2 k-points: 227.6 min on 16 virtual CPU cores (Intel(R) Xeon(R) Processor @ 2.80GHz)
VASP, r²SCAN, ground state and a hole in Ti3's 2p, NaTi3Al3Br4Cl18 (F1-1070), 116 atoms, 450 eV, 2×2×2 k-points: 167.9 min on 60 virtual CPU cores (AMD EPYC)
VASP, r²SCAN, ground state and a hole in Ti4's 2p, NaTi3Al3Br4Cl18 (F1-1070), 116 atoms, 450 eV, 2×2×2 k-points: 262.3 min on 16 virtual CPU cores (AMD EPYC)
VASP, r²SCAN, ground state and a hole in Br3's 3d, NaTi3Al3Br4Cl18 (F1-1070), 116 atoms, 450 eV, 2×2×2 k-points: 64.9 min on 16 virtual CPU cores (AMD EPYC)
VASP, r²SCAN, ground state and a hole in Br7's 3d, NaTi3Al3Br4Cl18 (F1-1070), 116 atoms, 450 eV, 2×2×2 k-points: 113.5 min on 16 virtual CPU cores (AMD EPYC)
VASP, r²SCAN, core levels, TiCl4, 10 atoms, 500 eV, 4×4×4 k-points: 1.0 min on 16 virtual CPU cores (AMD EPYC)
VASP, LAK, core levels, TiCl4, 10 atoms, 500 eV, 4×4×4 k-points: 1.1 min on 16 virtual CPU cores (AMD EPYC)
VASP, r²SCAN, permittivity, TiCl4, 10 atoms, 450 eV, 5×5×5 k-points: 1.6 min on 16 virtual CPU cores (Intel(R) Xeon(R) Processor)
VASP, r²SCAN, ground state and a hole in Cl1's 2p, TiCl4, 40 atoms, 450 eV, 2×2×2 k-points: 4.4 min on 16 virtual CPU cores (AMD EPYC)
VASP, r²SCAN, ground state and a hole in Cl2's 2p, TiCl4, 40 atoms, 450 eV, 2×2×2 k-points: 5.5 min on 16 virtual CPU cores (Intel(R) Xeon(R) Processor)
VASP, r²SCAN, ground state and a hole in Ti1's 2p, TiCl4, 40 atoms, 450 eV, 2×2×2 k-points: 13.0 min on 16 virtual CPU cores (AMD EPYC)
VASP, r²SCAN, core levels, AlCl3, 8 atoms, 500 eV, 5×5×4 k-points: 0.65 min on 16 virtual CPU cores (AMD EPYC)
VASP, LAK, core levels, AlCl3, 8 atoms, 500 eV, 5×5×4 k-points: 0.80 min on 16 virtual CPU cores (AMD EPYC)
VASP, r²SCAN, permittivity, AlCl3, 8 atoms, 450 eV, 4×4×4 k-points: 1.0 min on 16 virtual CPU cores (AMD EPYC)
VASP, r²SCAN, ground state and a hole in Al1's 2p, AlCl3, 32 atoms, 450 eV, 2×2×2 k-points: 2.4 min on 16 virtual CPU cores (AMD EPYC)
VASP, r²SCAN, ground state and a hole in Cl2's 2p, AlCl3, 32 atoms, 450 eV, 2×2×2 k-points: 2.0 min on 16 virtual CPU cores (AMD EPYC)
VASP, r²SCAN, core levels, TiBr4, 10 atoms, 500 eV, 4×4×4 k-points: 1.4 min on 16 virtual CPU cores (AMD EPYC)
VASP, LAK, core levels, TiBr4, 10 atoms, 500 eV, 4×4×4 k-points: 2.0 min on 16 virtual CPU cores (Intel(R) Xeon(R) Processor @ 2.80GHz)
VASP, r²SCAN, permittivity, TiBr4, 10 atoms, 450 eV, 5×4×4 k-points: 3.9 min on 16 virtual CPU cores (AMD EPYC)
VASP, r²SCAN, ground state and a hole in Ti1's 2p, TiBr4, 40 atoms, 450 eV, 2×2×2 k-points: 18.5 min on 16 virtual CPU cores (AMD EPYC)
VASP, r²SCAN, ground state and a hole in Br1's 3d, TiBr4, 40 atoms, 450 eV, 2×2×2 k-points: 8.4 min on 16 virtual CPU cores (AMD EPYC)
VASP, r²SCAN, ground state and a hole in Br2's 3d, TiBr4, 40 atoms, 450 eV, 2×2×2 k-points: 9.5 min on 16 virtual CPU cores (AMD EPYC)
```

Further known sources of error: a numerical error that none of the above covers.

## Valence photoemission of NaTi3Al3Br4Cl18, polymorph F1

An X-ray ejects a valence electron from close to a nucleus, where its orbital is much as in the free atom. So the spectrum is the density of filled states, with each element's s, p, d and f parts weighted by that atomic shell's cross-section: I(E) = Σ (σ/s) × D(E), with s the share that is explained below. The weights fall at different rates as the photons harden, so two photon energies tell the orbitals apart.

The states are from r²SCAN, at a cutoff of 500 eV, on the structure that r²SCAN+rVV10 relaxed, and are repeated in LAK, a meta-GGA of another design, for an error bar. Their energies are Kohn–Sham levels, which put localised bands at too small a binding energy. Spin–orbit splitting, satellites, lifetimes and the angle of emission are left out. Spectra are broadened to 0.6 eV at half height.

A cross-section is for a whole electron, while D(E) counts only the part of each state that lies inside the atoms' spheres. So each cross-section is divided by the share of the free atom's orbital that lies inside the same sphere. That is rough where the share is small, as for a cation's empty outer shells.

Nothing bound by more than 34 eV is shown. That limit cuts through these bands, whose peaks may be missing or too low: Ti p in F1-1070, Ti p in TiCl4.

Ordering of polymorph F1: F1-1070, P1, 58 atoms, standing for orderings with 47% of the polymorph's weight at 300 K.

They made up the lowest mixture of competing phases at 0 K in the learned potential of the structure search. DFT may favour another mixture, so a sample that split could hold other phases, with other spectra.

The cross-sections are calculated for free atoms in their ground configurations, in the Hartree–Fock–Slater model, without relativity. For each electron of a shell l they are σ = (4π²αω/3)[l R(l − 1)² + (l + 1) R(l + 1)²]/(2l + 1), with R the radial dipole integral to the continuum. Each orbital is given the cross-section of the element's outermost shell of that kind. Where the filled s or p shell beneath is in the valence too, states within 6 eV of that deep band's peak are given the deep shell's cross-section instead. A d or f part with no such shell in the valence is mostly the neighbours' tails, and gets no weight.

| Shell | Level in the free atom (eV) | Barns per electron at 1.5 keV | Barns per electron at 6 keV | Radius set for the sphere (Å) | Share inside it |
| --- | --- | --- | --- | --- | --- |
| Na 3p | -3.0 | 5.25 | 0.0344 | 1.45 | 0.0663 |
| Na 2p | -36.3 | 423 | 2.74 | 1.45 | 0.999 |
| Al 3s | -10.1 | 357 | 10.2 | 1.21 | 0.498 |
| Al 3p | -4.9 | 43.9 | 0.338 | 1.21 | 0.254 |
| Cl 3s | -24.7 | 1230 | 44.4 | 1.1 | 0.851 |
| Cl 3p | -12.3 | 378 | 3.89 | 1.1 | 0.719 |
| Ti 4s | -6.2 | 237 | 10.4 | 1.45 | 0.315 |
| Ti 4p | -3.4 | 58.3 | 0.831 | 1.45 | 0.104 |
| Ti 3p | -44.6 | 1800 | 25.2 | 1.45 | 0.997 |
| Ti 3d | -8.6 | 90.9 | 0.285 | 1.45 | 0.938 |
| Br 4s | -23.4 | 1240 | 75.1 | 1.2 | 0.854 |
| Br 4p | -11.2 | 868 | 23.5 | 1.2 | 0.684 |
| Na 3s | -5.1 | 85.5 | 2.13 | 1.45 | 0.228 |

### NaTi3Al3Br4Cl18, polymorph F1, ordering F1-1070

In r²SCAN, on a 3×2×2 mesh, the highest filled level is at -0.9313 eV. The settings and the last cycles are below, and then, as a sample of VASP's projections, those of the highest filled band at the first k-point. The atoms are 2 Na, 6 Al, 36 Cl, 6 Ti, 8 Br, in that order.

```
ENCUT = 500
ISMEAR = 0
SIGMA = 0.03
METAGGA = R2SCAN
LORBIT = 1
RWIGS = 1.45 1.21 1.1 1.45 1.2

       N       E                     dE             d eps       ncg     rms          rms(c)
DAV:   7    -0.562677928998E+03    0.24341E-03   -0.24593E-03  7288   0.153E-01    0.158E-01
DAV:   8    -0.562677873427E+03    0.55570E-04   -0.13136E-04  3928   0.933E-02
   1 F= -.56267787E+03 E0= -.56267787E+03  d E =-.408183E-14

band   206 # energy   -0.93163673 # occ.  2.00000000
ion      s     py     pz     px    dxy    dyz    dz2    dxz  x2-y2  fy3x2   fxyz   fyz2    fz3   fxz2   fzx2    fx3    tot
    1  0.000  0.000  0.000  0.000  0.000  0.000  0.000  0.000  0.000  0.000  0.000  0.000  0.000  0.000  0.000  0.000  0.000
    2  0.000  0.000  0.000  0.000  0.000  0.000  0.000  0.000  0.000  0.000  0.000  0.000  0.000  0.000  0.000  0.000  0.000
    3  0.000  0.000  0.000  0.000  0.000  0.000  0.000  0.000  0.000  0.000  0.000  0.000  0.000  0.000  0.000  0.000  0.000
    4  0.000  0.000  0.000  0.000  0.000  0.000  0.000  0.000  0.000  0.000  0.000  0.000  0.000  0.000  0.000  0.000  0.001
    5  0.000  0.000  0.000  0.000  0.000  0.000  0.000  0.000  0.000  0.000  0.000  0.000  0.000  0.000  0.000  0.000  0.001
    6  0.000  0.000  0.000  0.000  0.000  0.000  0.000  0.000  0.000  0.000  0.000  0.000  0.000  0.000  0.000  0.000  0.000
    7  0.000  0.000  0.000  0.000  0.000  0.000  0.000  0.000  0.000  0.000  0.000  0.000  0.000  0.000  0.000  0.000  0.000
    8  0.000  0.000  0.000  0.000  0.000  0.000  0.000  0.000  0.000  0.000  0.000  0.000  0.000  0.000  0.000  0.000  0.000
    9  0.000  0.000  0.000  0.000  0.000  0.000  0.000  0.000  0.000  0.000  0.000  0.000  0.000  0.000  0.000  0.000  0.000
   10  0.000  0.006  0.003  0.000  0.000  0.000  0.000  0.000  0.000  0.000  0.000  0.000  0.000  0.000  0.000  0.000  0.009
   11  0.000  0.000  0.012  0.000  0.000  0.000  0.000  0.000  0.000  0.000  0.000  0.000  0.000  0.000  0.000  0.000  0.013
   12  0.000  0.001  0.000  0.000  0.000  0.000  0.000  0.000  0.000  0.000  0.000  0.000  0.000  0.000  0.000  0.000  0.002
   13  0.000  0.000  0.000  0.000  0.000  0.000  0.000  0.000  0.000  0.000  0.000  0.000  0.000  0.000  0.000  0.000  0.000
   14  0.000  0.000  0.000  0.000  0.000  0.000  0.000  0.000  0.000  0.000  0.000  0.000  0.000  0.000  0.000  0.000  0.001
   15  0.000  0.000  0.001  0.000  0.000  0.000  0.000  0.000  0.000  0.000  0.000  0.000  0.000  0.000  0.000  0.000  0.002
   16  0.000  0.000  0.000  0.000  0.000  0.000  0.000  0.000  0.000  0.000  0.000  0.000  0.000  0.000  0.000  0.000  0.000
   17  0.000  0.000  0.001  0.000  0.000  0.000  0.000  0.000  0.000  0.000  0.000  0.000  0.000  0.000  0.000  0.000  0.001
   18  0.000  0.000  0.002  0.000  0.000  0.000  0.000  0.000  0.000  0.000  0.000  0.000  0.000  0.000  0.000  0.000  0.002
   19  0.000  0.004  0.008  0.000  0.000  0.000  0.000  0.000  0.000  0.000  0.000  0.000  0.000  0.000  0.000  0.000  0.013
   20  0.000  0.000  0.000  0.000  0.000  0.000  0.000  0.000  0.000  0.000  0.000  0.000  0.000  0.000  0.000  0.000  0.001
   21  0.000  0.000  0.004  0.000  0.000  0.000  0.000  0.000  0.000  0.000  0.000  0.000  0.000  0.000  0.000  0.000  0.004
   22  0.000  0.001  0.000  0.004  0.000  0.000  0.000  0.000  0.000  0.000  0.000  0.000  0.000  0.000  0.000  0.000  0.005
   23  0.000  0.000  0.000  0.000  0.000  0.000  0.000  0.000  0.000  0.000  0.000  0.000  0.000  0.000  0.000  0.000  0.001
   24  0.000  0.020  0.003  0.003  0.000  0.000  0.000  0.000  0.000  0.000  0.000  0.000  0.000  0.000  0.000  0.000  0.025
   25  0.000  0.000  0.000  0.000  0.000  0.000  0.000  0.000  0.000  0.000  0.000  0.000  0.000  0.000  0.000  0.000  0.000
   26  0.000  0.000  0.000  0.000  0.000  0.000  0.000  0.000  0.000  0.000  0.000  0.000  0.000  0.000  0.000  0.000  0.000
   27  0.000  0.000  0.000  0.000  0.000  0.000  0.000  0.000  0.000  0.000  0.000  0.000  0.000  0.000  0.000  0.000  0.000
   28  0.000  0.002  0.000  0.000  0.000  0.000  0.000  0.000  0.000  0.000  0.000  0.000  0.000  0.000  0.000  0.000  0.002
   29  0.000  0.018  0.000  0.012  0.000  0.000  0.000  0.000  0.000  0.000  0.000  0.000  0.000  0.000  0.000  0.000  0.030
   30  0.000  0.000  0.003  0.001  0.000  0.000  0.000  0.000  0.000  0.000  0.000  0.000  0.000  0.000  0.000  0.000  0.004
   31  0.000  0.000  0.004  0.000  0.000  0.000  0.000  0.000  0.000  0.000  0.000  0.000  0.000  0.000  0.000  0.000  0.004
   32  0.000  0.000  0.000  0.000  0.000  0.000  0.000  0.000  0.000  0.000  0.000  0.000  0.000  0.000  0.000  0.000  0.000
   33  0.000  0.000  0.000  0.000  0.000  0.000  0.000  0.000  0.000  0.000  0.000  0.000  0.000  0.000  0.000  0.000  0.000
   34  0.000  0.000  0.000  0.000  0.000  0.000  0.000  0.000  0.000  0.000  0.000  0.000  0.000  0.000  0.000  0.000  0.000
   35  0.000  0.000  0.000  0.000  0.000  0.000  0.000  0.000  0.000  0.000  0.000  0.000  0.000  0.000  0.000  0.000  0.000
   36  0.000  0.000  0.000  0.000  0.000  0.000  0.000  0.000  0.000  0.000  0.000  0.000  0.000  0.000  0.000  0.000  0.000
   37  0.000  0.000  0.000  0.000  0.000  0.000  0.000  0.000  0.000  0.000  0.000  0.000  0.000  0.000  0.000  0.000  0.000
   38  0.000  0.001  0.001  0.000  0.000  0.000  0.000  0.000  0.000  0.000  0.000  0.000  0.000  0.000  0.000  0.000  0.002
   39  0.000  0.002  0.002  0.005  0.000  0.000  0.000  0.000  0.000  0.000  0.000  0.000  0.000  0.000  0.000  0.000  0.009
   40  0.000  0.001  0.000  0.009  0.000  0.000  0.000  0.000  0.000  0.000  0.000  0.000  0.000  0.000  0.000  0.000  0.010
   41  0.000  0.001  0.000  0.000  0.000  0.000  0.000  0.000  0.000  0.000  0.000  0.000  0.000  0.000  0.000  0.000  0.001
   42  0.000  0.001  0.001  0.002  0.000  0.000  0.000  0.000  0.000  0.000  0.000  0.000  0.000  0.000  0.000  0.000  0.004
   43  0.000  0.000  0.000  0.000  0.000  0.000  0.000  0.000  0.000  0.000  0.000  0.000  0.000  0.000  0.000  0.000  0.001
   44  0.000  0.000  0.000  0.000  0.000  0.000  0.000  0.000  0.000  0.000  0.000  0.000  0.000  0.000  0.000  0.000  0.001
   45  0.000  0.000  0.000  0.000  0.000  0.001  0.003  0.000  0.000  0.000  0.000  0.000  0.002  0.000  0.000  0.000  0.008
   46  0.000  0.000  0.000  0.000  0.000  0.001  0.000  0.001  0.001  0.000  0.000  0.000  0.000  0.000  0.000  0.000  0.002
   47  0.000  0.000  0.000  0.000  0.000  0.000  0.000  0.000  0.000  0.000  0.000  0.000  0.000  0.000  0.000  0.000  0.001
   48  0.000  0.000  0.000  0.000  0.000  0.000  0.000  0.000  0.000  0.000  0.000  0.000  0.000  0.000  0.000  0.000  0.001
   49  0.000  0.000  0.000  0.000  0.000  0.000  0.001  0.000  0.000  0.001  0.000  0.000  0.001  0.000  0.001  0.000  0.005
   50  0.000  0.000  0.000  0.000  0.000  0.000  0.000  0.000  0.000  0.000  0.000  0.000  0.000  0.000  0.000  0.000  0.000
   51  0.000  0.037  0.013  0.004  0.000  0.000  0.000  0.000  0.000  0.000  0.000  0.000  0.000  0.000  0.000  0.000  0.054
   52  0.000  0.003  0.000  0.002  0.000  0.000  0.000  0.000  0.000  0.000  0.000  0.000  0.000  0.000  0.000  0.000  0.005
   53  0.000  0.000  0.000  0.000  0.000  0.000  0.000  0.000  0.000  0.000  0.000  0.000  0.000  0.000  0.000  0.000  0.000
   54  0.000  0.009  0.000  0.015  0.000  0.000  0.000  0.000  0.000  0.000  0.000  0.000  0.000  0.000  0.000  0.000  0.024
   55  0.000  0.000  0.028  0.093  0.000  0.000  0.000  0.000  0.000  0.000  0.000  0.000  0.000  0.000  0.000  0.000  0.121
   56  0.000  0.001  0.000  0.000  0.000  0.000  0.000  0.000  0.000  0.000  0.000  0.000  0.000  0.000  0.000  0.000  0.001
   57  0.000  0.049  0.072  0.000  0.000  0.000  0.000  0.000  0.000  0.000  0.000  0.000  0.000  0.000  0.000  0.000  0.121
   58  0.000  0.073  0.056  0.020  0.000  0.000  0.000  0.000  0.000  0.000  0.000  0.000  0.000  0.000  0.000  0.000  0.150
tot    0.001  0.233  0.219  0.173  0.001  0.003  0.004  0.002  0.001  0.001  0.001  0.000  0.003  0.000  0.001  0.000  0.644
```

In LAK, on a 3×2×2 mesh, the highest filled level is at -0.9578 eV. The settings and the last cycles are below, and then, as a sample of VASP's projections, those of the highest filled band at the first k-point. The atoms are 2 Na, 6 Al, 36 Cl, 6 Ti, 8 Br, in that order.

```
ENCUT = 500
ISMEAR = 0
SIGMA = 0.03
METAGGA = LAK
LORBIT = 1
RWIGS = 1.45 1.21 1.1 1.45 1.2

       N       E                     dE             d eps       ncg     rms          rms(c)
DAV:   9     0.213682617105E+02   -0.58855E-04   -0.57441E-04  4728   0.962E-02    0.318E-02
DAV:  10     0.213682691642E+02    0.74537E-05   -0.63004E-05  3080   0.883E-02
   1 F= 0.21368269E+02 E0= 0.21368269E+02  d E =-.484272E-38

band   206 # energy   -0.95829152 # occ.  2.00000000
ion      s     py     pz     px    dxy    dyz    dz2    dxz  x2-y2  fy3x2   fxyz   fyz2    fz3   fxz2   fzx2    fx3    tot
    1  0.000  0.000  0.000  0.000  0.000  0.000  0.000  0.000  0.000  0.000  0.000  0.000  0.000  0.000  0.000  0.000  0.000
    2  0.000  0.000  0.000  0.000  0.000  0.000  0.000  0.000  0.000  0.000  0.000  0.000  0.000  0.000  0.000  0.000  0.000
    3  0.000  0.000  0.000  0.000  0.000  0.000  0.000  0.000  0.000  0.000  0.000  0.000  0.000  0.000  0.000  0.000  0.000
    4  0.000  0.000  0.000  0.000  0.000  0.000  0.000  0.000  0.000  0.000  0.000  0.000  0.000  0.000  0.000  0.000  0.001
    5  0.000  0.000  0.000  0.000  0.000  0.000  0.000  0.000  0.000  0.000  0.000  0.000  0.000  0.000  0.000  0.000  0.001
    6  0.000  0.000  0.000  0.000  0.000  0.000  0.000  0.000  0.000  0.000  0.000  0.000  0.000  0.000  0.000  0.000  0.000
    7  0.000  0.000  0.000  0.000  0.000  0.000  0.000  0.000  0.000  0.000  0.000  0.000  0.000  0.000  0.000  0.000  0.000
    8  0.000  0.000  0.000  0.000  0.000  0.000  0.000  0.000  0.000  0.000  0.000  0.000  0.000  0.000  0.000  0.000  0.000
    9  0.000  0.000  0.000  0.000  0.000  0.000  0.000  0.000  0.000  0.000  0.000  0.000  0.000  0.000  0.000  0.000  0.000
   10  0.000  0.006  0.003  0.000  0.000  0.000  0.000  0.000  0.000  0.000  0.000  0.000  0.000  0.000  0.000  0.000  0.008
   11  0.000  0.000  0.012  0.000  0.000  0.000  0.000  0.000  0.000  0.000  0.000  0.000  0.000  0.000  0.000  0.000  0.012
   12  0.000  0.001  0.000  0.000  0.000  0.000  0.000  0.000  0.000  0.000  0.000  0.000  0.000  0.000  0.000  0.000  0.001
   13  0.000  0.000  0.000  0.000  0.000  0.000  0.000  0.000  0.000  0.000  0.000  0.000  0.000  0.000  0.000  0.000  0.000
   14  0.000  0.000  0.000  0.000  0.000  0.000  0.000  0.000  0.000  0.000  0.000  0.000  0.000  0.000  0.000  0.000  0.001
   15  0.000  0.000  0.001  0.000  0.000  0.000  0.000  0.000  0.000  0.000  0.000  0.000  0.000  0.000  0.000  0.000  0.002
   16  0.000  0.000  0.000  0.000  0.000  0.000  0.000  0.000  0.000  0.000  0.000  0.000  0.000  0.000  0.000  0.000  0.000
   17  0.000  0.000  0.001  0.000  0.000  0.000  0.000  0.000  0.000  0.000  0.000  0.000  0.000  0.000  0.000  0.000  0.001
   18  0.000  0.000  0.002  0.000  0.000  0.000  0.000  0.000  0.000  0.000  0.000  0.000  0.000  0.000  0.000  0.000  0.002
   19  0.000  0.004  0.008  0.000  0.000  0.000  0.000  0.000  0.000  0.000  0.000  0.000  0.000  0.000  0.000  0.000  0.013
   20  0.000  0.000  0.000  0.000  0.000  0.000  0.000  0.000  0.000  0.000  0.000  0.000  0.000  0.000  0.000  0.000  0.000
   21  0.000  0.000  0.003  0.000  0.000  0.000  0.000  0.000  0.000  0.000  0.000  0.000  0.000  0.000  0.000  0.000  0.003
   22  0.000  0.001  0.000  0.004  0.000  0.000  0.000  0.000  0.000  0.000  0.000  0.000  0.000  0.000  0.000  0.000  0.005
   23  0.000  0.000  0.000  0.000  0.000  0.000  0.000  0.000  0.000  0.000  0.000  0.000  0.000  0.000  0.000  0.000  0.001
   24  0.000  0.019  0.003  0.002  0.000  0.000  0.000  0.000  0.000  0.000  0.000  0.000  0.000  0.000  0.000  0.000  0.024
   25  0.000  0.000  0.000  0.000  0.000  0.000  0.000  0.000  0.000  0.000  0.000  0.000  0.000  0.000  0.000  0.000  0.000
   26  0.000  0.000  0.000  0.000  0.000  0.000  0.000  0.000  0.000  0.000  0.000  0.000  0.000  0.000  0.000  0.000  0.000
   27  0.000  0.000  0.000  0.000  0.000  0.000  0.000  0.000  0.000  0.000  0.000  0.000  0.000  0.000  0.000  0.000  0.000
   28  0.000  0.002  0.000  0.000  0.000  0.000  0.000  0.000  0.000  0.000  0.000  0.000  0.000  0.000  0.000  0.000  0.002
   29  0.000  0.016  0.000  0.010  0.000  0.000  0.000  0.000  0.000  0.000  0.000  0.000  0.000  0.000  0.000  0.000  0.026
   30  0.000  0.000  0.003  0.001  0.000  0.000  0.000  0.000  0.000  0.000  0.000  0.000  0.000  0.000  0.000  0.000  0.004
   31  0.000  0.000  0.004  0.000  0.000  0.000  0.000  0.000  0.000  0.000  0.000  0.000  0.000  0.000  0.000  0.000  0.004
   32  0.000  0.000  0.000  0.000  0.000  0.000  0.000  0.000  0.000  0.000  0.000  0.000  0.000  0.000  0.000  0.000  0.000
   33  0.000  0.000  0.000  0.000  0.000  0.000  0.000  0.000  0.000  0.000  0.000  0.000  0.000  0.000  0.000  0.000  0.000
   34  0.000  0.000  0.000  0.000  0.000  0.000  0.000  0.000  0.000  0.000  0.000  0.000  0.000  0.000  0.000  0.000  0.000
   35  0.000  0.000  0.000  0.000  0.000  0.000  0.000  0.000  0.000  0.000  0.000  0.000  0.000  0.000  0.000  0.000  0.000
   36  0.000  0.000  0.000  0.000  0.000  0.000  0.000  0.000  0.000  0.000  0.000  0.000  0.000  0.000  0.000  0.000  0.000
   37  0.000  0.000  0.000  0.000  0.000  0.000  0.000  0.000  0.000  0.000  0.000  0.000  0.000  0.000  0.000  0.000  0.000
   38  0.000  0.001  0.001  0.000  0.000  0.000  0.000  0.000  0.000  0.000  0.000  0.000  0.000  0.000  0.000  0.000  0.002
   39  0.000  0.002  0.002  0.005  0.000  0.000  0.000  0.000  0.000  0.000  0.000  0.000  0.000  0.000  0.000  0.000  0.009
   40  0.000  0.001  0.000  0.008  0.000  0.000  0.000  0.000  0.000  0.000  0.000  0.000  0.000  0.000  0.000  0.000  0.010
   41  0.000  0.001  0.000  0.000  0.000  0.000  0.000  0.000  0.000  0.000  0.000  0.000  0.000  0.000  0.000  0.000  0.001
   42  0.000  0.001  0.001  0.002  0.000  0.000  0.000  0.000  0.000  0.000  0.000  0.000  0.000  0.000  0.000  0.000  0.004
   43  0.000  0.000  0.000  0.000  0.000  0.000  0.000  0.000  0.000  0.000  0.000  0.000  0.000  0.000  0.000  0.000  0.001
   44  0.000  0.000  0.000  0.000  0.000  0.000  0.000  0.000  0.000  0.000  0.000  0.000  0.000  0.000  0.000  0.000  0.001
   45  0.000  0.000  0.000  0.000  0.000  0.001  0.003  0.000  0.000  0.000  0.000  0.000  0.002  0.000  0.000  0.000  0.008
   46  0.000  0.000  0.000  0.000  0.000  0.000  0.000  0.001  0.000  0.000  0.000  0.000  0.000  0.000  0.000  0.000  0.002
   47  0.000  0.000  0.000  0.000  0.000  0.000  0.000  0.000  0.000  0.000  0.000  0.000  0.000  0.000  0.000  0.000  0.001
   48  0.000  0.000  0.000  0.000  0.000  0.000  0.000  0.000  0.000  0.000  0.000  0.000  0.000  0.000  0.000  0.000  0.001
   49  0.000  0.000  0.000  0.000  0.000  0.000  0.001  0.000  0.000  0.001  0.000  0.000  0.001  0.000  0.001  0.000  0.005
   50  0.000  0.000  0.000  0.000  0.000  0.000  0.000  0.000  0.000  0.000  0.000  0.000  0.000  0.000  0.000  0.000  0.000
   51  0.000  0.038  0.013  0.004  0.000  0.000  0.000  0.000  0.000  0.000  0.000  0.000  0.000  0.000  0.000  0.000  0.055
   52  0.000  0.003  0.000  0.002  0.000  0.000  0.000  0.000  0.000  0.000  0.000  0.000  0.000  0.000  0.000  0.000  0.005
   53  0.000  0.000  0.000  0.000  0.000  0.000  0.000  0.000  0.000  0.000  0.000  0.000  0.000  0.000  0.000  0.000  0.000
   54  0.000  0.007  0.000  0.013  0.000  0.000  0.000  0.000  0.000  0.000  0.000  0.000  0.000  0.000  0.000  0.000  0.021
   55  0.000  0.000  0.029  0.095  0.000  0.000  0.000  0.000  0.000  0.000  0.000  0.000  0.000  0.000  0.000  0.000  0.124
   56  0.000  0.001  0.000  0.000  0.000  0.000  0.000  0.000  0.000  0.000  0.000  0.000  0.000  0.000  0.000  0.000  0.001
   57  0.000  0.050  0.073  0.000  0.000  0.000  0.000  0.000  0.000  0.000  0.000  0.000  0.000  0.000  0.000  0.000  0.123
   58  0.000  0.077  0.058  0.021  0.000  0.000  0.000  0.000  0.000  0.000  0.000  0.000  0.000  0.000  0.000  0.000  0.155
tot    0.001  0.232  0.220  0.169  0.001  0.003  0.004  0.002  0.001  0.001  0.001  0.000  0.003  0.000  0.001  0.000  0.640
```

The filled states of r²SCAN, per eV and atom, summed from VASP's projections with a Gaussian of standard deviation 0.15 eV, and the two spectra in barns per eV and atom, are below. Rows with next to no filled states are left out.

| Binding energy (eV) | Na p | Al s | Al p | Al d | Cl s | Cl p | Ti s | Ti p | Ti d | Ti f | Br s | Br p | At 1.5 keV | At 6 keV |
| --- | --- | --- | --- | --- | --- | --- | --- | --- | --- | --- | --- | --- | --- | --- |
| -0.4 | 0.000 | 0.000 | 0.000 | 0.000 | 0.000 | 0.001 | 0.000 | 0.000 | 0.000 | 0.000 | 0.000 | 0.002 | 34.1 | 0.843 |
| -0.2 | 0.000 | 0.000 | 0.000 | 0.000 | 0.000 | 0.013 | 0.000 | 0.000 | 0.001 | 0.001 | 0.000 | 0.040 | 120 | 2.92 |
| 0.0 | 0.000 | 0.000 | 0.000 | 0.000 | 0.000 | 0.075 | 0.000 | 0.001 | 0.005 | 0.003 | 0.000 | 0.191 | 261 | 6.15 |
| 0.2 | 0.000 | 0.000 | 0.000 | 0.001 | 0.000 | 0.173 | 0.000 | 0.002 | 0.010 | 0.004 | 0.000 | 0.268 | 398 | 8.71 |
| 0.4 | 0.000 | 0.000 | 0.001 | 0.003 | 0.000 | 0.404 | 0.000 | 0.003 | 0.013 | 0.004 | 0.000 | 0.218 | 498 | 9.64 |
| 0.6 | 0.001 | 0.000 | 0.001 | 0.005 | 0.000 | 0.716 | 0.000 | 0.004 | 0.018 | 0.004 | 0.000 | 0.172 | 566 | 9.59 |
| 0.8 | 0.001 | 0.000 | 0.001 | 0.007 | 0.001 | 0.855 | 0.001 | 0.006 | 0.022 | 0.004 | 0.000 | 0.132 | 590 | 9.11 |
| 1.0 | 0.001 | 0.000 | 0.002 | 0.008 | 0.001 | 0.811 | 0.001 | 0.008 | 0.028 | 0.003 | 0.001 | 0.105 | 573 | 8.54 |
| 1.2 | 0.002 | 0.000 | 0.002 | 0.008 | 0.002 | 0.714 | 0.001 | 0.012 | 0.042 | 0.002 | 0.001 | 0.107 | 552 | 8.41 |
| 1.4 | 0.002 | 0.000 | 0.004 | 0.007 | 0.002 | 0.672 | 0.002 | 0.017 | 0.068 | 0.002 | 0.002 | 0.136 | 555 | 8.92 |
| 1.6 | 0.001 | 0.001 | 0.005 | 0.006 | 0.003 | 0.610 | 0.004 | 0.020 | 0.095 | 0.002 | 0.002 | 0.173 | 571 | 9.64 |
| 1.8 | 0.001 | 0.001 | 0.008 | 0.006 | 0.004 | 0.627 | 0.006 | 0.021 | 0.114 | 0.002 | 0.002 | 0.184 | 580 | 9.87 |
| 2.0 | 0.001 | 0.001 | 0.010 | 0.006 | 0.004 | 0.660 | 0.006 | 0.019 | 0.119 | 0.002 | 0.002 | 0.153 | 562 | 9.27 |
| 2.2 | 0.001 | 0.001 | 0.013 | 0.005 | 0.005 | 0.641 | 0.006 | 0.019 | 0.126 | 0.002 | 0.001 | 0.105 | 527 | 8.23 |
| 2.4 | 0.001 | 0.001 | 0.022 | 0.005 | 0.007 | 0.681 | 0.011 | 0.023 | 0.143 | 0.004 | 0.001 | 0.070 | 494 | 7.37 |
| 2.6 | 0.001 | 0.002 | 0.030 | 0.005 | 0.009 | 0.679 | 0.028 | 0.019 | 0.117 | 0.005 | 0.001 | 0.047 | 451 | 6.64 |
| 2.8 | 0.001 | 0.002 | 0.028 | 0.004 | 0.008 | 0.558 | 0.035 | 0.011 | 0.069 | 0.005 | 0.001 | 0.030 | 375 | 5.55 |
| 3.0 | 0.001 | 0.003 | 0.026 | 0.004 | 0.006 | 0.404 | 0.024 | 0.004 | 0.026 | 0.003 | 0.000 | 0.014 | 279 | 4.1 |
| 3.2 | 0.000 | 0.004 | 0.021 | 0.003 | 0.005 | 0.267 | 0.012 | 0.001 | 0.007 | 0.001 | 0.000 | 0.007 | 193 | 2.76 |
| 3.4 | 0.000 | 0.006 | 0.018 | 0.002 | 0.004 | 0.183 | 0.003 | 0.001 | 0.002 | 0.000 | 0.000 | 0.003 | 134 | 1.85 |
| 3.6 | 0.000 | 0.008 | 0.018 | 0.002 | 0.004 | 0.164 | 0.001 | 0.000 | 0.001 | 0.000 | 0.000 | 0.001 | 96.1 | 1.29 |
| 3.8 | 0.000 | 0.006 | 0.011 | 0.002 | 0.003 | 0.098 | 0.000 | 0.000 | 0.000 | 0.000 | 0.000 | 0.000 | 62.1 | 0.842 |
| 4.0 | 0.000 | 0.002 | 0.002 | 0.000 | 0.001 | 0.019 | 0.000 | 0.000 | 0.000 | 0.000 | 0.000 | 0.000 | 37.4 | 0.573 |
| 4.2 | 0.000 | 0.009 | 0.000 | 0.000 | 0.003 | 0.027 | 0.000 | 0.000 | 0.000 | 0.000 | 0.000 | 0.000 | 37.2 | 0.695 |
| 4.4 | 0.000 | 0.027 | 0.001 | 0.000 | 0.009 | 0.075 | 0.000 | 0.000 | 0.000 | 0.000 | 0.000 | 0.000 | 47.4 | 0.933 |
| 4.6 | 0.000 | 0.015 | 0.001 | 0.000 | 0.005 | 0.042 | 0.000 | 0.000 | 0.000 | 0.000 | 0.000 | 0.000 | 47.8 | 0.929 |
| 4.8 | 0.000 | 0.013 | 0.002 | 0.000 | 0.004 | 0.043 | 0.000 | 0.000 | 0.000 | 0.000 | 0.000 | 0.000 | 46.7 | 0.876 |
| 5.0 | 0.000 | 0.023 | 0.004 | 0.001 | 0.006 | 0.079 | 0.000 | 0.000 | 0.000 | 0.000 | 0.000 | 0.000 | 46.6 | 0.857 |
| 5.2 | 0.000 | 0.009 | 0.002 | 0.000 | 0.002 | 0.030 | 0.000 | 0.000 | 0.000 | 0.000 | 0.000 | 0.000 | 41.2 | 0.757 |
| 5.4 | 0.000 | 0.014 | 0.002 | 0.000 | 0.003 | 0.038 | 0.000 | 0.000 | 0.000 | 0.000 | 0.000 | 0.000 | 41.6 | 0.771 |
| 5.6 | 0.000 | 0.028 | 0.003 | 0.000 | 0.005 | 0.076 | 0.000 | 0.000 | 0.000 | 0.000 | 0.000 | 0.000 | 42.7 | 0.795 |
| 5.8 | 0.000 | 0.010 | 0.001 | 0.000 | 0.002 | 0.028 | 0.000 | 0.000 | 0.000 | 0.000 | 0.000 | 0.000 | 28.9 | 0.538 |
| 6.0 | 0.000 | 0.001 | 0.000 | 0.000 | 0.000 | 0.002 | 0.000 | 0.000 | 0.000 | 0.000 | 0.000 | 0.000 | 11 | 0.204 |
| 12.8 | 0.000 | 0.000 | 0.000 | 0.000 | 0.000 | 0.000 | 0.000 | 0.000 | 0.000 | 0.000 | 0.009 | 0.000 | 87.3 | 5.14 |
| 13.0 | 0.000 | 0.000 | 0.000 | 0.000 | 0.003 | 0.000 | 0.000 | 0.002 | 0.003 | 0.000 | 0.124 | 0.000 | 253 | 14.6 |
| 13.2 | 0.000 | 0.000 | 0.000 | 0.000 | 0.017 | 0.000 | 0.002 | 0.007 | 0.008 | 0.001 | 0.367 | 0.001 | 472 | 25.9 |
| 13.4 | 0.000 | 0.000 | 0.002 | 0.001 | 0.098 | 0.000 | 0.002 | 0.006 | 0.007 | 0.001 | 0.300 | 0.001 | 707 | 34.2 |
| 13.6 | 0.000 | 0.002 | 0.007 | 0.003 | 0.510 | 0.002 | 0.002 | 0.008 | 0.009 | 0.001 | 0.139 | 0.000 | 1020 | 42.4 |
| 13.8 | 0.000 | 0.003 | 0.010 | 0.004 | 1.014 | 0.004 | 0.005 | 0.015 | 0.017 | 0.003 | 0.060 | 0.000 | 1320 | 50.1 |
| 14.0 | 0.000 | 0.003 | 0.008 | 0.003 | 1.022 | 0.004 | 0.010 | 0.013 | 0.015 | 0.004 | 0.019 | 0.000 | 1350 | 49.8 |
| 14.2 | 0.001 | 0.009 | 0.005 | 0.002 | 0.773 | 0.004 | 0.009 | 0.006 | 0.007 | 0.003 | 0.008 | 0.000 | 1110 | 40.1 |
| 14.4 | 0.000 | 0.011 | 0.004 | 0.002 | 0.500 | 0.003 | 0.006 | 0.002 | 0.002 | 0.002 | 0.005 | 0.000 | 713 | 25.8 |
| 14.6 | 0.000 | 0.003 | 0.001 | 0.000 | 0.128 | 0.001 | 0.002 | 0.000 | 0.000 | 0.000 | 0.001 | 0.000 | 335 | 12.1 |
| 14.8 | 0.000 | 0.000 | 0.000 | 0.000 | 0.008 | 0.000 | 0.000 | 0.000 | 0.000 | 0.000 | 0.000 | 0.000 | 112 | 4.03 |
| 15.0 | 0.000 | 0.000 | 0.000 | 0.000 | 0.007 | 0.000 | 0.000 | 0.000 | 0.000 | 0.000 | 0.000 | 0.000 | 63.8 | 2.29 |
| 15.2 | 0.000 | 0.001 | 0.001 | 0.000 | 0.073 | 0.000 | 0.000 | 0.000 | 0.000 | 0.000 | 0.000 | 0.000 | 119 | 4.25 |
| 15.4 | 0.000 | 0.003 | 0.002 | 0.001 | 0.163 | 0.001 | 0.000 | 0.000 | 0.000 | 0.000 | 0.000 | 0.000 | 184 | 6.59 |
| 15.6 | 0.000 | 0.005 | 0.002 | 0.001 | 0.162 | 0.001 | 0.000 | 0.000 | 0.000 | 0.000 | 0.000 | 0.000 | 186 | 6.67 |
| 15.8 | 0.000 | 0.003 | 0.001 | 0.000 | 0.080 | 0.001 | 0.000 | 0.000 | 0.000 | 0.000 | 0.000 | 0.000 | 121 | 4.35 |
| 16.0 | 0.000 | 0.000 | 0.000 | 0.000 | 0.009 | 0.000 | 0.000 | 0.000 | 0.000 | 0.000 | 0.000 | 0.000 | 48.9 | 1.75 |
| 21.8 | 0.002 | 0.000 | 0.000 | 0.000 | 0.000 | 0.000 | 0.000 | 0.000 | 0.000 | 0.000 | 0.000 | 0.000 | 18.2 | 0.118 |
| 22.0 | 0.065 | 0.000 | 0.000 | 0.000 | 0.000 | 0.000 | 0.000 | 0.000 | 0.000 | 0.000 | 0.000 | 0.000 | 64 | 0.416 |
| 22.2 | 0.406 | 0.000 | 0.000 | 0.000 | 0.000 | 0.000 | 0.000 | 0.000 | 0.000 | 0.000 | 0.000 | 0.000 | 122 | 0.795 |
| 22.4 | 0.455 | 0.000 | 0.000 | 0.000 | 0.000 | 0.000 | 0.000 | 0.000 | 0.000 | 0.000 | 0.000 | 0.000 | 128 | 0.828 |
| 22.6 | 0.091 | 0.000 | 0.000 | 0.000 | 0.000 | 0.000 | 0.000 | 0.000 | 0.000 | 0.000 | 0.000 | 0.000 | 72.2 | 0.469 |
| 22.8 | 0.003 | 0.000 | 0.000 | 0.000 | 0.000 | 0.000 | 0.000 | 0.000 | 0.000 | 0.000 | 0.000 | 0.000 | 22.3 | 0.145 |
| 33.2 | 0.000 | 0.000 | 0.000 | 0.000 | 0.000 | 0.000 | 0.000 | 0.002 | 0.000 | 0.000 | 0.000 | 0.000 | 114 | 1.61 |
| 33.4 | 0.000 | 0.000 | 0.000 | 0.000 | 0.000 | 0.000 | 0.000 | 0.084 | 0.000 | 0.000 | 0.000 | 0.000 | 444 | 6.24 |
| 33.6 | 0.000 | 0.000 | 0.000 | 0.000 | 0.001 | 0.001 | 0.000 | 0.618 | 0.000 | 0.000 | 0.000 | 0.000 | 1000 | 14.1 |
| 33.8 | 0.000 | 0.000 | 0.000 | 0.000 | 0.002 | 0.002 | 0.000 | 0.998 | 0.000 | 0.000 | 0.001 | 0.001 | 1430 | 20.1 |
| 34.0 | 0.000 | 0.000 | 0.000 | 0.000 | 0.002 | 0.002 | 0.000 | 0.796 | 0.000 | 0.000 | 0.000 | 0.000 | 1560 | 21.9 |

The peaks at 1.5 keV are below. A peak's place in LAK is the energy that has the same share of the electrons above it.

| Phase | Binding energy (eV) | In LAK (eV) | Height (b/eV per atom) | Made of |
| --- | --- | --- | --- | --- |
| F1-1070 | 0.8 ± <0.1 | 0.8 | 590 | Cl p 69%, Br p 30% |
| F1-1070 | 13.9 ± 0.3 | 14.2 | 1380 | Cl s 93% |
| F1-1070 | 15.5 ± 0.3 | 15.8 | 195 | Cl s 98% |
| F1-1070 | 22.3 ± 0.1 | 22.4 | 135 | Na p 100% |

### TiCl4, a competing phase

In r²SCAN, on a 5×5×5 mesh, the highest filled level is at 0.6544 eV. The settings and the last cycles are below, and then, as a sample of VASP's projections, those of the highest filled band at the first k-point. The atoms are 8 Cl, 2 Ti, in that order.

```
ENCUT = 500
ISMEAR = 0
SIGMA = 0.03
METAGGA = R2SCAN
LORBIT = 1
RWIGS = 1.1 1.45

       N       E                     dE             d eps       ncg     rms          rms(c)
DAV:   7    -0.968089605815E+02   -0.21695E-04   -0.12382E-04  4524   0.140E-01    0.240E-02
DAV:   8    -0.968089600139E+02    0.56763E-06   -0.12228E-05  2884   0.827E-02
   1 F= -.96808960E+02 E0= -.96808960E+02  d E =-.801073E-44

band    40 # energy    0.65442878 # occ.  2.00000000
ion      s     py     pz     px    dxy    dyz    dz2    dxz  x2-y2  fy3x2   fxyz   fyz2    fz3   fxz2   fzx2    fx3    tot
    1  0.000  0.022  0.001  0.001  0.000  0.000  0.000  0.000  0.000  0.000  0.000  0.000  0.000  0.000  0.000  0.000  0.024
    2  0.000  0.022  0.001  0.001  0.000  0.000  0.000  0.000  0.000  0.000  0.000  0.000  0.000  0.000  0.000  0.000  0.024
    3  0.000  0.022  0.001  0.001  0.000  0.000  0.000  0.000  0.000  0.000  0.000  0.000  0.000  0.000  0.000  0.000  0.024
    4  0.000  0.022  0.001  0.001  0.000  0.000  0.000  0.000  0.000  0.000  0.000  0.000  0.000  0.000  0.000  0.000  0.024
    5  0.000  0.058  0.047  0.045  0.000  0.000  0.000  0.000  0.000  0.000  0.000  0.000  0.000  0.000  0.000  0.000  0.149
    6  0.000  0.058  0.047  0.045  0.000  0.000  0.000  0.000  0.000  0.000  0.000  0.000  0.000  0.000  0.000  0.000  0.149
    7  0.000  0.058  0.047  0.045  0.000  0.000  0.000  0.000  0.000  0.000  0.000  0.000  0.000  0.000  0.000  0.000  0.149
    8  0.000  0.058  0.047  0.045  0.000  0.000  0.000  0.000  0.000  0.000  0.000  0.000  0.000  0.000  0.000  0.000  0.149
    9  0.000  0.000  0.000  0.000  0.001  0.000  0.000  0.000  0.000  0.000  0.000  0.000  0.000  0.001  0.001  0.004  0.007
   10  0.000  0.000  0.000  0.000  0.001  0.000  0.000  0.000  0.000  0.000  0.000  0.000  0.000  0.001  0.001  0.004  0.007
tot    0.000  0.320  0.191  0.182  0.002  0.001  0.000  0.000  0.000  0.000  0.000  0.000  0.000  0.002  0.001  0.008  0.708
```

In LAK, on a 5×5×5 mesh, the highest filled level is at 0.6201 eV. The settings and the last cycles are below, and then, as a sample of VASP's projections, those of the highest filled band at the first k-point. The atoms are 8 Cl, 2 Ti, in that order.

```
ENCUT = 500
ISMEAR = 0
SIGMA = 0.03
METAGGA = LAK
LORBIT = 1
RWIGS = 1.1 1.45

       N       E                     dE             d eps       ncg     rms          rms(c)
DAV:   8    -0.203921470805E+02    0.10751E-04   -0.55278E-05  4460   0.539E-02    0.399E-02
DAV:   9    -0.203921432980E+02    0.37825E-05   -0.49239E-06  2948   0.669E-02
   1 F= -.20392143E+02 E0= -.20392143E+02  d E =-.801922E-44

band    40 # energy    0.62013005 # occ.  2.00000000
ion      s     py     pz     px    dxy    dyz    dz2    dxz  x2-y2  fy3x2   fxyz   fyz2    fz3   fxz2   fzx2    fx3    tot
    1  0.000  0.022  0.000  0.000  0.000  0.000  0.000  0.000  0.000  0.000  0.000  0.000  0.000  0.000  0.000  0.000  0.022
    2  0.000  0.022  0.000  0.000  0.000  0.000  0.000  0.000  0.000  0.000  0.000  0.000  0.000  0.000  0.000  0.000  0.022
    3  0.000  0.022  0.000  0.000  0.000  0.000  0.000  0.000  0.000  0.000  0.000  0.000  0.000  0.000  0.000  0.000  0.022
    4  0.000  0.022  0.000  0.000  0.000  0.000  0.000  0.000  0.000  0.000  0.000  0.000  0.000  0.000  0.000  0.000  0.022
    5  0.000  0.061  0.045  0.045  0.000  0.000  0.000  0.000  0.000  0.000  0.000  0.000  0.000  0.000  0.000  0.000  0.150
    6  0.000  0.061  0.045  0.045  0.000  0.000  0.000  0.000  0.000  0.000  0.000  0.000  0.000  0.000  0.000  0.000  0.150
    7  0.000  0.061  0.045  0.045  0.000  0.000  0.000  0.000  0.000  0.000  0.000  0.000  0.000  0.000  0.000  0.000  0.150
    8  0.000  0.061  0.045  0.045  0.000  0.000  0.000  0.000  0.000  0.000  0.000  0.000  0.000  0.000  0.000  0.000  0.150
    9  0.000  0.000  0.000  0.000  0.001  0.001  0.000  0.000  0.000  0.000  0.000  0.000  0.000  0.001  0.001  0.004  0.007
   10  0.000  0.000  0.000  0.000  0.001  0.001  0.000  0.000  0.000  0.000  0.000  0.000  0.000  0.001  0.001  0.004  0.007
tot    0.000  0.329  0.181  0.181  0.002  0.001  0.000  0.000  0.000  0.000  0.000  0.000  0.000  0.002  0.001  0.007  0.705
```

The filled states of r²SCAN, per eV and atom, summed from VASP's projections with a Gaussian of standard deviation 0.15 eV, and the two spectra in barns per eV and atom, are below. Rows with next to no filled states are left out.

| Binding energy (eV) | Cl s | Cl p | Cl d | Ti s | Ti p | Ti d | Ti f | At 1.5 keV | At 6 keV |
| --- | --- | --- | --- | --- | --- | --- | --- | --- | --- |
| -0.4 | 0.000 | 0.001 | 0.000 | 0.000 | 0.000 | 0.000 | 0.000 | 17 | 0.176 |
| -0.2 | 0.000 | 0.035 | 0.000 | 0.000 | 0.000 | 0.000 | 0.000 | 77.5 | 0.803 |
| 0.0 | 0.000 | 0.309 | 0.000 | 0.000 | 0.001 | 0.005 | 0.004 | 218 | 2.26 |
| 0.2 | 0.001 | 0.872 | 0.001 | 0.000 | 0.004 | 0.019 | 0.012 | 397 | 4.13 |
| 0.4 | 0.002 | 1.105 | 0.001 | 0.001 | 0.008 | 0.036 | 0.016 | 511 | 5.34 |
| 0.6 | 0.002 | 0.994 | 0.002 | 0.001 | 0.010 | 0.045 | 0.014 | 524 | 5.5 |
| 0.8 | 0.003 | 0.861 | 0.002 | 0.002 | 0.014 | 0.052 | 0.012 | 494 | 5.23 |
| 1.0 | 0.004 | 0.871 | 0.003 | 0.002 | 0.020 | 0.065 | 0.011 | 464 | 4.96 |
| 1.2 | 0.004 | 0.767 | 0.003 | 0.002 | 0.018 | 0.081 | 0.009 | 431 | 4.63 |
| 1.4 | 0.004 | 0.694 | 0.004 | 0.003 | 0.016 | 0.099 | 0.008 | 390 | 4.24 |
| 1.6 | 0.005 | 0.600 | 0.003 | 0.004 | 0.018 | 0.095 | 0.007 | 353 | 3.91 |
| 1.8 | 0.006 | 0.522 | 0.003 | 0.005 | 0.022 | 0.087 | 0.005 | 340 | 3.87 |
| 2.0 | 0.009 | 0.568 | 0.003 | 0.008 | 0.030 | 0.109 | 0.004 | 369 | 4.32 |
| 2.2 | 0.011 | 0.726 | 0.005 | 0.013 | 0.044 | 0.164 | 0.005 | 420 | 4.97 |
| 2.4 | 0.011 | 0.777 | 0.005 | 0.014 | 0.048 | 0.201 | 0.005 | 442 | 5.23 |
| 2.6 | 0.009 | 0.665 | 0.004 | 0.013 | 0.035 | 0.171 | 0.003 | 428 | 5.05 |
| 2.8 | 0.008 | 0.668 | 0.004 | 0.013 | 0.029 | 0.169 | 0.002 | 415 | 4.86 |
| 3.0 | 0.007 | 0.720 | 0.005 | 0.012 | 0.029 | 0.191 | 0.002 | 401 | 4.74 |
| 3.2 | 0.007 | 0.625 | 0.004 | 0.016 | 0.026 | 0.152 | 0.002 | 357 | 4.47 |
| 3.4 | 0.010 | 0.405 | 0.002 | 0.034 | 0.011 | 0.068 | 0.001 | 289 | 4.1 |
| 3.6 | 0.010 | 0.338 | 0.002 | 0.052 | 0.003 | 0.034 | 0.001 | 219 | 3.54 |
| 3.8 | 0.005 | 0.209 | 0.001 | 0.038 | 0.001 | 0.017 | 0.000 | 142 | 2.46 |
| 4.0 | 0.001 | 0.051 | 0.000 | 0.010 | 0.000 | 0.004 | 0.000 | 65.9 | 1.18 |
| 4.2 | 0.000 | 0.004 | 0.000 | 0.001 | 0.000 | 0.000 | 0.000 | 19.8 | 0.356 |
| 13.2 | 0.010 | 0.000 | 0.000 | 0.000 | 0.000 | 0.000 | 0.000 | 197 | 7.05 |
| 13.4 | 0.230 | 0.001 | 0.000 | 0.001 | 0.005 | 0.007 | 0.001 | 682 | 24.4 |
| 13.6 | 1.110 | 0.003 | 0.000 | 0.005 | 0.025 | 0.033 | 0.006 | 1430 | 51 |
| 13.8 | 1.654 | 0.005 | 0.000 | 0.009 | 0.033 | 0.041 | 0.008 | 1910 | 68.4 |
| 14.0 | 1.409 | 0.004 | 0.000 | 0.008 | 0.024 | 0.026 | 0.007 | 1740 | 62.4 |
| 14.2 | 0.656 | 0.002 | 0.000 | 0.007 | 0.011 | 0.007 | 0.003 | 1150 | 41.3 |
| 14.4 | 0.286 | 0.002 | 0.000 | 0.008 | 0.004 | 0.001 | 0.001 | 657 | 23.6 |
| 14.6 | 0.293 | 0.002 | 0.000 | 0.013 | 0.002 | 0.001 | 0.001 | 427 | 15.4 |
| 14.8 | 0.230 | 0.002 | 0.000 | 0.011 | 0.001 | 0.001 | 0.000 | 290 | 10.5 |
| 15.0 | 0.059 | 0.000 | 0.000 | 0.003 | 0.000 | 0.000 | 0.000 | 146 | 5.29 |
| 15.2 | 0.004 | 0.000 | 0.000 | 0.000 | 0.000 | 0.000 | 0.000 | 46 | 1.66 |
| 33.8 | 0.000 | 0.000 | 0.000 | 0.000 | 0.043 | 0.000 | 0.000 | 125 | 1.79 |
| 34.0 | 0.001 | 0.001 | 0.000 | 0.000 | 0.867 | 0.000 | 0.000 | 224 | 3.21 |

The peaks at 1.5 keV are below. A peak's place in LAK is the energy that has the same share of the electrons above it.

| Phase | Binding energy (eV) | In LAK (eV) | Height (b/eV per atom) | Made of |
| --- | --- | --- | --- | --- |
| TiCl4 | 0.5 ± <0.1 | 0.5 | 527 | Cl p 98% |
| TiCl4 | 2.4 ± <0.1 | 2.4 | 442 | Cl p 85% |
| TiCl4 | 13.8 ± 0.2 | 14.0 | 1910 | Cl s 99% |

### AlCl3, a competing phase

In r²SCAN, on a 6×6×5 mesh, the highest filled level is at 1.3039 eV. The settings and the last cycles are below, and then, as a sample of VASP's projections, those of the highest filled band at the first k-point. The atoms are 2 Al, 6 Cl, in that order.

```
ENCUT = 500
ISMEAR = 0
SIGMA = 0.03
METAGGA = R2SCAN
LORBIT = 1
RWIGS = 1.21 1.1

       N       E                     dE             d eps       ncg     rms          rms(c)
DAV:   6    -0.638940050407E+02    0.10004E-04   -0.69529E-05  4392   0.453E-02    0.554E-02
DAV:   7    -0.638939971619E+02    0.78788E-05   -0.74443E-06  3056   0.152E-02
   1 F= -.63893997E+02 E0= -.63893997E+02  d E =-.413066E-24

band    24 # energy    1.12376994 # occ.  2.00000000
ion      s     py     pz     px    dxy    dyz    dz2    dxz  x2-y2    tot
    1  0.000  0.000  0.002  0.000  0.000  0.000  0.000  0.000  0.000  0.003
    2  0.000  0.000  0.002  0.000  0.000  0.000  0.000  0.000  0.000  0.003
    3  0.000  0.000  0.051  0.000  0.000  0.000  0.000  0.000  0.000  0.051
    4  0.000  0.000  0.051  0.000  0.000  0.000  0.000  0.000  0.000  0.051
    5  0.000  0.004  0.124  0.019  0.000  0.000  0.000  0.000  0.000  0.147
    6  0.000  0.004  0.124  0.019  0.000  0.000  0.000  0.000  0.000  0.147
    7  0.000  0.004  0.124  0.019  0.000  0.000  0.000  0.000  0.000  0.147
    8  0.000  0.004  0.124  0.019  0.000  0.000  0.000  0.000  0.000  0.147
tot    0.000  0.018  0.600  0.077  0.001  0.000  0.000  0.000  0.000  0.697
```

In LAK, on a 6×6×5 mesh, the highest filled level is at 1.2434 eV. The settings and the last cycles are below, and then, as a sample of VASP's projections, those of the highest filled band at the first k-point. The atoms are 2 Al, 6 Cl, in that order.

```
ENCUT = 500
ISMEAR = 0
SIGMA = 0.03
METAGGA = LAK
LORBIT = 1
RWIGS = 1.21 1.1

       N       E                     dE             d eps       ncg     rms          rms(c)
DAV:   6    -0.160214395961E+02   -0.53172E-04   -0.13728E-04  4376   0.686E-02    0.137E-01
DAV:   7    -0.160214365954E+02    0.30007E-05   -0.56972E-05  4352   0.523E-02
   1 F= -.16021437E+02 E0= -.16021437E+02  d E =-.137104E-12

band    24 # energy    1.06068237 # occ.  2.00000000
ion      s     py     pz     px    dxy    dyz    dz2    dxz  x2-y2    tot
    1  0.000  0.000  0.002  0.000  0.000  0.000  0.000  0.000  0.000  0.003
    2  0.000  0.000  0.002  0.000  0.000  0.000  0.000  0.000  0.000  0.003
    3  0.000  0.000  0.053  0.001  0.000  0.000  0.000  0.000  0.000  0.054
    4  0.000  0.000  0.053  0.001  0.000  0.000  0.000  0.000  0.000  0.054
    5  0.000  0.005  0.125  0.015  0.000  0.000  0.000  0.000  0.000  0.145
    6  0.000  0.005  0.125  0.015  0.000  0.000  0.000  0.000  0.000  0.145
    7  0.000  0.005  0.125  0.015  0.000  0.000  0.000  0.000  0.000  0.145
    8  0.000  0.005  0.125  0.015  0.000  0.000  0.000  0.000  0.000  0.145
tot    0.000  0.020  0.610  0.062  0.001  0.000  0.000  0.000  0.000  0.694
```

The filled states of r²SCAN, per eV and atom, summed from VASP's projections with a Gaussian of standard deviation 0.15 eV, and the two spectra in barns per eV and atom, are below. Rows with next to no filled states are left out.

| Binding energy (eV) | Al s | Al p | Al d | Cl s | Cl p | At 1.5 keV | At 6 keV |
| --- | --- | --- | --- | --- | --- | --- | --- |
| -0.2 | 0.000 | 0.000 | 0.000 | 0.000 | 0.018 | 59.1 | 0.615 |
| 0.0 | 0.000 | 0.001 | 0.001 | 0.000 | 0.220 | 182 | 1.9 |
| 0.2 | 0.000 | 0.005 | 0.006 | 0.001 | 0.773 | 356 | 3.72 |
| 0.4 | 0.001 | 0.008 | 0.010 | 0.002 | 1.054 | 481 | 5.04 |
| 0.6 | 0.001 | 0.010 | 0.013 | 0.003 | 0.972 | 519 | 5.46 |
| 0.8 | 0.001 | 0.012 | 0.018 | 0.003 | 0.968 | 520 | 5.48 |
| 1.0 | 0.001 | 0.012 | 0.024 | 0.004 | 0.993 | 510 | 5.39 |
| 1.2 | 0.002 | 0.012 | 0.026 | 0.003 | 0.908 | 480 | 5.09 |
| 1.4 | 0.002 | 0.015 | 0.025 | 0.003 | 0.838 | 428 | 4.55 |
| 1.6 | 0.002 | 0.016 | 0.018 | 0.003 | 0.656 | 356 | 3.81 |
| 1.8 | 0.002 | 0.018 | 0.012 | 0.003 | 0.480 | 287 | 3.1 |
| 2.0 | 0.002 | 0.024 | 0.010 | 0.004 | 0.449 | 233 | 2.54 |
| 2.2 | 0.001 | 0.021 | 0.006 | 0.003 | 0.308 | 187 | 2.07 |
| 2.4 | 0.000 | 0.019 | 0.005 | 0.004 | 0.241 | 162 | 1.82 |
| 2.6 | 0.001 | 0.026 | 0.006 | 0.005 | 0.291 | 168 | 1.9 |
| 2.8 | 0.001 | 0.032 | 0.007 | 0.006 | 0.328 | 190 | 2.2 |
| 3.0 | 0.001 | 0.040 | 0.006 | 0.009 | 0.383 | 215 | 2.52 |
| 3.2 | 0.001 | 0.047 | 0.006 | 0.011 | 0.422 | 226 | 2.7 |
| 3.4 | 0.001 | 0.045 | 0.004 | 0.011 | 0.356 | 223 | 2.7 |
| 3.6 | 0.000 | 0.052 | 0.004 | 0.012 | 0.373 | 217 | 2.64 |
| 3.8 | 0.001 | 0.054 | 0.002 | 0.010 | 0.366 | 202 | 2.52 |
| 4.0 | 0.005 | 0.043 | 0.001 | 0.009 | 0.287 | 176 | 2.41 |
| 4.2 | 0.024 | 0.013 | 0.001 | 0.015 | 0.150 | 159 | 2.67 |
| 4.4 | 0.062 | 0.001 | 0.001 | 0.031 | 0.183 | 161 | 3.16 |
| 4.6 | 0.063 | 0.000 | 0.001 | 0.029 | 0.178 | 148 | 3.05 |
| 4.8 | 0.030 | 0.000 | 0.001 | 0.012 | 0.080 | 117 | 2.41 |
| 5.0 | 0.039 | 0.000 | 0.001 | 0.010 | 0.090 | 109 | 2.19 |
| 5.2 | 0.067 | 0.000 | 0.001 | 0.014 | 0.150 | 118 | 2.33 |
| 5.4 | 0.062 | 0.000 | 0.001 | 0.009 | 0.130 | 105 | 2.05 |
| 5.6 | 0.033 | 0.000 | 0.000 | 0.003 | 0.065 | 66.2 | 1.27 |
| 5.8 | 0.007 | 0.000 | 0.000 | 0.000 | 0.013 | 27.9 | 0.531 |
| 6.0 | 0.000 | 0.000 | 0.000 | 0.000 | 0.001 | 7.52 | 0.142 |
| 13.2 | 0.000 | 0.000 | 0.000 | 0.001 | 0.000 | 56.6 | 2.04 |
| 13.4 | 0.000 | 0.000 | 0.000 | 0.035 | 0.000 | 262 | 9.42 |
| 13.6 | 0.000 | 0.002 | 0.005 | 0.416 | 0.001 | 703 | 25.3 |
| 13.8 | 0.001 | 0.006 | 0.012 | 1.025 | 0.003 | 1180 | 42.6 |
| 14.0 | 0.001 | 0.016 | 0.007 | 1.043 | 0.004 | 1410 | 50.5 |
| 14.2 | 0.002 | 0.024 | 0.003 | 1.052 | 0.007 | 1290 | 46.4 |
| 14.4 | 0.005 | 0.014 | 0.001 | 0.602 | 0.005 | 944 | 33.8 |
| 14.6 | 0.008 | 0.006 | 0.000 | 0.319 | 0.004 | 601 | 21.5 |
| 14.8 | 0.010 | 0.003 | 0.000 | 0.227 | 0.003 | 428 | 15.3 |
| 15.0 | 0.016 | 0.002 | 0.000 | 0.275 | 0.004 | 379 | 13.5 |
| 15.2 | 0.016 | 0.001 | 0.000 | 0.256 | 0.004 | 325 | 11.6 |
| 15.4 | 0.010 | 0.000 | 0.000 | 0.140 | 0.002 | 212 | 7.57 |
| 15.6 | 0.002 | 0.000 | 0.000 | 0.031 | 0.000 | 94.9 | 3.38 |
| 15.8 | 0.000 | 0.000 | 0.000 | 0.002 | 0.000 | 27.2 | 0.969 |

The peaks at 1.5 keV are below. A peak's place in LAK is the energy that has the same share of the electrons above it.

| Phase | Binding energy (eV) | In LAK (eV) | Height (b/eV per atom) | Made of |
| --- | --- | --- | --- | --- |
| AlCl3 | 0.7 ± <0.1 | 0.7 | 521 | Cl p 99% |
| AlCl3 | 3.2 ± <0.1 | 3.2 | 226 | Cl p 90% |
| AlCl3 | 14.0 ± 0.2 | 14.2 | 1410 | Cl s 100% |

### TiBr4, a competing phase

In r²SCAN, on a 5×4×4 mesh, the highest filled level is at 0.2805 eV. The settings and the last cycles are below, and then, as a sample of VASP's projections, those of the highest filled band at the first k-point. The atoms are 2 Ti, 8 Br, in that order.

```
ENCUT = 500
ISMEAR = 0
SIGMA = 0.03
METAGGA = R2SCAN
LORBIT = 1
RWIGS = 1.45 1.2

       N       E                     dE             d eps       ncg     rms          rms(c)
DAV:  10    -0.149924169879E+03    0.41559E-04   -0.30335E-04  4828   0.235E-01    0.232E-02
DAV:  11    -0.149924171135E+03   -0.12562E-05   -0.91482E-05  2908   0.468E-02
   1 F= -.14992417E+03 E0= -.14992417E+03  d E =-.314871E-12

band    40 # energy    0.28047585 # occ.  2.00000000
ion      s     py     pz     px    dxy    dyz    dz2    dxz  x2-y2  fy3x2   fxyz   fyz2    fz3   fxz2   fzx2    fx3    tot
    1  0.000  0.000  0.001  0.000  0.002  0.000  0.000  0.000  0.000  0.000  0.000  0.000  0.000  0.001  0.000  0.003  0.008
    2  0.000  0.000  0.001  0.000  0.002  0.000  0.000  0.000  0.000  0.000  0.000  0.000  0.000  0.001  0.000  0.003  0.008
    3  0.000  0.019  0.006  0.005  0.000  0.000  0.000  0.000  0.000  0.000  0.000  0.000  0.000  0.000  0.000  0.000  0.030
    4  0.000  0.019  0.006  0.005  0.000  0.000  0.000  0.000  0.000  0.000  0.000  0.000  0.000  0.000  0.000  0.000  0.030
    5  0.000  0.019  0.006  0.005  0.000  0.000  0.000  0.000  0.000  0.000  0.000  0.000  0.000  0.000  0.000  0.000  0.030
    6  0.000  0.019  0.006  0.005  0.000  0.000  0.000  0.000  0.000  0.000  0.000  0.000  0.000  0.000  0.000  0.000  0.030
    7  0.000  0.044  0.048  0.046  0.000  0.000  0.000  0.000  0.000  0.000  0.000  0.000  0.000  0.000  0.000  0.000  0.137
    8  0.000  0.044  0.048  0.046  0.000  0.000  0.000  0.000  0.000  0.000  0.000  0.000  0.000  0.000  0.000  0.000  0.137
    9  0.000  0.044  0.048  0.046  0.000  0.000  0.000  0.000  0.000  0.000  0.000  0.000  0.000  0.000  0.000  0.000  0.137
   10  0.000  0.044  0.048  0.046  0.000  0.000  0.000  0.000  0.000  0.000  0.000  0.000  0.000  0.000  0.000  0.000  0.137
tot    0.000  0.251  0.216  0.203  0.004  0.000  0.000  0.000  0.000  0.000  0.000  0.000  0.001  0.001  0.001  0.007  0.684
```

In LAK, on a 5×4×4 mesh, the highest filled level is at 0.3482 eV. The settings and the last cycles are below, and then, as a sample of VASP's projections, those of the highest filled band at the first k-point. The atoms are 2 Ti, 8 Br, in that order.

```
ENCUT = 500
ISMEAR = 0
SIGMA = 0.03
METAGGA = LAK
LORBIT = 1
RWIGS = 1.45 1.2

       N       E                     dE             d eps       ncg     rms          rms(c)
DAV:  11     0.119791698707E+03   -0.10176E-04   -0.12616E-05  1884   0.439E-02    0.145E-02
DAV:  12     0.119791703072E+03    0.43647E-05   -0.10211E-05  2068   0.104E-01
   1 F= 0.11979170E+03 E0= 0.11979170E+03  d E =-.233920E-19

band    40 # energy    0.34823042 # occ.  2.00000000
ion      s     py     pz     px    dxy    dyz    dz2    dxz  x2-y2  fy3x2   fxyz   fyz2    fz3   fxz2   fzx2    fx3    tot
    1  0.000  0.000  0.001  0.000  0.002  0.000  0.000  0.000  0.000  0.000  0.000  0.000  0.000  0.001  0.000  0.003  0.008
    2  0.000  0.000  0.001  0.000  0.002  0.000  0.000  0.000  0.000  0.000  0.000  0.000  0.000  0.001  0.000  0.003  0.008
    3  0.000  0.019  0.005  0.004  0.000  0.000  0.000  0.000  0.000  0.000  0.000  0.000  0.000  0.000  0.000  0.000  0.027
    4  0.000  0.019  0.005  0.004  0.000  0.000  0.000  0.000  0.000  0.000  0.000  0.000  0.000  0.000  0.000  0.000  0.027
    5  0.000  0.019  0.005  0.004  0.000  0.000  0.000  0.000  0.000  0.000  0.000  0.000  0.000  0.000  0.000  0.000  0.027
    6  0.000  0.019  0.005  0.004  0.000  0.000  0.000  0.000  0.000  0.000  0.000  0.000  0.000  0.000  0.000  0.000  0.027
    7  0.000  0.046  0.046  0.046  0.000  0.000  0.000  0.000  0.000  0.000  0.000  0.000  0.000  0.000  0.000  0.000  0.139
    8  0.000  0.046  0.046  0.046  0.000  0.000  0.000  0.000  0.000  0.000  0.000  0.000  0.000  0.000  0.000  0.000  0.139
    9  0.000  0.046  0.046  0.046  0.000  0.000  0.000  0.000  0.000  0.000  0.000  0.000  0.000  0.000  0.000  0.000  0.139
   10  0.000  0.046  0.046  0.046  0.000  0.000  0.000  0.000  0.000  0.000  0.000  0.000  0.000  0.000  0.000  0.000  0.139
tot    0.000  0.260  0.205  0.200  0.004  0.001  0.000  0.000  0.000  0.000  0.000  0.000  0.001  0.001  0.001  0.007  0.679
```

The filled states of r²SCAN, per eV and atom, summed from VASP's projections with a Gaussian of standard deviation 0.15 eV, and the two spectra in barns per eV and atom, are below. Rows with next to no filled states are left out.

| Binding energy (eV) | Ti s | Ti p | Ti d | Ti f | Br s | Br p | Br d | At 1.5 keV | At 6 keV |
| --- | --- | --- | --- | --- | --- | --- | --- | --- | --- |
| -0.4 | 0.000 | 0.000 | 0.000 | 0.000 | 0.000 | 0.001 | 0.000 | 28.6 | 0.774 |
| -0.2 | 0.000 | 0.000 | 0.000 | 0.000 | 0.000 | 0.021 | 0.000 | 139 | 3.77 |
| 0.0 | 0.000 | 0.001 | 0.005 | 0.002 | 0.000 | 0.221 | 0.000 | 415 | 11.2 |
| 0.2 | 0.000 | 0.003 | 0.023 | 0.008 | 0.001 | 0.714 | 0.001 | 793 | 21.4 |
| 0.4 | 0.001 | 0.007 | 0.041 | 0.010 | 0.002 | 0.959 | 0.002 | 1060 | 28.6 |
| 0.6 | 0.001 | 0.008 | 0.050 | 0.009 | 0.002 | 0.898 | 0.002 | 1110 | 30.1 |
| 0.8 | 0.001 | 0.011 | 0.059 | 0.008 | 0.003 | 0.808 | 0.002 | 1060 | 28.6 |
| 1.0 | 0.002 | 0.016 | 0.069 | 0.007 | 0.003 | 0.760 | 0.003 | 998 | 26.9 |
| 1.2 | 0.002 | 0.017 | 0.082 | 0.006 | 0.004 | 0.742 | 0.003 | 942 | 25.4 |
| 1.4 | 0.003 | 0.015 | 0.099 | 0.005 | 0.004 | 0.662 | 0.003 | 870 | 23.5 |
| 1.6 | 0.003 | 0.015 | 0.108 | 0.005 | 0.005 | 0.609 | 0.003 | 786 | 21.2 |
| 1.8 | 0.003 | 0.016 | 0.094 | 0.004 | 0.005 | 0.504 | 0.003 | 718 | 19.4 |
| 2.0 | 0.004 | 0.020 | 0.105 | 0.003 | 0.006 | 0.475 | 0.003 | 728 | 19.6 |
| 2.2 | 0.007 | 0.031 | 0.168 | 0.003 | 0.009 | 0.622 | 0.004 | 827 | 22.3 |
| 2.4 | 0.010 | 0.039 | 0.232 | 0.003 | 0.010 | 0.751 | 0.006 | 907 | 24.4 |
| 2.6 | 0.011 | 0.033 | 0.189 | 0.002 | 0.008 | 0.650 | 0.005 | 903 | 24.3 |
| 2.8 | 0.012 | 0.029 | 0.147 | 0.002 | 0.007 | 0.618 | 0.004 | 878 | 23.6 |
| 3.0 | 0.011 | 0.031 | 0.165 | 0.001 | 0.006 | 0.695 | 0.004 | 851 | 22.9 |
| 3.2 | 0.009 | 0.030 | 0.128 | 0.001 | 0.005 | 0.606 | 0.003 | 750 | 20.3 |
| 3.4 | 0.019 | 0.019 | 0.057 | 0.001 | 0.007 | 0.387 | 0.002 | 588 | 16.3 |
| 3.6 | 0.040 | 0.005 | 0.025 | 0.001 | 0.010 | 0.282 | 0.001 | 460 | 13.2 |
| 3.8 | 0.056 | 0.001 | 0.019 | 0.001 | 0.010 | 0.293 | 0.002 | 368 | 10.8 |
| 4.0 | 0.037 | 0.001 | 0.010 | 0.000 | 0.005 | 0.176 | 0.001 | 245 | 7.26 |
| 4.2 | 0.008 | 0.000 | 0.002 | 0.000 | 0.001 | 0.035 | 0.000 | 111 | 3.31 |
| 4.4 | 0.000 | 0.000 | 0.000 | 0.000 | 0.000 | 0.002 | 0.000 | 31.4 | 0.931 |
| 13.4 | 0.000 | 0.000 | 0.001 | 0.000 | 0.032 | 0.000 | 0.000 | 320 | 19.2 |
| 13.6 | 0.001 | 0.007 | 0.010 | 0.001 | 0.447 | 0.001 | 0.000 | 952 | 57.1 |
| 13.8 | 0.005 | 0.021 | 0.028 | 0.004 | 1.471 | 0.003 | 0.000 | 1730 | 104 |
| 14.0 | 0.007 | 0.022 | 0.026 | 0.005 | 1.757 | 0.004 | 0.000 | 2010 | 121 |
| 14.2 | 0.007 | 0.014 | 0.010 | 0.003 | 1.141 | 0.003 | 0.000 | 1600 | 96.2 |
| 14.4 | 0.007 | 0.005 | 0.002 | 0.001 | 0.460 | 0.002 | 0.000 | 976 | 58.5 |
| 14.6 | 0.010 | 0.002 | 0.001 | 0.000 | 0.330 | 0.002 | 0.000 | 566 | 33.9 |
| 14.8 | 0.009 | 0.001 | 0.000 | 0.000 | 0.254 | 0.001 | 0.000 | 340 | 20.4 |
| 15.0 | 0.002 | 0.000 | 0.000 | 0.000 | 0.067 | 0.000 | 0.000 | 165 | 9.87 |
| 15.2 | 0.000 | 0.000 | 0.000 | 0.000 | 0.004 | 0.000 | 0.000 | 51.7 | 3.1 |

The peaks at 1.5 keV are below. A peak's place in LAK is the energy that has the same share of the electrons above it.

| Phase | Binding energy (eV) | In LAK (eV) | Height (b/eV per atom) | Made of |
| --- | --- | --- | --- | --- |
| TiBr4 | 0.6 ± <0.1 | 0.6 | 1110 | Br p 99% |
| TiBr4 | 2.5 ± <0.1 | 2.5 | 913 | Br p 94% |
| TiBr4 | 14.0 ± <0.1 | 14.0 | 2010 | Br s 99% |

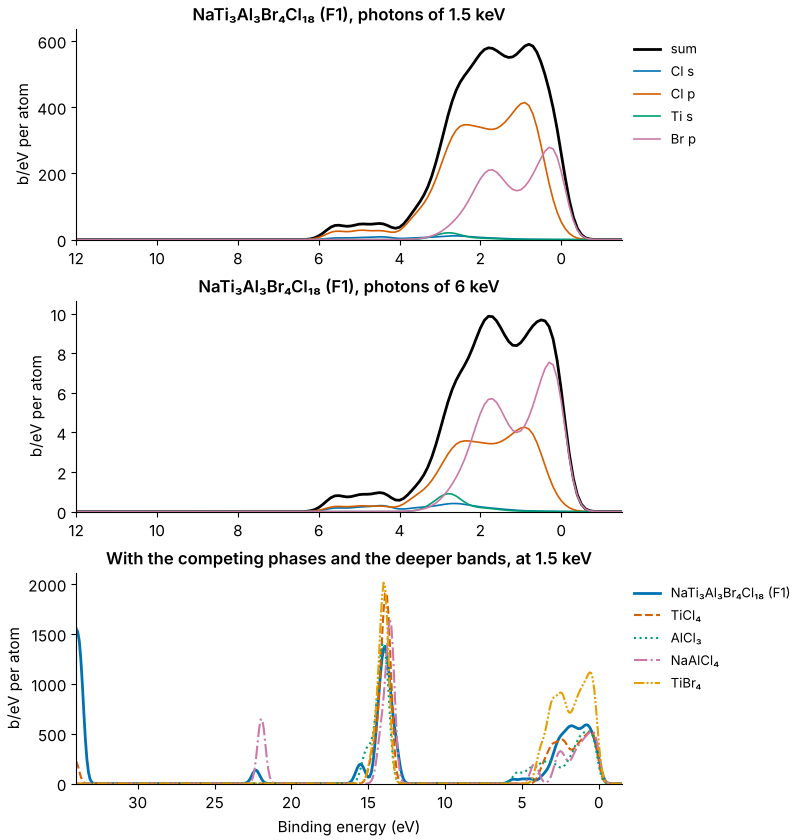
The valence photoemission of NaTi3Al3Br4Cl18 (F1) in r²SCAN without spin–orbit coupling, by orbital at two photon energies, and beside its competing phases. Each crystal's energies are counted from its own valence top, or Fermi level if it has no gap, and lines are drawn 0.6 eV wide. The first two panels are scaled to the upper band, so a deeper peak may run off them.

### Wall times

Each is the whole time from the start to the converged result. Like runs can differ several times over from one machine to another.

```
VASP, r²SCAN, valence states, NaTi3Al3Br4Cl18 (F1-1070), 58 atoms, 500 eV, 3×2×2 k-points: 19.9 min on 16 virtual CPU cores (AMD EPYC)
VASP, LAK, valence states, NaTi3Al3Br4Cl18 (F1-1070), 58 atoms, 500 eV, 3×2×2 k-points: 24.7 min on 16 virtual CPU cores (AMD EPYC)
VASP, r²SCAN, valence states, TiCl4, 10 atoms, 500 eV, 5×5×5 k-points: 1.7 min on 16 virtual CPU cores (AMD EPYC)
VASP, LAK, valence states, TiCl4, 10 atoms, 500 eV, 5×5×5 k-points: 1.8 min on 16 virtual CPU cores (AMD EPYC)
VASP, r²SCAN, valence states, AlCl3, 8 atoms, 500 eV, 6×6×5 k-points: 0.82 min on 16 virtual CPU cores (AMD EPYC)
VASP, LAK, valence states, AlCl3, 8 atoms, 500 eV, 6×6×5 k-points: 0.82 min on 16 virtual CPU cores (AMD EPYC)
VASP, r²SCAN, valence states, TiBr4, 10 atoms, 500 eV, 5×4×4 k-points: 1.2 min on 16 virtual CPU cores (AMD EPYC)
VASP, LAK, valence states, TiBr4, 10 atoms, 500 eV, 5×4×4 k-points: 2.1 min on 16 virtual CPU cores (AMD EPYC)
```

## X-ray absorption at the K edges of NaTi3Al3Br4Cl18, polymorph F1

At a K edge an X-ray lifts a 1s electron into the empty states that have p character at the same atom. The edge's place follows the atom's charge, and its shape the neighbours' arrangement, so it is a fingerprint of the site that needs no long-range order. An electron-loss spectrum at small angles has the same shape.

The hole pulls those states down, so it is put in. For each absorbing site a supercell is converged in r²SCAN at a cutoff of 450 eV, with the atoms held and one electron taken from that atom's 1s shell. With that density held, many more bands are found on a mesh at least as fine, and VASP sums the dipole transitions into the imaginary permittivity ε₂. It prints that multiplied by the factor CH_AMPLIFICATION, and the cross-section is σ = ωε₂V/c, with V the supercell's volume.

A transition's energy is the cost of making the hole, plus the empty level's own energy, which in a metal is counted from the Fermi level. That holds a constant of the absorber's PAW file, so only differences between crystals have meaning. The absorbing atom can have a fuller PAW file than the others, with its hole or without, so one supercell's energy and count of electrons can differ from one absorbing element to the next. The holes are made on sites that are picked to differ in the ground state's core levels and in neighbours, and each stands for the sites that are most like it in both. Quadrupole transitions, spin–orbit coupling, vibrations, multiplets and the hole's lifetime are left out.

Ordering of polymorph F1: F1-1070, P1, 58 atoms, standing for orderings with 47% of the polymorph's weight at 300 K.

They made up the lowest mixture of competing phases at 0 K in the learned potential of the structure search. DFT may favour another mixture, so a sample that split could hold other phases, with other spectra.

### NaTi3Al3Br4Cl18, polymorph F1, ordering F1-1070

Within 0.02 Å its space group is P1, and its cell of 58 atoms has these vectors in Å, which fix x, y and z: a₁ = (9.2867, 0.0098, 0.0513); a₂ = (-0.5355, 12.9881, 0.0069); a₃ = (-1.0877, -1.4756, 14.4647). Each atom's number in VASP's tables for this cell (a supercell has its own), its site and its fractional coordinates are:

(This output is printed above, under “Field gradients at the nuclei of NaTi3Al3Br4Cl18, polymorph F1”.)

(This table is printed above, under “NMR shieldings of NaTi3Al3Br4Cl18, polymorph F1”.)

Its holes are made in a supercell of 116 atoms, in which a hole's images lie at least 15.7 Å away. The electron leaves the cell, whose charge a uniform background cancels.

With this electronic permittivity, from r²SCAN for independent particles, the images' energy is 0.414 eV.

```
  frequency dependent      REAL DIELECTRIC FUNCTION (independent particle, no local field effects) density-density
     E(ev)        X           Y           Z
  ------------------------------------------------
    0.000000    3.296423    3.280191    3.334924
```

Only the diagonal is shown and used.

A hole in Na1's 1s shell, on a 2×2×2 mesh. The settings with the hole are below, and then the last cycles without it and with it.

(This output is printed above, under “Core-level photoemission of NaTi3Al3Br4Cl18, polymorph F1”.)

The transitions use 2340 bands on a 2×2×2 mesh, and are amplified 40000 times. These are VASP's rows round the strongest, with the energy in eV on its own scale and ε₂ along xx, yy and zz, cut of the off-diagonal columns, which aren't used:

```
   1038.844470055299      0.025269907371      0.297184693306      0.065401172948
   1038.870125577219      0.031991336167      0.340695716079      0.043024687450
   1038.895781099140      0.037551532349      0.269755072320      0.030654708824
   1038.921436621060      0.074663519987      0.209395467517      0.043946417446
   1038.947092142981      0.167731287327      0.279129453682      0.090875171769
   1038.972747664901      0.265025103858      0.401275394470      0.139270878791
   1038.998403186822      0.280022640670      0.409763280638      0.144270094356
   1039.024058708742      0.212589639779      0.290051305429      0.108263083381
   1039.049714230663      0.133389754299      0.157140471662      0.064272713063
   1039.075369752583      0.093269249271      0.080495262289      0.036486834550
   1039.101025274503      0.091104963367      0.052142755989      0.031332352322
   1039.126680796424      0.096016038045      0.047541146007      0.036505281065
   1039.152336318344      0.110521627228      0.065273329535      0.040538080411
```

In the strongest row the mean of xx, yy and zz is 0.278, so before any further broadening σ = 1039.0 eV × (0.278/40000) × 3491 Å³/(ħc = 1973.3 eV Å) = 1.28 Mb, as 1 Å² is 100 Mb. The table's scale differs from the bands' by a constant, and on theirs that row is at 5.25 eV.

With the PAW file's arbitrary constant, the hole changes the energy by (-1278.985) − (-1097.560) = -181.425 eV, and the lowest empty level is at 1.269 eV. So on the scale with that constant, which isn't the photon's energy, the transitions begin at -180.156 eV. This site stands for Na1, Na2.

The K edge of Na2 gave nothing, since the electrons didn't settle.

A hole in Al4's 1s shell, on a 2×2×2 mesh. The settings with the hole are below, and then the last cycles without it and with it.

```
ENCUT = 450
LREAL = Auto
NBANDS = 410
ISMEAR = 0
SIGMA = 0.03
NELECT = 784.0
METAGGA = R2SCAN
ICORELEVEL = 2
CLNT = 2
CLN = 1
CLL = 0
CLZ = 1

       N       E                     dE             d eps       ncg     rms          rms(c)
DAV:  15    -0.109754830963E+04    0.35831E-03   -0.65790E-04  6345   0.390E-02    0.453E-02
DAV:  16    -0.109754827387E+04    0.35762E-04   -0.12704E-04  3750   0.305E-02
   1 F= -.10975483E+04 E0= -.10975483E+04  d E =-.921919E-26
the core state eigenenergies are
   5-  1s  -1530.2652

       N       E                     dE             d eps       ncg     rms          rms(c)
DAV:   5    -0.148214319706E+04   -0.31225E-03   -0.27769E-04  5040   0.228E-02    0.721E-01
DAV:   6    -0.148214322760E+04   -0.30534E-04   -0.33334E-05  4170   0.146E-02
   1 F= -.14821432E+04 E0= -.14821432E+04  d E =-.286152E-84
```

The transitions use 2340 bands on a 2×2×2 mesh, and are amplified 90000 times. These are VASP's rows round the strongest, with the energy in eV on its own scale and ε₂ along xx, yy and zz, cut of the off-diagonal columns, which aren't used:

```
   1515.001290363912      0.000000026838      0.000000308025      0.000000287888
   1515.036956465206      0.000004766407      0.000054711712      0.000051130791
   1515.072622566500      0.000306124461      0.003514349957      0.003284071666
   1515.108288667794      0.007110107416      0.081635709473      0.076280519563
   1515.143954769088      0.059720738080      0.685780767855      0.640744760166
   1515.179620870382      0.181408688695      2.083347476907      1.946377401346
   1515.215286971676      0.199783141760      2.289596987171      2.138435226689
   1515.250953072970      0.095588812011      0.935433280790      0.858675231281
   1515.286619174264      0.200033403623      0.430527646779      0.228443206105
   1515.322285275558      0.783789589674      1.251711524533      0.448113552121
   1515.357951376852      1.175569580071      1.868731932275      0.663229045980
   1515.393617478146      0.637969667240      1.014085513008      0.359879055712
   1515.429283579440      0.125180942643      0.198981264400      0.070616964074
```

In the strongest row the mean of xx, yy and zz is 1.54, so before any further broadening σ = 1515.2 eV × (1.54/90000) × 3491 Å³/(ħc = 1973.3 eV Å) = 4.59 Mb, as 1 Å² is 100 Mb. The table's scale differs from the bands' by a constant, and on theirs that row is at 3.67 eV.

With the PAW file's arbitrary constant, the hole changes the energy by (-1482.143) − (-1097.548) = -384.595 eV, and the lowest empty level is at 1.394 eV. So on the scale with that constant, which isn't the photon's energy, the transitions begin at -383.201 eV. This site stands for Al1, Al3, Al4, Al6.

A hole in Al5's 1s shell, on a 2×2×2 mesh. The settings with the hole are below, and then the last cycles without it and with it.

```
ENCUT = 450
LREAL = Auto
NBANDS = 410
ISMEAR = 0
SIGMA = 0.03
NELECT = 784.0
METAGGA = R2SCAN
ICORELEVEL = 2
CLNT = 2
CLN = 1
CLL = 0
CLZ = 1

       N       E                     dE             d eps       ncg     rms          rms(c)
DAV:  11    -0.109755114292E+04    0.10868E-02   -0.98181E-04  8040   0.915E-02    0.895E-02
DAV:  12    -0.109755107117E+04    0.71749E-04   -0.73089E-04  6480   0.433E-02
   1 F= -.10975511E+04 E0= -.10975511E+04  d E =-.122968E-19
the core state eigenenergies are
   5-  1s  -1530.8886

       N       E                     dE             d eps       ncg     rms          rms(c)
DAV:   4    -0.148165796842E+04   -0.23641E-03   -0.11534E-04  4500   0.226E-02    0.973E-02
DAV:   5    -0.148165796809E+04    0.32595E-06   -0.36867E-05  4230   0.121E-02
   1 F= -.14816580E+04 E0= -.14816580E+04  d E =-.191560E-25
```

The transitions use 2340 bands on a 2×2×2 mesh, and are amplified 90000 times. These are VASP's rows round the strongest, with the energy in eV on its own scale and ε₂ along xx, yy and zz, cut of the off-diagonal columns, which aren't used:

```
   1514.293884911292      0.100932882314      1.060854931875      0.369235197359
   1514.329593761329      0.112959452704      0.885018058839      0.267834882490
   1514.365302611365      0.181540857290      0.385044049676      0.163452214636
   1514.401011461402      0.270210545242      0.152662910733      0.131638381043
   1514.436720311438      0.639989428370      0.071386658328      0.216850534657
   1514.472429161474      1.897835973857      0.031652716982      0.589816921518
   1514.508138011511      2.941522498350      0.012638829253      0.910763936815
   1514.543846861547      1.842469660523      0.003260341474      0.571373786002
   1514.579555711583      0.437713404163      0.000442627394      0.135839460527
   1514.615264561620      0.038574789899      0.000028750919      0.011972799651
   1514.650973411656      0.001248784756      0.000000808398      0.000387554889
   1514.686682261693      0.000014774687      0.000000009072      0.000004584444
   1514.722391111729      0.000000063689      0.000000000039      0.000000019758
```

In the strongest row the mean of xx, yy and zz is 1.29, so before any further broadening σ = 1514.5 eV × (1.29/90000) × 3491 Å³/(ħc = 1973.3 eV Å) = 3.84 Mb, as 1 Å² is 100 Mb. The table's scale differs from the bands' by a constant, and on theirs that row is at 2.97 eV.

With the PAW file's arbitrary constant, the hole changes the energy by (-1481.658) − (-1097.551) = -384.107 eV, and the lowest empty level is at 0.998 eV. So on the scale with that constant, which isn't the photon's energy, the transitions begin at -383.109 eV. This site stands for Al2, Al5.

The K edge of Al6 gave nothing, since it ran out of time.

A hole in Cl5's 1s shell, on a 2×2×2 mesh. The settings with the hole are below, and then the last cycles without it and with it.

```
ENCUT = 450
LREAL = Auto
NBANDS = 406
ISMEAR = 0
SIGMA = 0.03
METAGGA = R2SCAN
ICORELEVEL = 2
CLNT = 3
CLN = 1
CLL = 0
CLZ = 1
NELECT = 776.0

       N       E                     dE             d eps       ncg     rms          rms(c)
DAV:   8    -0.109758016445E+04    0.13161E-03   -0.51040E-04  6225   0.654E-02    0.848E-02
DAV:   9    -0.109758019087E+04   -0.26424E-04   -0.37874E-04  5580   0.366E-02
   1 F= -.10975802E+04 E0= -.10975802E+04  d E =-.407309E-16
the core state eigenenergies are
  17-  1s  -2778.8350  2s   -256.8990  2p   -195.7856

       N       E                     dE             d eps       ncg     rms          rms(c)
DAV:  23    -0.106893735261E+04    0.20834E-03   -0.58827E-04  6495   0.583E-02    0.288E-02
DAV:  24    -0.106893736487E+04   -0.12257E-04   -0.47669E-04  6210   0.307E-02
   1 F= -.10689374E+04 E0= -.10689374E+04  d E =-.551146E-32
```

The transitions use 2340 bands on a 2×2×2 mesh, and are amplified 300000 times. These are VASP's rows round the strongest, with the energy in eV on its own scale and ε₂ along xx, yy and zz, cut of the off-diagonal columns, which aren't used:

```
   2754.288185033382      0.000261313349      0.001011346906      0.002151236914
   2754.312229346157      0.001644176919      0.009253848858      0.019602257463
   2754.336273658932      0.010616489269      0.060211609113      0.127547113241
   2754.360317971708      0.043576724801      0.247190443138      0.523629886734
   2754.384362284483      0.112676382264      0.639203653105      1.354047449210
   2754.408406597259      0.183508521217      1.041096854378      2.205401292867
   2754.432450910034      0.188244569549      1.068035994574      2.262477234751
   2754.456495222809      0.121627070449      0.690116173955      1.461915787171
   2754.480539535585      0.049496932629      0.280865734478      0.594977735715
   2754.504583848360      0.012687184034      0.071996967527      0.152516893596
   2754.528628161136      0.002048282025      0.011624310033      0.024624799746
   2754.552672473911      0.000208281387      0.001182105738      0.002504168861
   2754.576716786687      0.000013339698      0.000075714706      0.000160394428
```

In the strongest row the mean of xx, yy and zz is 1.17, so before any further broadening σ = 2754.4 eV × (1.17/300000) × 3491 Å³/(ħc = 1973.3 eV Å) = 1.91 Mb, as 1 Å² is 100 Mb. The table's scale differs from the bands' by a constant, and on theirs that row is at 3.22 eV.

With the PAW file's arbitrary constant, the hole changes the energy by (-1068.937) − (-1097.580) = 28.643 eV, and the lowest empty level is at 1.601 eV. So on the scale with that constant, which isn't the photon's energy, the transitions begin at 30.244 eV. This site stands for Cl5, Cl18, Cl24, Cl36.

A hole in Cl19's 1s shell, on a 2×2×2 mesh. The settings with the hole are below, and then the last cycles without it and with it.

```
ENCUT = 450
LREAL = Auto
NBANDS = 406
ISMEAR = 0
SIGMA = 0.03
METAGGA = R2SCAN
ICORELEVEL = 2
CLNT = 3
CLN = 1
CLL = 0
CLZ = 1
NELECT = 776.0

       N       E                     dE             d eps       ncg     rms          rms(c)
DAV:   8    -0.109757966493E+04    0.12356E-03   -0.49990E-04  6180   0.645E-02    0.838E-02
DAV:   9    -0.109757969006E+04   -0.25128E-04   -0.35768E-04  5385   0.361E-02
   1 F= -.10975797E+04 E0= -.10975797E+04  d E =-.430224E-16
the core state eigenenergies are
  17-  1s  -2777.7479  2s   -255.8126  2p   -194.6991

       N       E                     dE             d eps       ncg     rms          rms(c)
DAV:  28    -0.106992053118E+04    0.16101E-03   -0.92197E-04  6720   0.540E-02    0.745E-02
DAV:  29    -0.106992054426E+04   -0.13077E-04   -0.36655E-04  5700   0.276E-02
   1 F= -.10699205E+04 E0= -.10699205E+04  d E =-.741737E-17
```

The transitions use 2340 bands on a 2×2×2 mesh, and are amplified 300000 times. These are VASP's rows round the strongest, with the energy in eV on its own scale and ε₂ along xx, yy and zz, cut of the off-diagonal columns, which aren't used:

```
   2753.717878317192      0.627624193838      0.011387538096      0.003524668822
   2753.741919050834      0.675741023478      0.011661280850      0.004190275334
   2753.765959784475      0.703447615911      0.013750717932      0.004139168021
   2753.790000518117      0.819207591174      0.022307573912      0.003829555705
   2753.814041251759      1.099826021975      0.040037451856      0.004234417824
   2753.838081985401      1.448825589205      0.062441029691      0.005811194642
   2753.862122719042      1.570387423490      0.076794936971      0.007562697601
   2753.886163452684      1.289690049435      0.071479814847      0.007696888171
   2753.910204186326      0.789600035855      0.049455538088      0.005930935256
   2753.934244919968      0.392021346501      0.026699507478      0.003944281349
   2753.958285653610      0.232727525963      0.014503090351      0.003254247839
   2753.982326387251      0.244393240547      0.011968347031      0.004017363666
   2754.006367120893      0.303811004389      0.012995696054      0.005380816766
```

In the strongest row the mean of xx, yy and zz is 0.552, so before any further broadening σ = 2753.9 eV × (0.552/300000) × 3491 Å³/(ħc = 1973.3 eV Å) = 0.896 Mb, as 1 Å² is 100 Mb. The table's scale differs from the bands' by a constant, and on theirs that row is at 2.64 eV.

With the PAW file's arbitrary constant, the hole changes the energy by (-1069.921) − (-1097.580) = 27.659 eV, and the lowest empty level is at 1.757 eV. So on the scale with that constant, which isn't the photon's energy, the transitions begin at 29.416 eV. This site stands for Cl1, Cl4, Cl6, Cl8, Cl17, Cl19, Cl23, Cl26, Cl27, Cl35.

A hole in Cl21's 1s shell, on a 2×2×2 mesh. The settings with the hole are below, and then the last cycles without it and with it.

```
ENCUT = 450
LREAL = Auto
NBANDS = 406
ISMEAR = 0
SIGMA = 0.03
METAGGA = R2SCAN
ICORELEVEL = 2
CLNT = 3
CLN = 1
CLL = 0
CLZ = 1
NELECT = 776.0

       N       E                     dE             d eps       ncg     rms          rms(c)
DAV:   8    -0.109757844572E+04    0.12893E-03   -0.50911E-04  6240   0.652E-02    0.848E-02
DAV:   9    -0.109757847121E+04   -0.25494E-04   -0.37290E-04  5520   0.365E-02
   1 F= -.10975785E+04 E0= -.10975785E+04  d E =-.290927E-16
the core state eigenenergies are
  17-  1s  -2777.1252  2s   -255.1788  2p   -194.0664

       N       E                     dE             d eps       ncg     rms          rms(c)
DAV:  15    -0.107055462045E+04    0.99516E-04   -0.22013E-03  8625   0.940E-02    0.754E-02
DAV:  16    -0.107055469678E+04   -0.76323E-04   -0.65210E-04  6660   0.459E-02
   1 F= -.10705547E+04 E0= -.10705547E+04  d E =-.119777E-12
```

The transitions use 2340 bands on a 2×2×2 mesh, and are amplified 300000 times. These are VASP's rows round the strongest, with the energy in eV on its own scale and ε₂ along xx, yy and zz, cut of the off-diagonal columns, which aren't used:

```
   2754.111604050142      0.007102304545      0.011689962403      0.031781139835
   2754.135647647636      0.008073632835      0.013163376186      0.037106982431
   2754.159691245131      0.016540355846      0.027876981555      0.078377376378
   2754.183734842625      0.057630404618      0.101513790062      0.276796288537
   2754.207778440120      0.180392041327      0.322460583293      0.869381617923
   2754.231822037614      0.384127328386      0.688987570541      1.852589642882
   2754.255865635109      0.524549145523      0.941465575997      2.529834473896
   2754.279909232603      0.454008229533      0.814881858691      2.189243616470
   2754.303952830097      0.248414484481      0.445823206632      1.197613161558
   2754.327996427592      0.085861012620      0.154072997379      0.413852669870
   2754.352040025086      0.018739796113      0.033623332425      0.090308651705
   2754.376083622581      0.002582085831      0.004632279714      0.012440998267
   2754.400127220075      0.000224551667      0.000402802130      0.001081748031
```

In the strongest row the mean of xx, yy and zz is 1.33, so before any further broadening σ = 2754.3 eV × (1.33/300000) × 3491 Å³/(ħc = 1973.3 eV Å) = 2.16 Mb, as 1 Å² is 100 Mb. The table's scale differs from the bands' by a constant, and on theirs that row is at 3.04 eV.

With the PAW file's arbitrary constant, the hole changes the energy by (-1070.555) − (-1097.578) = 27.024 eV, and the lowest empty level is at 1.764 eV. So on the scale with that constant, which isn't the photon's energy, the transitions begin at 28.788 eV. This site stands for Cl2, Cl12, Cl16, Cl21, Cl30, Cl34.

A hole in Cl31's 1s shell, on a 2×2×2 mesh. The settings with the hole are below, and then the last cycles without it and with it.

```
ENCUT = 450
LREAL = Auto
NBANDS = 406
ISMEAR = 0
SIGMA = 0.03
METAGGA = R2SCAN
ICORELEVEL = 2
CLNT = 3
CLN = 1
CLL = 0
CLZ = 1
NELECT = 776.0

       N       E                     dE             d eps       ncg     rms          rms(c)
DAV:   8    -0.109757884636E+04    0.11839E-03   -0.48730E-04  6120   0.642E-02    0.837E-02
DAV:   9    -0.109757886982E+04   -0.23460E-04   -0.35653E-04  5415   0.364E-02
   1 F= -.10975789E+04 E0= -.10975789E+04  d E =-.408876E-16
the core state eigenenergies are
  17-  1s  -2777.7069  2s   -255.7555  2p   -194.6439

       N       E                     dE             d eps       ncg     rms          rms(c)
DAV:  17    -0.107067967746E+04   -0.55233E-04   -0.25328E-03  8640   0.726E-02    0.117E-01
DAV:  18    -0.107067964705E+04    0.30402E-04   -0.19241E-04  4680   0.286E-02
   1 F= -.10706796E+04 E0= -.10706796E+04  d E =-.192970E-18
```

The transitions use 2340 bands on a 2×2×2 mesh, and are amplified 300000 times. These are VASP's rows round the strongest, with the energy in eV on its own scale and ε₂ along xx, yy and zz, cut of the off-diagonal columns, which aren't used:

```
   2751.875267981546      0.000019779985      0.000035818156      0.000121033708
   2751.899427401762      0.000302773028      0.000548269664      0.001852665976
   2751.923586821977      0.002905490129      0.005261338049      0.017778655021
   2751.947746242193      0.017479645232      0.031652585247      0.106957605226
   2751.971905662408      0.065926013180      0.119380435100      0.403399567114
   2751.996065082624      0.155880575479      0.282272205643      0.953828234544
   2752.020224502839      0.231067132859      0.418421569682      1.413890928369
   2752.044383923055      0.214731292075      0.388840058016      1.313931211560
   2752.068543343270      0.125101778814      0.226536882977      0.765491436094
   2752.092702763486      0.045692257694      0.082740440249      0.279588322863
   2752.116862183701      0.010462434064      0.018945571865      0.064018973439
   2752.141021603917      0.001501875204      0.002719622320      0.009189869987
   2752.165181024132      0.000135162677      0.000244749999      0.000827031217
```

In the strongest row the mean of xx, yy and zz is 0.688, so before any further broadening σ = 2752.0 eV × (0.688/300000) × 3491 Å³/(ħc = 1973.3 eV Å) = 1.12 Mb, as 1 Å² is 100 Mb. The table's scale differs from the bands' by a constant, and on theirs that row is at 0.80 eV.

With the PAW file's arbitrary constant, the hole changes the energy by (-1070.680) − (-1097.579) = 26.899 eV, and the lowest empty level is at 0.261 eV. So on the scale with that constant, which isn't the photon's energy, the transitions begin at 27.160 eV. This site stands for Cl3, Cl7, Cl9, Cl10, Cl11, Cl13, Cl14, Cl15, Cl20, Cl22, Cl25, Cl28, Cl29, Cl31, Cl32, Cl33.

A hole in Ti2's 1s shell, on a 2×2×2 mesh. The settings with the hole are below, and then the last cycles without it and with it.

```
ENCUT = 450
LREAL = Auto
NBANDS = 407
ISMEAR = 0
SIGMA = 0.03
NELECT = 778.0
METAGGA = R2SCAN
ICORELEVEL = 2
CLNT = 4
CLN = 1
CLL = 0
CLZ = 1

       N       E                     dE             d eps       ncg     rms          rms(c)
DAV:   7    -0.109988417119E+04   -0.41194E-04   -0.38828E-03 10290   0.117E-01    0.135E-01
DAV:   8    -0.109988413294E+04    0.38249E-04   -0.84539E-04  7440   0.742E-02
   1 F= -.10998841E+04 E0= -.10998841E+04  d E =-.359833E-50
the core state eigenenergies are
  89-  1s  -4909.2105  2s   -546.6472  2p   -454.5291

       N       E                     dE             d eps       ncg     rms          rms(c)
DAV:  40    -0.120653473822E+04    0.25125E-03   -0.17682E-04  4515   0.346E-02    0.224E-01
DAV:  41    -0.120653470490E+04    0.33323E-04   -0.46782E-05  3720   0.248E-02
   1 F= -.12065347E+04 E0= -.12065347E+04  d E =-.449186E-11
```

The transitions use 2340 bands on a 2×2×2 mesh, and are amplified 900000 times. These are VASP's rows round the strongest, with the energy in eV on its own scale and ε₂ along xx, yy and zz, cut of the off-diagonal columns, which aren't used:

```
   4864.224545868015      0.000089536203      0.000099579187      0.000267886419
   4864.250512916637      0.001312390093      0.001461407023      0.003598377984
   4864.276479965260      0.011243952865      0.012527678889      0.028184465818
   4864.302447013883      0.056612672276      0.062985631160      0.128726412414
   4864.328414062505      0.170491164949      0.188242416877      0.342853033074
   4864.354381111127      0.323644268891      0.348488088817      0.532636947555
   4864.380348159750      0.436493456128      0.442761733091      0.483066177634
   4864.406315208372      0.479510221412      0.447041042629      0.256559604241
   4864.432282256994      0.420706895099      0.368608572592      0.080699478177
   4864.458249305616      0.254737593243      0.217172974895      0.015622778287
   4864.484216354239      0.095791284599      0.080910761006      0.002074697201
   4864.510183402861      0.021431045190      0.018050260981      0.000225757105
   4864.536150451483      0.002812841593      0.002367118160      0.000021076167
```

In the strongest row the mean of xx, yy and zz is 0.454, so before any further broadening σ = 4864.4 eV × (0.454/900000) × 3491 Å³/(ħc = 1973.3 eV Å) = 0.434 Mb, as 1 Å² is 100 Mb. The table's scale differs from the bands' by a constant, and on theirs that row is at 0.03 eV.

With the PAW file's arbitrary constant, the hole changes the energy by (-1206.535) − (-1099.884) = -106.651 eV, and the lowest empty level is at -0.734 eV. So on the scale with that constant, which isn't the photon's energy, the transitions begin at -107.385 eV. This site stands for Ti1, Ti2, Ti5.

A hole in Ti3's 1s shell, on a 2×2×2 mesh. The settings with the hole are below, and then the last cycles without it and with it.

```
ENCUT = 450
LREAL = Auto
NBANDS = 407
ISMEAR = 0
SIGMA = 0.03
NELECT = 778.0
METAGGA = R2SCAN
ICORELEVEL = 2
CLNT = 4
CLN = 1
CLL = 0
CLZ = 1

       N       E                     dE             d eps       ncg     rms          rms(c)
DAV:   7    -0.109989519743E+04   -0.33227E-04   -0.45485E-03 10110   0.135E-01    0.148E-01
DAV:   8    -0.109989513054E+04    0.66895E-04   -0.74887E-04  7290   0.761E-02
   1 F= -.10998951E+04 E0= -.10998951E+04  d E =-.587381E-14
the core state eigenenergies are
  89-  1s  -4909.5821  2s   -547.0476  2p   -454.9273

       N       E                     dE             d eps       ncg     rms          rms(c)
DAV:  46    -0.120610646635E+04    0.13201E-03   -0.59866E-05  3810   0.272E-02    0.415E-01
DAV:  47    -0.120610641850E+04    0.47852E-04   -0.32454E-05  3690   0.163E-02
   1 F= -.12061064E+04 E0= -.12061064E+04  d E =-.456399E-06
```

The transitions use 2340 bands on a 2×2×2 mesh, and are amplified 900000 times. These are VASP's rows round the strongest, with the energy in eV on its own scale and ε₂ along xx, yy and zz, cut of the off-diagonal columns, which aren't used:

```
   4863.989461231454      0.116527950243      0.017247106174      0.022154144894
   4864.015444863354      0.289718802731      0.043151622638      0.055245831638
   4864.041428495255      0.422303692456      0.066168837745      0.082635093463
   4864.067412127155      0.375608943953      0.082421708957      0.089541528739
   4864.093395759055      0.259010296546      0.155739685141      0.133513821583
   4864.119379390956      0.240443789272      0.347921946092      0.284676803274
   4864.145363022856      0.257124666313      0.545609586473      0.462004795742
   4864.171346654757      0.190653295094      0.531762742056      0.469244108598
   4864.197330286657      0.084910829892      0.316141605281      0.289195449451
   4864.223313918558      0.022289593809      0.113715122798      0.107034924272
   4864.249297550458      0.003452515096      0.024549663512      0.023604745064
   4864.275281182359      0.000317115877      0.003157014516      0.003081932410
   4864.301264814259      0.000017388741      0.000240301351      0.000237058067
```

In the strongest row the mean of xx, yy and zz is 0.422, so before any further broadening σ = 4864.1 eV × (0.422/900000) × 3491 Å³/(ħc = 1973.3 eV Å) = 0.403 Mb, as 1 Å² is 100 Mb. The table's scale differs from the bands' by a constant, and on theirs that row is at -0.20 eV.

With the PAW file's arbitrary constant, the hole changes the energy by (-1206.106) − (-1099.895) = -106.211 eV, and the lowest empty level is at -1.066 eV. So on the scale with that constant, which isn't the photon's energy, the transitions begin at -107.277 eV. This site stands for Ti3, Ti6.

A hole in Ti4's 1s shell, on a 2×2×2 mesh. The settings with the hole are below, and then the last cycles without it and with it.

```
ENCUT = 450
LREAL = Auto
NBANDS = 407
ISMEAR = 0
SIGMA = 0.03
NELECT = 778.0
METAGGA = R2SCAN
ICORELEVEL = 2
CLNT = 4
CLN = 1
CLL = 0
CLZ = 1

       N       E                     dE             d eps       ncg     rms          rms(c)
DAV:   8    -0.109989988194E+04    0.88650E-04   -0.14844E-03  8640   0.823E-02    0.715E-02
DAV:   9    -0.109989988149E+04    0.44586E-06   -0.18038E-04  4875   0.371E-02
   1 F= -.10998999E+04 E0= -.10998999E+04  d E =-.197078E-15
the core state eigenenergies are
  89-  1s  -4909.3464  2s   -546.8386  2p   -454.7163

       N       E                     dE             d eps       ncg     rms          rms(c)
DAV:  72    -0.120622195201E+04    0.79815E-03   -0.76738E-04  7500   0.629E-02    0.449E-01
DAV:  73    -0.120622187236E+04    0.79652E-04   -0.26476E-04  5280   0.418E-02
   1 F= -.12062219E+04 E0= -.12062219E+04  d E =-.266198E-07
```

The transitions use 2340 bands on a 2×2×2 mesh, and are amplified 900000 times. These are VASP's rows round the strongest, with the energy in eV on its own scale and ε₂ along xx, yy and zz, cut of the off-diagonal columns, which aren't used:

```
   4863.913568140616      0.000117537352      0.000006448405      0.000451701851
   4863.939560220457      0.001511920147      0.000167829907      0.005491887305
   4863.965552300298      0.011955588448      0.002549509743      0.039054035560
   4863.991544380139      0.060088695435      0.022588095557      0.163129009926
   4864.017536459981      0.198107425704      0.116675269028      0.403580384314
   4864.043528539822      0.432852243467      0.351298850202      0.600540329809
   4864.069520619663      0.614958870477      0.616501182893      0.551340907769
   4864.095512699504      0.549077987489      0.630563189730      0.323117019585
   4864.121504779346      0.298750939351      0.375878354364      0.124580489424
   4864.147496859187      0.097033169035      0.130581114693      0.031813238288
   4864.173488939028      0.018593921791      0.026437474678      0.005263822743
   4864.199481018870      0.002089273388      0.003119314807      0.000545166288
   4864.225473098711      0.000137233083      0.000214482403      0.000034304169
```

In the strongest row the mean of xx, yy and zz is 0.594, so before any further broadening σ = 4864.1 eV × (0.594/900000) × 3491 Å³/(ħc = 1973.3 eV Å) = 0.568 Mb, as 1 Å² is 100 Mb. The table's scale differs from the bands' by a constant, and on theirs that row is at -0.28 eV.

With the PAW file's arbitrary constant, the hole changes the energy by (-1206.222) − (-1099.900) = -106.322 eV, and the lowest empty level is at -1.098 eV. So on the scale with that constant, which isn't the photon's energy, the transitions begin at -107.420 eV. This site stands for Ti4.

A hole in Br3's 1s shell, on a 2×2×2 mesh. The settings with the hole are below, and then the last cycles without it and with it.

```
ENCUT = 450
LREAL = Auto
NBANDS = 406
ISMEAR = 0
SIGMA = 0.03
METAGGA = R2SCAN
ICORELEVEL = 2
CLNT = 5
CLN = 1
CLL = 0
CLZ = 1
NELECT = 776.0

       N       E                     dE             d eps       ncg     rms          rms(c)
DAV:   8    -0.109759148658E+04    0.11955E-03   -0.47141E-04  6030   0.636E-02    0.832E-02
DAV:   9    -0.109759151052E+04   -0.23938E-04   -0.35650E-04  5370   0.358E-02
   1 F= -.10975915E+04 E0= -.10975915E+04  d E =-.469877E-16
the core state eigenenergies are
 101-  1s -13387.4601  2s  -1752.9772  2p  -1549.9842  3s   -243.1241  3p   -177.7738
       3d    -69.1915

       N       E                     dE             d eps       ncg     rms          rms(c)
DAV:  17    -0.803212980580E+03   -0.21407E-03   -0.18900E-03  7215   0.599E-02    0.116E-01
DAV:  18    -0.803212995729E+03   -0.15149E-04   -0.11847E-04  4320   0.288E-02
   1 F= -.80321300E+03 E0= -.80321300E+03  d E =-.130503E-24
```

The transitions use 2340 bands on a 2×2×2 mesh, and are amplified 7e+06 times. These are VASP's rows round the strongest, with the energy in eV on its own scale and ε₂ along xx, yy and zz, cut of the off-diagonal columns, which aren't used:

```
  13316.587520742047      0.000145870997      0.000188468055      0.000418619463
  13316.612230665327      0.001836842157      0.002373237878      0.005271360635
  13316.636940588607      0.014191886837      0.018336236763      0.040727847313
  13316.661650511887      0.067278121096      0.086924971748      0.193074801192
  13316.686360435166      0.195691959590      0.252839149893      0.561597479704
  13316.711070358446      0.349250891269      0.451241981515      1.002282429766
  13316.735780281726      0.382443669702      0.494128708143      1.097540353628
  13316.760490205004      0.256958413930      0.331998474123      0.737422338790
  13316.785200128284      0.105931133941      0.136866606962      0.304002737494
  13316.809910051565      0.026794756288      0.034619781752      0.076896064087
  13316.834619974843      0.004158545071      0.005372996552      0.011934277702
  13316.859329898123      0.000396002954      0.000511651449      0.001136458493
  13316.884039821403      0.000023137735      0.000029894911      0.000066401277
```

In the strongest row the mean of xx, yy and zz is 0.658, so before any further broadening σ = 13316.7 eV × (0.658/7e+06) × 3491 Å³/(ħc = 1973.3 eV Å) = 0.221 Mb, as 1 Å² is 100 Mb. The table's scale differs from the bands' by a constant, and on theirs that row is at 0.38 eV.

With the PAW file's arbitrary constant, the hole changes the energy by (-803.213) − (-1097.592) = 294.379 eV, and the lowest empty level is at -0.115 eV. So on the scale with that constant, which isn't the photon's energy, the transitions begin at 294.263 eV. This site stands for Br3.

A hole in Br7's 1s shell, on a 2×2×2 mesh. The settings with the hole are below, and then the last cycles without it and with it.

```
ENCUT = 450
LREAL = Auto
NBANDS = 406
ISMEAR = 0
SIGMA = 0.03
METAGGA = R2SCAN
ICORELEVEL = 2
CLNT = 5
CLN = 1
CLL = 0
CLZ = 1
NELECT = 776.0

       N       E                     dE             d eps       ncg     rms          rms(c)
DAV:   8    -0.109759134627E+04    0.11982E-03   -0.49421E-04  6225   0.640E-02    0.838E-02
DAV:   9    -0.109759137063E+04   -0.24361E-04   -0.35609E-04  5460   0.362E-02
   1 F= -.10975914E+04 E0= -.10975914E+04  d E =-.481630E-16
the core state eigenenergies are
 101-  1s -13387.0503  2s  -1752.5654  2p  -1549.5726  3s   -242.7110  3p   -177.3608
       3d    -68.7782

       N       E                     dE             d eps       ncg     rms          rms(c)
DAV:  17    -0.803767667200E+03    0.15895E-03   -0.48471E-04  6720   0.691E-02    0.129E-01
DAV:  18    -0.803767663493E+03    0.37067E-05   -0.87334E-04  7110   0.524E-02
   1 F= -.80376766E+03 E0= -.80376766E+03  d E =-.527294E-13
```

The transitions use 2340 bands on a 2×2×2 mesh, and are amplified 7e+06 times. These are VASP's rows round the strongest, with the energy in eV on its own scale and ε₂ along xx, yy and zz, cut of the off-diagonal columns, which aren't used:

```
  13316.908649011244      0.000139090713      0.000000043512      0.000000074202
  13316.933352517708      0.002326100879      0.000000727679      0.000001240922
  13316.958056024170      0.023874376532      0.000007468655      0.000012736369
  13316.982759530634      0.150386417714      0.000047045484      0.000080226891
  13317.007463037096      0.581377568527      0.000181872317      0.000310146857
  13317.032166543560      1.379370741732      0.000431507489      0.000735847620
  13317.056870050023      2.008523095284      0.000628323286      0.001071473604
  13317.081573556487      1.794922623492      0.000561501674      0.000957520641
  13317.106277062949      0.984436515711      0.000307958387      0.000525155472
  13317.130980569413      0.331362058213      0.000103658781      0.000176766811
  13317.155684075877      0.068452753934      0.000021413775      0.000036516289
  13317.180387582339      0.008678649563      0.000002714898      0.000004629623
  13317.205091088803      0.000675284001      0.000000211245      0.000000360228
```

In the strongest row the mean of xx, yy and zz is 0.67, so before any further broadening σ = 13317.1 eV × (0.67/7e+06) × 3491 Å³/(ħc = 1973.3 eV Å) = 0.226 Mb, as 1 Å² is 100 Mb. The table's scale differs from the bands' by a constant, and on theirs that row is at 0.70 eV.

With the PAW file's arbitrary constant, the hole changes the energy by (-803.768) − (-1097.591) = 293.824 eV, and the lowest empty level is at 0.198 eV. So on the scale with that constant, which isn't the photon's energy, the transitions begin at 294.022 eV. This site stands for Br1, Br2, Br4, Br5, Br6, Br7, Br8.

### TiCl4, a competing phase

Within 0.02 Å its space group is C2/c, and its cell of 10 atoms has these vectors in Å, which fix x, y and z: a₁ = (-0.0486, 0.0000, 5.9334); a₂ = (5.7765, -3.5580, 0.0004); a₃ = (5.7765, 3.5580, 0.0004). Each atom's number in VASP's tables for this cell (a supercell has its own), its site and its fractional coordinates are:

(This output is printed above, under “Field gradients at the nuclei of NaTi3Al3Br4Cl18, polymorph F1”.)

(This table is printed above, under “NMR shieldings of NaTi3Al3Br4Cl18, polymorph F1”.)

Its holes are made in a supercell of 40 atoms, in which a hole's images lie at least 9.3 Å away. The electron leaves the cell, whose charge a uniform background cancels.

With this electronic permittivity, from r²SCAN for independent particles, the images' energy is 0.417 eV.

(This output is printed above, under “Core-level photoemission of NaTi3Al3Br4Cl18, polymorph F1”.)

A hole in Cl1's 1s shell, on a 2×2×2 mesh. The settings with the hole are below, and then the last cycles without it and with it.

```
ENCUT = 450
LREAL = Auto
NBANDS = 160
ISMEAR = 0
SIGMA = 0.03
METAGGA = R2SCAN
ICORELEVEL = 2
CLNT = 1
CLN = 1
CLL = 0
CLZ = 1
NELECT = 304.0

       N       E                     dE             d eps       ncg     rms          rms(c)
DAV:   7    -0.368717433846E+03   -0.15214E-03   -0.22227E-03  3368   0.158E-01    0.372E-01
DAV:   8    -0.368717394616E+03    0.39230E-04   -0.12807E-04  1816   0.535E-02
   1 F= -.36871739E+03 E0= -.36871739E+03  d E =-.976759E-30
the core state eigenenergies are
   1-  1s  -2776.6106  2s   -254.6581  2p   -193.5465

       N       E                     dE             d eps       ncg     rms          rms(c)
DAV:  15    -0.343235141499E+03    0.37547E-04   -0.74540E-04  3064   0.790E-02    0.509E-02
DAV:  16    -0.343235122898E+03    0.18601E-04   -0.20506E-04  2392   0.364E-02
   1 F= -.34323512E+03 E0= -.34323512E+03  d E =-.131074E-23
```

The transitions use 704 bands on a 3×3×2 mesh, and are amplified 300000 times. These are VASP's rows round the strongest, with the energy in eV on its own scale and ε₂ along xx, yy and zz, cut of the off-diagonal columns, which aren't used:

```
   2754.578425642419      0.001782300738      0.003188600636      0.002576351919
   2754.602459727119      0.000664122061      0.004795709880      0.002073805623
   2754.626493811820      0.002792983013      0.038184370690      0.015053765179
   2754.650527896520      0.015825394060      0.217290131151      0.085287481807
   2754.674561981220      0.058703012939      0.795129711071      0.310942008309
   2754.698596065920      0.140293343123      1.871169225894      0.728833672593
   2754.722630150620      0.216161722824      2.835450551057      1.099818113505
   2754.746664235320      0.214813291048      2.769170278750      1.069520351233
   2754.770698320021      0.137656919303      1.743635850727      0.670575122459
   2754.794732404720      0.056839299661      0.707707895995      0.271059486749
   2754.818766489421      0.015104236479      0.185022721148      0.070596497323
   2754.842800574121      0.002609689294      0.031185932230      0.011902103257
   2754.866834658821      0.000688385126      0.004248927623      0.002187442936
```

In the strongest row the mean of xx, yy and zz is 1.38, so before any further broadening σ = 2754.7 eV × (1.38/300000) × 976 Å³/(ħc = 1973.3 eV Å) = 0.628 Mb, as 1 Å² is 100 Mb. The table's scale differs from the bands' by a constant, and on theirs that row is at 3.51 eV.

With the PAW file's arbitrary constant, the hole changes the energy by (-343.235) − (-368.717) = 25.482 eV, and the lowest empty level is at 1.818 eV. So on the scale with that constant, which isn't the photon's energy, the transitions begin at 27.300 eV. This site stands for Cl1.

A hole in Cl2's 1s shell, on a 2×2×2 mesh. The settings with the hole are below, and then the last cycles without it and with it.

```
ENCUT = 450
LREAL = Auto
NBANDS = 160
ISMEAR = 0
SIGMA = 0.03
METAGGA = R2SCAN
ICORELEVEL = 2
CLNT = 1
CLN = 1
CLL = 0
CLZ = 1
NELECT = 304.0

       N       E                     dE             d eps       ncg     rms          rms(c)
DAV:   7    -0.368714623413E+03   -0.15751E-03   -0.22555E-03  3384   0.158E-01    0.374E-01
DAV:   8    -0.368714584612E+03    0.38801E-04   -0.12595E-04  1816   0.533E-02
   1 F= -.36871458E+03 E0= -.36871458E+03  d E =-.158865E-30
the core state eigenenergies are
   1-  1s  -2776.4042  2s   -254.4561  2p   -193.3443

       N       E                     dE             d eps       ncg     rms          rms(c)
DAV:  15    -0.343536604392E+03   -0.29644E-03   -0.96374E-04  2856   0.953E-02    0.774E-02
DAV:  16    -0.343536606907E+03   -0.25154E-05   -0.22224E-04  2464   0.411E-02
   1 F= -.34353661E+03 E0= -.34353661E+03  d E =-.631279E-13
```

The transitions use 704 bands on a 3×3×2 mesh, and are amplified 300000 times. These are VASP's rows round the strongest, with the energy in eV on its own scale and ε₂ along xx, yy and zz, cut of the off-diagonal columns, which aren't used:

```
   2752.406362307037      0.000399966540      0.000000543227      0.001495070618
   2752.430437490107      0.004485311148      0.000006180573      0.016736873782
   2752.454512673176      0.031693076531      0.000044294473      0.118056742754
   2752.478587856245      0.141098949020      0.000199961543      0.524683625061
   2752.502663039314      0.395780037622      0.000569271210      1.469194129841
   2752.526738222383      0.699422450811      0.001044493364      2.591905282871
   2752.550813405453      0.778793047921      0.001696670239      2.880728236936
   2752.574888588522      0.547775974381      0.007929495711      2.017288650462
   2752.598963771591      0.254877146933      0.058396691170      0.892238214547
   2752.623038954660      0.136943114531      0.298043464083      0.260663599441
   2752.647114137730      0.237050192818      0.962820356511      0.086898726965
   2752.671189320798      0.458924150099      1.958389475203      0.093567162139
   2752.695264503868      0.585198429107      2.507392493768      0.114057817689
```

In the strongest row the mean of xx, yy and zz is 1.22, so before any further broadening σ = 2752.6 eV × (1.22/300000) × 976 Å³/(ħc = 1973.3 eV Å) = 0.554 Mb, as 1 Å² is 100 Mb. The table's scale differs from the bands' by a constant, and on theirs that row is at 1.33 eV.

With the PAW file's arbitrary constant, the hole changes the energy by (-343.537) − (-368.715) = 25.178 eV, and the lowest empty level is at 1.323 eV. So on the scale with that constant, which isn't the photon's energy, the transitions begin at 26.501 eV. This site stands for Cl2.

A hole in Ti1's 1s shell, on a 2×2×2 mesh. The settings with the hole are below, and then the last cycles without it and with it.

```
ENCUT = 450
LREAL = Auto
NBANDS = 161
ISMEAR = 0
SIGMA = 0.03
NELECT = 306.0
METAGGA = R2SCAN
ICORELEVEL = 2
CLNT = 2
CLN = 1
CLL = 0
CLZ = 1

       N       E                     dE             d eps       ncg     rms          rms(c)
DAV:   8    -0.371017517947E+03    0.82646E-05   -0.46425E-04  2568   0.903E-02    0.128E-01
DAV:   9    -0.371017499440E+03    0.18507E-04   -0.51195E-05  1160   0.490E-02
   1 F= -.37101750E+03 E0= -.37101750E+03  d E =-.699785E-17
the core state eigenenergies are
  33-  1s  -4908.6280  2s   -546.1498  2p   -454.0258

       N       E                     dE             d eps       ncg     rms          rms(c)
DAV:  29    -0.478564041897E+03    0.40418E-04   -0.98549E-04  2704   0.854E-02    0.296E-02
DAV:  30    -0.478564037231E+03    0.46664E-05   -0.10842E-04  1456   0.467E-02
   1 F= -.47856404E+03 E0= -.47856404E+03  d E =-.447722E-23
```

The transitions use 704 bands on a 3×3×2 mesh, and are amplified 900000 times. These are VASP's rows round the strongest, with the energy in eV on its own scale and ε₂ along xx, yy and zz, cut of the off-diagonal columns, which aren't used:

```
   4873.278641470048      0.003272208424      0.501986584966      0.012892948164
   4873.304563237823      0.002589685793      0.566128726354      0.007503715993
   4873.330485005599      0.003403780284      0.652722670622      0.010820161543
   4873.356406773376      0.007263310695      0.763045823079      0.033562154763
   4873.382328541152      0.014058929394      1.066037585746      0.075084770683
   4873.408250308928      0.022255573283      1.534074061825      0.107549494222
   4873.434172076704      0.041190614096      1.808550303967      0.120987969076
   4873.460093844480      0.091180972374      1.519728325518      0.159759604436
   4873.486015612257      0.167148848464      0.848330577918      0.233737458729
   4873.511937380033      0.222430424265      0.324958537995      0.275837474468
   4873.537859147808      0.211397968297      0.115330488842      0.264221135768
   4873.563780915585      0.142123000404      0.074280279042      0.295685430488
   4873.589702683361      0.075277745561      0.098396981899      0.453652621194
```

In the strongest row the mean of xx, yy and zz is 0.657, so before any further broadening σ = 4873.4 eV × (0.657/900000) × 976 Å³/(ħc = 1973.3 eV Å) = 0.176 Mb, as 1 Å² is 100 Mb. The table's scale differs from the bands' by a constant, and on theirs that row is at 9.09 eV.

With the PAW file's arbitrary constant, the hole changes the energy by (-478.564) − (-371.017) = -107.547 eV, and the lowest empty level is at 0.520 eV. So on the scale with that constant, which isn't the photon's energy, the transitions begin at -107.027 eV. This site stands for Ti1.

### AlCl3, a competing phase

Within 0.02 Å its space group is C2/m, and its cell of 8 atoms has these vectors in Å, which fix x, y and z: a₁ = (2.9585, -5.1211, -0.0032); a₂ = (2.9585, 5.1211, -0.0032); a₃ = (-1.9209, 0.0000, 5.8078). Each atom's number in VASP's tables for this cell (a supercell has its own), its site and its fractional coordinates are:

```
  1 Al1   0.83347 0.16653 0.50000
  2 Al1   0.16653 0.83347 0.50000
  3 Cl1   0.78329 0.78329 0.27069
  4 Cl1   0.21671 0.21671 0.72931
  5 Cl2   0.57396 0.93029 0.72724
  6 Cl2   0.06971 0.42604 0.27276
  7 Cl2   0.42604 0.06971 0.27276
  8 Cl2   0.93029 0.57396 0.72724
```

(This table is printed above, under “NMR shieldings of NaTi3Al3Br4Cl18, polymorph F1”.)

Its holes are made in a supercell of 32 atoms, in which a hole's images lie at least 9.2 Å away. The electron leaves the cell, whose charge a uniform background cancels.

With this electronic permittivity, from r²SCAN for independent particles, the images' energy is 0.700 eV.

(This output is printed above, under “Core-level photoemission of NaTi3Al3Br4Cl18, polymorph F1”.)

The K edge of Al1 gave nothing, since the electrons didn't settle.

A hole in Cl2's 1s shell, on a 2×2×2 mesh. The settings with the hole are below, and then the last cycles without it and with it.

```
ENCUT = 450
LREAL = Auto
NBANDS = 104
ISMEAR = 0
SIGMA = 0.03
METAGGA = R2SCAN
ICORELEVEL = 2
CLNT = 2
CLN = 1
CLL = 0
CLZ = 1
NELECT = 192.0

       N       E                     dE             d eps       ncg     rms          rms(c)
DAV:   5    -0.255505143895E+03    0.35850E-04   -0.17377E-03  1736   0.110E-01    0.187E-01
DAV:   6    -0.255505116853E+03    0.27042E-04   -0.10630E-04  1152   0.323E-02
   1 F= -.25550512E+03 E0= -.25550512E+03  d E =-.725004E-18
the core state eigenenergies are
   9-  1s  -2775.3882  2s   -253.4591  2p   -192.3453

       N       E                     dE             d eps       ncg     rms          rms(c)
DAV:  14    -0.230799793477E+03    0.72915E-04   -0.15138E-04  1568   0.440E-02    0.126E-01
DAV:  15    -0.230799810966E+03   -0.17489E-04   -0.18841E-04  1640   0.472E-02
   1 F= -.23079981E+03 E0= -.23079981E+03  d E =-.320362E-17
```

The transitions use 496 bands on a 4×4×3 mesh, and are amplified 300000 times. These are VASP's rows round the strongest, with the energy in eV on its own scale and ε₂ along xx, yy and zz, cut of the off-diagonal columns, which aren't used:

```
   2757.127577037756      0.075084428814      0.025304329573      0.000038489566
   2757.150559707924      0.330205188973      0.111166632576      0.000259196554
   2757.173542378092      1.046380347527      0.351749072933      0.001224032306
   2757.196525048260      2.459180380471      0.825133001754      0.004121195208
   2757.219507718428      4.431612779116      1.483942454372      0.010072235626
   2757.242490388596      6.338543014839      2.118402776416      0.018139503416
   2757.265473058765      7.400034297587      2.468993723477      0.024281840818
   2757.288455728933      7.156092673274      2.384315113488      0.024230339959
   2757.311438399101      5.750255374544      1.914307114820      0.018037512313
   2757.334421069269      3.826929432383      1.274156188745      0.010028653336
   2757.357403739437      2.083960445973      0.694700939818      0.004174172982
   2757.380386409605      0.903213568842      0.301691111586      0.001307208059
   2757.403369079773      0.298820585387      0.100023142319      0.000325960110
```

In the strongest row the mean of xx, yy and zz is 3.3, so before any further broadening σ = 2757.3 eV × (3.3/300000) × 704 Å³/(ħc = 1973.3 eV Å) = 1.08 Mb, as 1 Å² is 100 Mb. The table's scale differs from the bands' by a constant, and on theirs that row is at 6.05 eV.

With the PAW file's arbitrary constant, the hole changes the energy by (-230.800) − (-255.505) = 24.705 eV, and the lowest empty level is at 5.988 eV. So on the scale with that constant, which isn't the photon's energy, the transitions begin at 30.694 eV. This site stands for Cl1, Cl2.

### TiBr4, a competing phase

Within 0.02 Å its space group is C2/c, and its cell of 10 atoms has these vectors in Å, which fix x, y and z: a₁ = (-0.0552, 0.0000, 6.3126); a₂ = (6.1331, -3.7678, -0.0026); a₃ = (6.1331, 3.7678, -0.0026). Each atom's number in VASP's tables for this cell (a supercell has its own), its site and its fractional coordinates are:

(This output is printed above, under “Field gradients at the nuclei of NaTi3Al3Br4Cl18, polymorph F1”.)

(This table is printed above, under “NMR shieldings of NaTi3Al3Br4Cl18, polymorph F1”.)

Its holes are made in a supercell of 40 atoms, in which a hole's images lie at least 9.8 Å away. The electron leaves the cell, whose charge a uniform background cancels.

With this electronic permittivity, from r²SCAN for independent particles, the images' energy is 0.322 eV.

(This output is printed above, under “Core-level photoemission of NaTi3Al3Br4Cl18, polymorph F1”.)

A hole in Ti1's 1s shell, on a 2×2×2 mesh. The settings with the hole are below, and then the last cycles without it and with it.

```
ENCUT = 450
LREAL = Auto
NBANDS = 161
ISMEAR = 0
SIGMA = 0.03
NELECT = 306.0
METAGGA = R2SCAN
ICORELEVEL = 2
CLNT = 1
CLN = 1
CLL = 0
CLZ = 1

       N       E                     dE             d eps       ncg     rms          rms(c)
DAV:   8    -0.583637271955E+03    0.15980E-03   -0.18870E-03  2808   0.124E-01    0.662E-02
DAV:   9    -0.583637264673E+03    0.72821E-05   -0.20637E-04  1992   0.878E-02
   1 F= -.58363726E+03 E0= -.58363726E+03  d E =-.566131E-15
the core state eigenenergies are
   1-  1s  -4909.0595  2s   -546.4563  2p   -454.3420

       N       E                     dE             d eps       ncg     rms          rms(c)
DAV:  18    -0.691090997459E+03    0.45803E-04   -0.12502E-04  1408   0.579E-02    0.382E-02
DAV:  19    -0.691090999577E+03   -0.21187E-05   -0.22260E-04  2008   0.612E-02
   1 F= -.69109100E+03 E0= -.69109100E+03  d E =-.530662E-15
```

The transitions use 816 bands on a 3×3×2 mesh, and are amplified 900000 times. These are VASP's rows round the strongest, with the energy in eV on its own scale and ε₂ along xx, yy and zz, cut of the off-diagonal columns, which aren't used:

```
   4874.535641109477      0.208612798029      0.263075901547      0.209061731897
   4874.561578435525      0.207491597825      0.206323174580      0.300101336130
   4874.587515761573      0.223654396842      0.139458133482      0.368221164342
   4874.613453087621      0.267598825007      0.114542163833      0.363216254016
   4874.639390413669      0.354386261549      0.168138316790      0.350299498317
   4874.665327739717      0.439969092720      0.275033100169      0.417477647556
   4874.691265065765      0.457559368202      0.354203041026      0.512636510508
   4874.717202391813      0.385166155739      0.343296736398      0.515396042284
   4874.743139717861      0.286281525672      0.288893662788      0.441738039764
   4874.769077043909      0.247995147180      0.262107846223      0.371588862687
   4874.795014369957      0.281406550369      0.250768957024      0.325047549132
   4874.820951696005      0.333374105458      0.225877227183      0.306438684244
   4874.846889022053      0.370879784072      0.202059661728      0.294730303120
```

In the strongest row the mean of xx, yy and zz is 0.441, so before any further broadening σ = 4874.7 eV × (0.441/900000) × 1167 Å³/(ħc = 1973.3 eV Å) = 0.141 Mb, as 1 Å² is 100 Mb. The table's scale differs from the bands' by a constant, and on theirs that row is at 10.34 eV.

With the PAW file's arbitrary constant, the hole changes the energy by (-691.091) − (-583.637) = -107.454 eV, and the lowest empty level is at 0.450 eV. So on the scale with that constant, which isn't the photon's energy, the transitions begin at -107.004 eV. This site stands for Ti1.

A hole in Br1's 1s shell, on a 2×2×2 mesh. The settings with the hole are below, and then the last cycles without it and with it.

```
ENCUT = 450
LREAL = Auto
NBANDS = 160
ISMEAR = 0
SIGMA = 0.03
METAGGA = R2SCAN
ICORELEVEL = 2
CLNT = 2
CLN = 1
CLL = 0
CLZ = 1
NELECT = 304.0

       N       E                     dE             d eps       ncg     rms          rms(c)
DAV:   7    -0.581378825434E+03    0.17541E-04   -0.11201E-03  3384   0.103E-01    0.335E-02
DAV:   8    -0.581378820003E+03    0.54311E-05   -0.10835E-04  1496   0.413E-02
   1 F= -.58137882E+03 E0= -.58137882E+03  d E =-.415318E-27
the core state eigenenergies are
   9-  1s -13386.6011  2s  -1752.1128  2p  -1549.1204  3s   -242.2548  3p   -176.9043
       3d    -68.3210

       N       E                     dE             d eps       ncg     rms          rms(c)
DAV:  14    -0.288429985173E+03   -0.22374E-03   -0.80135E-04  2728   0.819E-02    0.964E-02
DAV:  15    -0.288429968398E+03    0.16775E-04   -0.33982E-04  3008   0.721E-02
   1 F= -.28842997E+03 E0= -.28842997E+03  d E =-.610812E-18
```

The transitions use 816 bands on a 3×3×2 mesh, and are amplified 7e+06 times. These are VASP's rows round the strongest, with the energy in eV on its own scale and ε₂ along xx, yy and zz, cut of the off-diagonal columns, which aren't used:

```
  13319.132665665653      0.000524947417      0.002142395940      0.001404334212
  13319.157349535606      0.001208746452      0.020478080562      0.009247832611
  13319.182033405559      0.007492217925      0.127644157187      0.057177674128
  13319.206717275514      0.030100784981      0.502169471561      0.223590992169
  13319.231401145467      0.076899309411      1.250885383760      0.553073694241
  13319.256085015420      0.125210006738      1.979054137778      0.868208084018
  13319.280768885374      0.130084111387      1.993511728461      0.867262114784
  13319.305452755329      0.086201730788      1.280190683629      0.552219767404
  13319.330136625282      0.036368447317      0.524100369312      0.224231024003
  13319.354820495235      0.009747835756      0.136616780447      0.058030106443
  13319.379504365188      0.001769806590      0.022991975655      0.009922596856
  13319.404188235143      0.001302788713      0.006066712559      0.004635186919
  13319.428872105096      0.006610071617      0.022101116739      0.021534753368
```

In the strongest row the mean of xx, yy and zz is 0.997, so before any further broadening σ = 13319.3 eV × (0.997/7e+06) × 1167 Å³/(ħc = 1973.3 eV Å) = 0.112 Mb, as 1 Å² is 100 Mb. The table's scale differs from the bands' by a constant, and on theirs that row is at 2.92 eV.

With the PAW file's arbitrary constant, the hole changes the energy by (-288.430) − (-581.379) = 292.949 eV, and the lowest empty level is at 1.435 eV. So on the scale with that constant, which isn't the photon's energy, the transitions begin at 294.384 eV. This site stands for Br1.

A hole in Br2's 1s shell, on a 2×2×2 mesh. The settings with the hole are below, and then the last cycles without it and with it.

```
ENCUT = 450
LREAL = Auto
NBANDS = 160
ISMEAR = 0
SIGMA = 0.03
METAGGA = R2SCAN
ICORELEVEL = 2
CLNT = 2
CLN = 1
CLL = 0
CLZ = 1
NELECT = 304.0

       N       E                     dE             d eps       ncg     rms          rms(c)
DAV:   7    -0.581378510120E+03    0.22877E-04   -0.10831E-03  3352   0.911E-02    0.292E-02
DAV:   8    -0.581378512775E+03   -0.26549E-05   -0.21346E-04  2368   0.515E-02
   1 F= -.58137851E+03 E0= -.58137851E+03  d E =-.135048E-27
the core state eigenenergies are
   9-  1s -13386.3838  2s  -1751.8985  2p  -1548.9058  3s   -242.0447  3p   -176.6945
       3d    -68.1118

       N       E                     dE             d eps       ncg     rms          rms(c)
DAV:  28    -0.288722752771E+03   -0.74994E-04   -0.10945E-03  3248   0.650E-02    0.712E-02
DAV:  29    -0.288722751724E+03    0.10466E-05   -0.58208E-05  1536   0.213E-02
   1 F= -.28872275E+03 E0= -.28872275E+03  d E =-.403544E-15
```

The transitions use 816 bands on a 3×3×2 mesh, and are amplified 7e+06 times. These are VASP's rows round the strongest, with the energy in eV on its own scale and ε₂ along xx, yy and zz, cut of the off-diagonal columns, which aren't used:

```
  13317.286896280506      0.000089284100      0.000000408256      0.000326106267
  13317.311588485747      0.001274042741      0.000005921657      0.004642752670
  13317.336280690990      0.011199814615      0.000052873217      0.040720635345
  13317.360972896231      0.060648968315      0.000290613126      0.220012853914
  13317.385665101474      0.202295035346      0.000984314405      0.732220379116
  13317.410357306717      0.415587363917      0.002088320200      1.500916716753
  13317.435049511958      0.525933814780      0.003427656207      1.894764476116
  13317.459741717201      0.411707490687      0.011614240742      1.473320629514
  13317.484433922444      0.211992882906      0.070649667123      0.708223115613
  13317.509126127685      0.127463337524      0.313133129904      0.222448847997
  13317.533818332928      0.201470845586      0.865349306654      0.078566522370
  13317.558510538171      0.324284751048      1.474044572742      0.074128611281
  13317.583202743412      0.336771096488      1.546685224426      0.073931388478
```

In the strongest row the mean of xx, yy and zz is 0.808, so before any further broadening σ = 13317.4 eV × (0.808/7e+06) × 1167 Å³/(ħc = 1973.3 eV Å) = 0.0909 Mb, as 1 Å² is 100 Mb. The table's scale differs from the bands' by a constant, and on theirs that row is at 1.08 eV.

With the PAW file's arbitrary constant, the hole changes the energy by (-288.723) − (-581.379) = 292.656 eV, and the lowest empty level is at 1.071 eV. So on the scale with that constant, which isn't the photon's energy, the transitions begin at 293.727 eV. This site stands for Br2.

### The spectra

Each is the mean over directions and sites, broadened by a Gaussian of 0.7 eV and a Lorentzian of 0.4 eV. Energies are counted from where the reference's curve first reaches half its greatest height. Two crystals' maxima need not be the same features. So the reference's whole curve is moved, in steps of 0.01 eV up to 4 either way, and scaled, until it fits the other best by least squares, leaving out the last 4 eV. The misfit is the root mean square of what is left, as a share of the curve's own, and the shift is given only where that is under 15%. Transitions are kept up to 20 eV above the lowest empty level, or until bands run out, so an edge with weak low states ends soon after its main peak. A charged cell's images would raise a tightly bound final state by their energy and lower a free one by as much, so they aren't corrected for. The error bar is the largest of the difference between two crystals' image energies, the fit's own uncertainty, taken as half the range of shifts whose misfit is within a tenth of the best, and the spectra's step of 0.05 eV. Na's curve in F1-1070 rests only on Na1 (of 2 sites). No edge came from Na2, which may differ. Al's curve in F1-1070 rests only on Al4 and Al5 (of 6 sites). No edge came from Al6, which may differ. Al's edge in AlCl3 has no result. In F1-1070 these sites' edges stand in for their element's other sites: Cl5, Cl19, Cl21 and Cl31 (of 36 sites); Ti2, Ti3 and Ti4 (of 6 sites); Br3 and Br7 (of 8 sites). Transitions were kept up to at most 20 eV above the lowest empty level, and these curves end within 1 eV of their highest point: Cl's in NaTi3Al3Br4Cl18 (F1). So their main peak may be missing from the maxima, and a zero that one of them sets is only at half the height that it had reached.

#### Na

The cross-sections are in Mb per atom.

| Energy (eV) | NaTi3Al3Br4Cl18 (F1) |
| --- | --- |
| -6.65 | 0 |
| -6.40 | 0 |
| -6.15 | 0 |
| -5.90 | 0.000459 |
| -5.65 | 0.000783 |
| -5.40 | 0.00113 |
| -5.15 | 0.00154 |
| -4.90 | 0.00198 |
| -4.65 | 0.00251 |
| -4.40 | 0.00334 |
| -4.15 | 0.00476 |
| -3.90 | 0.00662 |
| -3.65 | 0.00805 |
| -3.40 | 0.0085 |
| -3.15 | 0.0088 |
| -2.90 | 0.00959 |
| -2.65 | 0.0106 |
| -2.40 | 0.0115 |
| -2.15 | 0.0129 |
| -1.90 | 0.0152 |
| -1.65 | 0.0194 |
| -1.40 | 0.0274 |
| -1.15 | 0.0444 |
| -0.90 | 0.0814 |
| -0.65 | 0.148 |
| -0.40 | 0.232 |
| -0.15 | 0.312 |
| +0.10 | 0.379 |
| +0.35 | 0.426 |
| +0.60 | 0.436 |
| +0.85 | 0.409 |
| +1.10 | 0.366 |
| +1.35 | 0.33 |
| +1.60 | 0.305 |
| +1.85 | 0.278 |
| +2.10 | 0.244 |
| +2.35 | 0.212 |
| +2.60 | 0.189 |
| +2.85 | 0.177 |
| +3.10 | 0.173 |
| +3.35 | 0.172 |
| +3.60 | 0.171 |
| +3.85 | 0.171 |
| +4.10 | 0.172 |
| +4.35 | 0.173 |
| +4.60 | 0.172 |
| +4.85 | 0.167 |
| +5.10 | 0.16 |
| +5.35 | 0.152 |
| +5.60 | 0.143 |
| +5.85 | 0.135 |
| +6.10 | 0.128 |
| +6.35 | 0.124 |
| +6.60 | 0.119 |
| +6.85 | 0.114 |
| +7.10 | 0.109 |
| +7.35 | 0.105 |
| +7.60 | 0.103 |
| +7.85 | 0.103 |
| +8.10 | 0.106 |
| +8.35 | 0.112 |
| +8.60 | 0.118 |
| +8.85 | 0.121 |
| +9.10 | 0.122 |
| +9.35 | 0.124 |
| +9.60 | 0.127 |
| +9.85 | 0.127 |
| +10.10 | 0.126 |
| +10.35 | 0.126 |
| +10.60 | 0.125 |
| +10.85 | 0.124 |
| +11.10 | 0.124 |
| +11.35 | 0.124 |
| +11.60 | 0.124 |
| +11.85 | 0.123 |
| +12.10 | 0.122 |
| +12.35 | 0.122 |
| +12.60 | 0.121 |
| +12.85 | 0.119 |
| +13.10 | 0.119 |
| +13.35 | 0.121 |
| +13.60 | 0.126 |
| +13.85 | 0.132 |
| +14.10 | 0.138 |
| +14.35 | 0.143 |
| +14.60 | 0.148 |
| +14.85 | 0.152 |
| +15.10 | 0.154 |
| +15.35 |  |
| +15.60 |  |
| +15.85 |  |
| +16.10 |  |
| +16.35 |  |

#### Al

The cross-sections are in Mb per atom.

| Energy (eV) | NaTi3Al3Br4Cl18 (F1) |
| --- | --- |
| -4.95 | 0.00381 |
| -4.70 | 0.00434 |
| -4.45 | 0.00491 |
| -4.20 | 0.0056 |
| -3.95 | 0.00645 |
| -3.70 | 0.00755 |
| -3.45 | 0.00903 |
| -3.20 | 0.0111 |
| -2.95 | 0.0144 |
| -2.70 | 0.0207 |
| -2.45 | 0.0332 |
| -2.20 | 0.0523 |
| -1.95 | 0.0698 |
| -1.70 | 0.0777 |
| -1.45 | 0.0878 |
| -1.20 | 0.127 |
| -0.95 | 0.221 |
| -0.70 | 0.378 |
| -0.45 | 0.545 |
| -0.20 | 0.657 |
| +0.05 | 0.721 |
| +0.30 | 0.738 |
| +0.55 | 0.645 |
| +0.80 | 0.454 |
| +1.05 | 0.271 |
| +1.30 | 0.158 |
| +1.55 | 0.102 |
| +1.80 | 0.0794 |
| +2.05 | 0.0742 |
| +2.30 | 0.0751 |
| +2.55 | 0.0746 |
| +2.80 | 0.0756 |
| +3.05 | 0.0836 |
| +3.30 | 0.0965 |
| +3.55 | 0.108 |
| +3.80 | 0.119 |
| +4.05 | 0.138 |
| +4.30 | 0.169 |
| +4.55 | 0.202 |
| +4.80 | 0.218 |
| +5.05 | 0.209 |
| +5.30 | 0.182 |
| +5.55 | 0.154 |
| +5.80 | 0.131 |
| +6.05 | 0.116 |
| +6.30 | 0.105 |
| +6.55 | 0.0977 |
| +6.80 | 0.0926 |
| +7.05 | 0.0884 |
| +7.30 | 0.0843 |
| +7.55 | 0.0809 |
| +7.80 | 0.0791 |
| +8.05 | 0.0784 |
| +8.30 | 0.0777 |
| +8.55 | 0.0769 |
| +8.80 | 0.0771 |
| +9.05 | 0.0792 |
| +9.30 | 0.0838 |
| +9.55 | 0.0901 |
| +9.80 | 0.0971 |
| +10.05 | 0.103 |
| +10.30 | 0.109 |
| +10.55 | 0.113 |
| +10.80 | 0.116 |
| +11.05 | 0.119 |
| +11.30 | 0.121 |
| +11.55 | 0.123 |
| +11.80 | 0.124 |
| +12.05 | 0.123 |
| +12.30 | 0.122 |
| +12.55 | 0.121 |
| +12.80 | 0.118 |
| +13.05 | 0.114 |
| +13.30 | 0.109 |
| +13.55 | 0.104 |
| +13.80 | 0.102 |
| +14.05 | 0.1 |
| +14.30 | 0.0994 |
| +14.55 | 0.0982 |
| +14.80 | 0.0971 |
| +15.05 | 0.0972 |
| +15.30 | 0.0983 |
| +15.55 | 0.0987 |
| +15.80 | 0.0972 |
| +16.05 | 0.0947 |
| +16.30 | 0.0931 |
| +16.55 | 0.0931 |
| +16.80 | 0.0933 |
| +17.05 |  |
| +17.30 |  |

#### Cl

The curves' zero, the half height of TiCl4's, lies at 34.35 eV on the scale with the file's constant. The cross-sections are in Mb per atom.

| Energy (eV) | NaTi3Al3Br4Cl18 (F1) | TiCl4 | AlCl3 |
| --- | --- | --- | --- |
| -10.85 | 0.000407 | 0.000849 | 0 |
| -10.60 | 0.000467 | 0.000984 | 0 |
| -10.35 | 0.000547 | 0.00115 | 0 |
| -10.10 | 0.000715 | 0.00136 | 0 |
| -9.85 | 0.000899 | 0.00163 | 0 |
| -9.60 | 0.00108 | 0.00202 | 0 |
| -9.35 | 0.00131 | 0.00259 | 0.000235 |
| -9.10 | 0.00164 | 0.00352 | 0.000404 |
| -8.85 | 0.00212 | 0.00529 | 0.000492 |
| -8.60 | 0.00288 | 0.00926 | 0.000558 |
| -8.35 | 0.0042 | 0.0181 | 0.000639 |
| -8.10 | 0.00694 | 0.0325 | 0.000732 |
| -7.85 | 0.0132 | 0.0457 | 0.000835 |
| -7.60 | 0.0258 | 0.0494 | 0.000948 |
| -7.35 | 0.0426 | 0.0486 | 0.00108 |
| -7.10 | 0.0562 | 0.053 | 0.00123 |
| -6.85 | 0.0625 | 0.0622 | 0.00145 |
| -6.60 | 0.0602 | 0.071 | 0.00177 |
| -6.35 | 0.048 | 0.0753 | 0.00215 |
| -6.10 | 0.0316 | 0.0747 | 0.00265 |
| -5.85 | 0.0192 | 0.0723 | 0.00329 |
| -5.60 | 0.0135 | 0.0685 | 0.00418 |
| -5.35 | 0.013 | 0.0597 | 0.00543 |
| -5.10 | 0.0174 | 0.0451 | 0.00734 |
| -4.85 | 0.0291 | 0.0294 | 0.0106 |
| -4.60 | 0.05 | 0.0179 | 0.0173 |
| -4.35 | 0.0718 | 0.0114 | 0.0331 |
| -4.10 | 0.0778 | 0.00774 | 0.0679 |
| -3.85 | 0.0653 | 0.00565 | 0.123 |
| -3.60 | 0.0524 | 0.00449 | 0.169 |
| -3.35 | 0.0527 | 0.00392 | 0.172 |
| -3.10 | 0.0629 | 0.00373 | 0.135 |
| -2.85 | 0.0734 | 0.00375 | 0.0911 |
| -2.60 | 0.0783 | 0.00393 | 0.0629 |
| -2.35 | 0.0755 | 0.00429 | 0.0506 |
| -2.10 | 0.069 | 0.00485 | 0.0435 |
| -1.85 | 0.0666 | 0.00571 | 0.0376 |
| -1.60 | 0.07 | 0.00712 | 0.0373 |
| -1.35 | 0.0744 | 0.00957 | 0.0492 |
| -1.10 | 0.0787 | 0.0136 | 0.0756 |
| -0.85 | 0.0866 | 0.0199 | 0.108 |
| -0.60 | 0.0976 | 0.0302 | 0.133 |
| -0.35 | 0.107 | 0.0481 | 0.149 |
| -0.10 | 0.113 | 0.0765 | 0.158 |
| +0.15 | 0.116 | 0.112 | 0.164 |
| +0.40 | 0.118 | 0.145 | 0.164 |
| +0.65 | 0.12 | 0.168 | 0.159 |
| +0.90 | 0.124 | 0.179 | 0.152 |
| +1.15 | 0.129 | 0.178 | 0.147 |
| +1.40 | 0.134 | 0.174 | 0.143 |
| +1.65 | 0.137 | 0.17 | 0.139 |
| +1.90 | 0.135 | 0.168 | 0.136 |
| +2.15 | 0.128 | 0.166 | 0.134 |
| +2.40 | 0.118 | 0.163 | 0.136 |
| +2.65 | 0.108 | 0.155 | 0.138 |
| +2.90 | 0.0999 | 0.146 | 0.136 |
| +3.15 | 0.0942 | 0.138 | 0.131 |
| +3.40 | 0.0891 | 0.135 | 0.124 |
| +3.65 | 0.0834 | 0.135 | 0.118 |
| +3.90 | 0.0776 | 0.135 | 0.115 |
| +4.15 | 0.0728 | 0.131 | 0.113 |
| +4.40 | 0.0692 | 0.121 | 0.108 |
| +4.65 | 0.067 | 0.108 | 0.0989 |
| +4.90 | 0.0655 | 0.0958 | 0.0876 |
| +5.15 | 0.0638 | 0.0858 | 0.0762 |
| +5.40 | 0.0621 | 0.0772 | 0.067 |
| +5.65 | 0.0611 | 0.0691 | 0.0611 |
| +5.90 | 0.0611 | 0.0614 | 0.0584 |
| +6.15 | 0.0614 | 0.0545 | 0.0573 |
| +6.40 | 0.0622 | 0.0485 | 0.0556 |
| +6.65 | 0.0634 | 0.0439 | 0.0524 |
| +6.90 | 0.0652 | 0.0412 | 0.0488 |
| +7.15 | 0.0677 | 0.0408 | 0.0468 |
| +7.40 | 0.071 | 0.0426 | 0.0476 |
| +7.65 | 0.0749 | 0.046 | 0.0506 |
| +7.90 | 0.0786 | 0.0507 | 0.0541 |
| +8.15 | 0.0812 | 0.0563 | 0.057 |
| +8.40 | 0.0825 | 0.0612 | 0.0594 |
| +8.65 | 0.0837 | 0.0639 | 0.0615 |
| +8.90 | 0.0862 | 0.0648 | 0.0642 |
| +9.15 | 0.0898 | 0.0651 | 0.0682 |
| +9.40 | 0.0936 | 0.0651 | 0.0729 |
| +9.65 | 0.0973 | 0.0649 | 0.0773 |
| +9.90 | 0.101 | 0.0655 | 0.0812 |
| +10.15 | 0.106 | 0.0676 | 0.0848 |
| +10.40 | 0.11 | 0.0712 | 0.0876 |
| +10.65 | 0.116 | 0.0751 | 0.0893 |
| +10.90 | 0.122 | 0.0779 | 0.0909 |
| +11.15 | 0.129 |  | 0.0944 |
| +11.40 | 0.135 |  | 0.101 |
| +11.65 | 0.138 |  | 0.109 |
| +11.90 |  |  | 0.115 |
| +12.15 |  |  | 0.118 |
| +12.40 |  |  | 0.119 |
| +12.65 |  |  | 0.12 |
| +12.90 |  |  | 0.121 |
| +13.15 |  |  | 0.121 |
| +13.40 |  |  | 0.12 |
| +13.65 |  |  | 0.117 |
| +13.90 |  |  | 0.115 |
| +14.15 |  |  | 0.114 |
| +14.40 |  |  | 0.114 |
| +14.65 |  |  | 0.116 |
| +14.90 |  |  | 0.117 |
| +15.15 |  |  | 0.116 |

#### Ti

The curves' zero, the half height of TiCl4's, lies at -98.70 eV on the scale with the file's constant. The cross-sections are in Mb per atom.

| Energy (eV) | NaTi3Al3Br4Cl18 (F1) | TiCl4 | TiBr4 |
| --- | --- | --- | --- |
| -11.70 | 0.000242 | 0 | 0 |
| -11.45 | 0.000278 | 0 | 0 |
| -11.20 | 0.000322 | 0 | 0 |
| -10.95 | 0.000378 | 0 | 0 |
| -10.70 | 0.00045 | 0 | 0 |
| -10.45 | 0.000545 | 0.0000965 | 0.0000872 |
| -10.20 | 0.000674 | 0.000114 | 0.000103 |
| -9.95 | 0.000856 | 0.000138 | 0.000125 |
| -9.70 | 0.00113 | 0.000171 | 0.000156 |
| -9.45 | 0.00156 | 0.000224 | 0.000205 |
| -9.20 | 0.00234 | 0.000321 | 0.000293 |
| -8.95 | 0.00395 | 0.000523 | 0.000473 |
| -8.70 | 0.0078 | 0.000912 | 0.00082 |
| -8.45 | 0.0167 | 0.00142 | 0.00129 |
| -8.20 | 0.0315 | 0.00173 | 0.00166 |
| -7.95 | 0.0439 | 0.00178 | 0.00191 |
| -7.70 | 0.0417 | 0.00215 | 0.00271 |
| -7.45 | 0.0275 | 0.00377 | 0.00493 |
| -7.20 | 0.0139 | 0.00728 | 0.00819 |
| -6.95 | 0.00651 | 0.0112 | 0.0101 |
| -6.70 | 0.00348 | 0.0121 | 0.00902 |
| -6.45 | 0.00227 | 0.0095 | 0.00622 |
| -6.20 | 0.00172 | 0.00608 | 0.00371 |
| -5.95 | 0.00144 | 0.00361 | 0.00221 |
| -5.70 | 0.00129 | 0.00214 | 0.00156 |
| -5.45 | 0.00119 | 0.00138 | 0.00139 |
| -5.20 | 0.00112 | 0.00109 | 0.00135 |
| -4.95 | 0.00107 | 0.00109 | 0.00124 |
| -4.70 | 0.00105 | 0.00115 | 0.00111 |
| -4.45 | 0.00106 | 0.0011 | 0.00103 |
| -4.20 | 0.00111 | 0.000972 | 0.00104 |
| -3.95 | 0.00123 | 0.000862 | 0.00114 |
| -3.70 | 0.00141 | 0.00082 | 0.00128 |
| -3.45 | 0.00169 | 0.000849 | 0.00148 |
| -3.20 | 0.0021 | 0.000933 | 0.00175 |
| -2.95 | 0.00269 | 0.00107 | 0.00212 |
| -2.70 | 0.00355 | 0.00124 | 0.00264 |
| -2.45 | 0.00481 | 0.00144 | 0.00341 |
| -2.20 | 0.00663 | 0.0017 | 0.00474 |
| -1.95 | 0.00928 | 0.00203 | 0.00732 |
| -1.70 | 0.0135 | 0.0025 | 0.0126 |
| -1.45 | 0.0208 | 0.00317 | 0.0219 |
| -1.20 | 0.0327 | 0.00419 | 0.0343 |
| -0.95 | 0.0489 | 0.00597 | 0.0471 |
| -0.70 | 0.0652 | 0.00945 | 0.0584 |
| -0.45 | 0.0755 | 0.0166 | 0.0681 |
| -0.20 | 0.0771 | 0.0298 | 0.0753 |
| +0.05 | 0.0718 | 0.0478 | 0.0776 |
| +0.30 | 0.0636 | 0.0645 | 0.0752 |
| +0.55 | 0.0563 | 0.0751 | 0.0729 |
| +0.80 | 0.0524 | 0.08 | 0.0741 |
| +1.05 | 0.0522 | 0.0809 | 0.0778 |
| +1.30 | 0.0548 | 0.0786 | 0.082 |
| +1.55 | 0.0585 | 0.0753 | 0.0837 |
| +1.80 | 0.0617 | 0.0741 | 0.0811 |
| +2.05 | 0.0638 | 0.0761 | 0.0754 |
| +2.30 | 0.0652 | 0.08 | 0.0714 |
| +2.55 | 0.0664 | 0.0838 | 0.0718 |
| +2.80 | 0.0664 | 0.0858 | 0.0743 |
| +3.05 | 0.0649 | 0.084 | 0.0746 |
| +3.30 | 0.0628 | 0.0786 | 0.0717 |
| +3.55 | 0.061 | 0.0742 | 0.067 |
| +3.80 | 0.0594 | 0.0743 | 0.0609 |
| +4.05 | 0.0568 | 0.0769 | 0.0545 |
| +4.30 | 0.0533 | 0.0773 | 0.0493 |
| +4.55 | 0.0496 | 0.0737 | 0.0448 |
| +4.80 | 0.0462 | 0.0678 | 0.0406 |
| +5.05 | 0.0433 | 0.0614 | 0.0371 |
| +5.30 | 0.0409 | 0.0554 | 0.035 |
| +5.55 | 0.0393 | 0.0503 | 0.0344 |
| +5.80 | 0.0387 | 0.0454 | 0.0343 |
| +6.05 | 0.0385 | 0.0402 | 0.0346 |
| +6.30 | 0.0387 | 0.0356 | 0.0364 |
| +6.55 | 0.0391 | 0.0331 | 0.0404 |
| +6.80 | 0.0398 | 0.0325 | 0.0464 |
| +7.05 | 0.0411 | 0.0327 | 0.0527 |
| +7.30 | 0.0425 | 0.0328 | 0.0563 |
| +7.55 | 0.0436 | 0.0331 | 0.0568 |
| +7.80 | 0.0443 | 0.0343 | 0.0557 |
| +8.05 | 0.0452 | 0.0372 | 0.0543 |
| +8.30 | 0.0463 | 0.0417 | 0.052 |
| +8.55 | 0.0469 | 0.0461 | 0.0484 |
| +8.80 | 0.0468 | 0.0484 | 0.0445 |
| +9.05 | 0.0463 | 0.0485 | 0.0412 |
| +9.30 | 0.0456 | 0.0471 | 0.0391 |
| +9.55 | 0.045 | 0.0441 | 0.0388 |
| +9.80 | 0.0449 | 0.0395 | 0.0399 |
| +10.05 | 0.0454 | 0.0351 | 0.0413 |
| +10.30 |  | 0.0323 | 0.0411 |
| +10.55 |  | 0.0312 | 0.0393 |

#### Br

The curves' zero, the half height of TiBr4's, lies at 300.73 eV on the scale with the file's constant. The cross-sections are in Mb per atom.

| Energy (eV) | NaTi3Al3Br4Cl18 (F1) | TiBr4 |
| --- | --- | --- |
| -10.00 | 0.000207 | 0.000156 |
| -9.75 | 0.00024 | 0.00018 |
| -9.50 | 0.000281 | 0.000209 |
| -9.25 | 0.000334 | 0.000247 |
| -9.00 | 0.000404 | 0.000298 |
| -8.75 | 0.0005 | 0.000368 |
| -8.50 | 0.000636 | 0.000472 |
| -8.25 | 0.000843 | 0.00064 |
| -8.00 | 0.00118 | 0.000948 |
| -7.75 | 0.00183 | 0.00162 |
| -7.50 | 0.00329 | 0.00311 |
| -7.25 | 0.00663 | 0.0056 |
| -7.00 | 0.0127 | 0.00804 |
| -6.75 | 0.0203 | 0.00919 |
| -6.50 | 0.0259 | 0.00974 |
| -6.25 | 0.027 | 0.011 |
| -6.00 | 0.023 | 0.0128 |
| -5.75 | 0.016 | 0.0144 |
| -5.50 | 0.00952 | 0.0152 |
| -5.25 | 0.00529 | 0.015 |
| -5.00 | 0.00308 | 0.0138 |
| -4.75 | 0.00203 | 0.0112 |
| -4.50 | 0.0015 | 0.00775 |
| -4.25 | 0.00119 | 0.00482 |
| -4.00 | 0.000972 | 0.00294 |
| -3.75 | 0.000842 | 0.00188 |
| -3.50 | 0.000788 | 0.0013 |
| -3.25 | 0.000797 | 0.000997 |
| -3.00 | 0.000871 | 0.000861 |
| -2.75 | 0.00104 | 0.000815 |
| -2.50 | 0.00135 | 0.000827 |
| -2.25 | 0.00187 | 0.000888 |
| -2.00 | 0.00275 | 0.001 |
| -1.75 | 0.00413 | 0.0012 |
| -1.50 | 0.00587 | 0.00156 |
| -1.25 | 0.00761 | 0.00222 |
| -1.00 | 0.00922 | 0.0034 |
| -0.75 | 0.0109 | 0.00534 |
| -0.50 | 0.0129 | 0.00821 |
| -0.25 | 0.0156 | 0.0119 |
| +0.00 | 0.0186 | 0.016 |
| +0.25 | 0.0213 | 0.0202 |
| +0.50 | 0.0228 | 0.024 |
| +0.75 | 0.0233 | 0.0264 |
| +1.00 | 0.0236 | 0.0276 |
| +1.25 | 0.0243 | 0.0279 |
| +1.50 | 0.0256 | 0.0283 |
| +1.75 | 0.0271 | 0.0292 |
| +2.00 | 0.0284 | 0.0305 |
| +2.25 | 0.0295 | 0.0312 |
| +2.50 | 0.0302 | 0.0305 |
| +2.75 | 0.0302 | 0.029 |
| +3.00 | 0.0296 | 0.0277 |
| +3.25 | 0.0284 | 0.0272 |
| +3.50 | 0.0268 | 0.0276 |
| +3.75 | 0.0251 | 0.0281 |
| +4.00 | 0.0233 | 0.0279 |
| +4.25 | 0.0214 | 0.0269 |
| +4.50 | 0.0194 | 0.0249 |
| +4.75 | 0.0173 | 0.0226 |
| +5.00 | 0.0154 | 0.0203 |
| +5.25 | 0.014 | 0.0182 |
| +5.50 | 0.0132 | 0.0161 |
| +5.75 | 0.0125 | 0.0143 |
| +6.00 | 0.0118 | 0.0129 |
| +6.25 | 0.011 | 0.0117 |
| +6.50 | 0.0104 | 0.0107 |
| +6.75 | 0.0102 | 0.01 |
| +7.00 | 0.0103 | 0.00983 |
| +7.25 | 0.0106 | 0.0101 |
| +7.50 | 0.0109 | 0.011 |
| +7.75 | 0.0113 | 0.0122 |
| +8.00 | 0.0118 | 0.0136 |
| +8.25 | 0.0124 | 0.0145 |
| +8.50 | 0.0129 | 0.0148 |
| +8.75 | 0.0133 | 0.0149 |
| +9.00 | 0.0137 | 0.0149 |
| +9.25 | 0.0141 | 0.0146 |
| +9.50 | 0.0145 | 0.014 |
| +9.75 | 0.015 | 0.0133 |
| +10.00 | 0.0156 | 0.0129 |
| +10.25 | 0.0163 | 0.0131 |
| +10.50 | 0.017 | 0.0137 |
| +10.75 | 0.0174 | 0.0146 |
| +11.00 | 0.0179 | 0.0156 |
| +11.25 | 0.0185 | 0.0164 |
| +11.50 | 0.0194 | 0.0168 |
| +11.75 | 0.0207 | 0.0172 |
| +12.00 | 0.0222 |  |

| Element | Phase | Fitted shift (eV) | The fit's uncertainty (eV) | Difference of image energies (eV) |
| --- | --- | --- | --- | --- |
| Na | NaTi3Al3Br4Cl18 (F1) | -0.29 | 0.11 | 0.29 |
| Ti | TiBr4 | -1.07 | 0.08 | 0.09 |

| Element | Phase | Reference | Up to five most prominent maxima, in eV (height in Mb) | Misfit to the reference (%) | Shift that aligns them (eV) |
| --- | --- | --- | --- | --- | --- |
| Cl | NaTi3Al3Br4Cl18 (F1) | TiCl4 | -6.8 (0.0628), -4.1 (0.0784), -2.5 (0.0783), +1.7 (0.137) | 41.8 | shapes differ |
| Cl | TiCl4 | TiCl4 | -6.3 (0.0755), +1.0 (0.18) | the reference |  |
| Cl | AlCl3 | TiCl4 | -3.4 (0.176), +0.3 (0.165), +13.0 (0.122) | 51.1 | shapes differ |
| Ti | NaTi3Al3Br4Cl18 (F1) | TiCl4 | -7.8 (0.0451), -0.3 (0.0774), +2.7 (0.0666) | 23.0 | shapes differ |
| Ti | TiCl4 | TiCl4 | -6.7 (0.0123), +1.0 (0.0811), +2.8 (0.0858), +4.2 (0.0776), +8.9 (0.0486) | the reference |  |
| Ti | TiBr4 | TiCl4 | -6.9 (0.0101), +0.0 (0.0776), +1.5 (0.0837), +2.9 (0.0749), +7.4 (0.0569) | 7.4 | -1.07 ± 0.09 |
| Br | NaTi3Al3Br4Cl18 (F1) | TiBr4 | -6.3 (0.0272), +2.7 (0.0303) | 21.9 | shapes differ |
| Br | TiBr4 | TiBr4 | -5.4 (0.0152), +2.2 (0.0312), +8.9 (0.0149) | the reference |  |

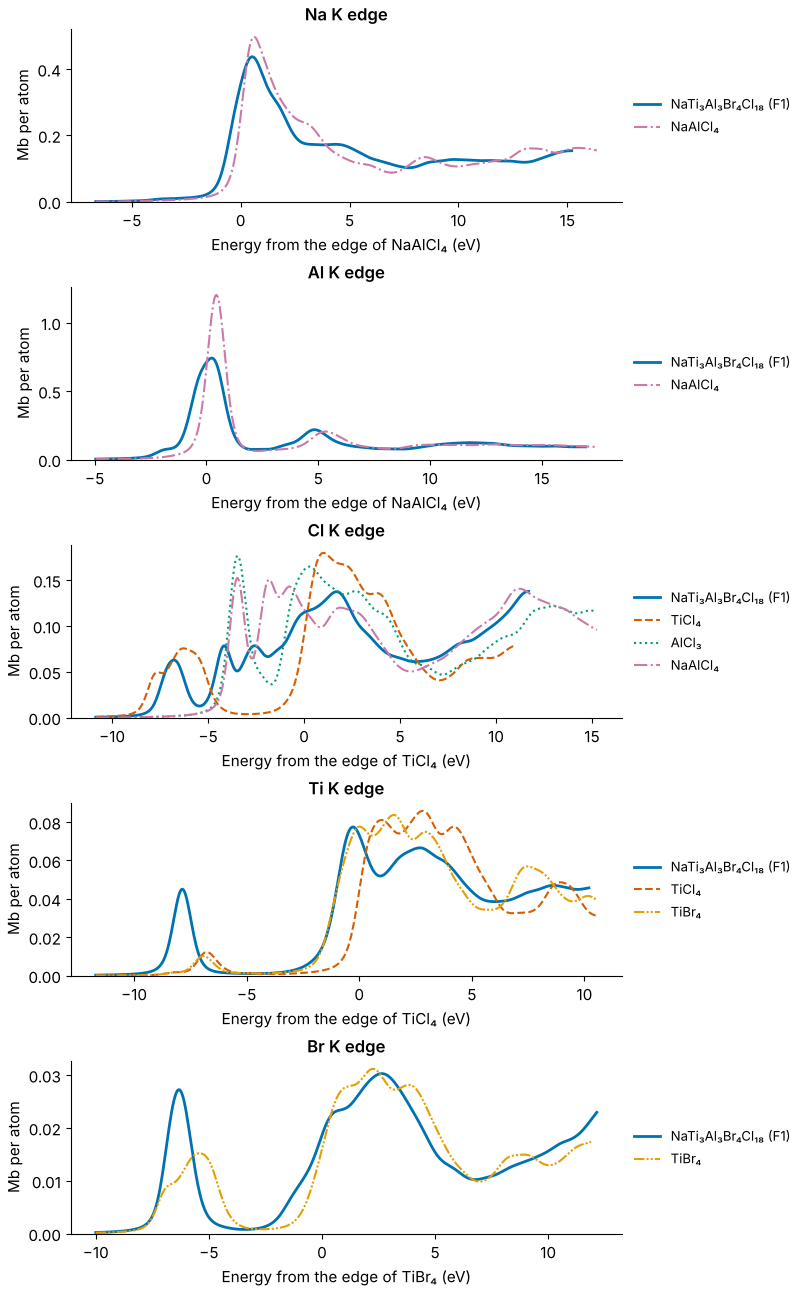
The K edges of a powder of NaTi3Al3Br4Cl18 (F1) and of its competing phases, with a whole core hole, in r²SCAN. Lines are broadened by a Gaussian of 0.7 eV and a Lorentzian of 0.4 eV. The hole's lifetime isn't included, and would blur a heavy element's edge much more.

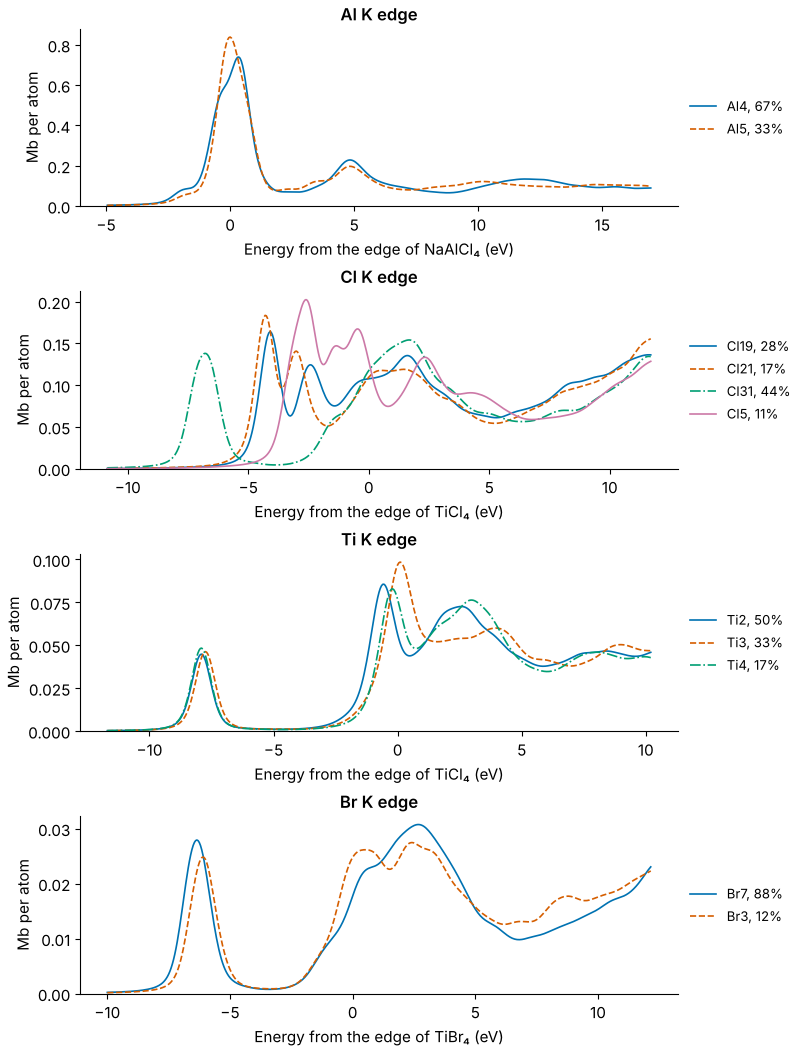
The K edges of single sites of NaTi3Al3Br4Cl18 (F1-1070), each with the share of the element's atoms that it stands for.

### Wall times

Each is the whole time from the start to the converged result. Like runs can differ several times over from one machine to another.

```
VASP, r²SCAN, ground state, a hole in Na1's 1s and its K edge, NaTi3Al3Br4Cl18 (F1-1070), 116 atoms, 450 eV, 2×2×2 k-points, then 2340 bands on 2×2×2: 76.9 min on 60 virtual CPU cores (AMD EPYC)
VASP, r²SCAN, ground state, a hole in Al4's 1s and its K edge, NaTi3Al3Br4Cl18 (F1-1070), 116 atoms, 450 eV, 2×2×2 k-points, then 2340 bands on 2×2×2: 246.9 min on 60 virtual CPU cores (AMD EPYC)
VASP, r²SCAN, ground state, a hole in Al5's 1s and its K edge, NaTi3Al3Br4Cl18 (F1-1070), 116 atoms, 450 eV, 2×2×2 k-points, then 2340 bands on 2×2×2: 253.8 min on 60 virtual CPU cores (AMD EPYC)
VASP, r²SCAN, ground state, a hole in Cl5's 1s and its K edge, NaTi3Al3Br4Cl18 (F1-1070), 116 atoms, 450 eV, 2×2×2 k-points, then 2340 bands on 2×2×2: 115.5 min on 60 virtual CPU cores (AMD EPYC)
VASP, r²SCAN, ground state, a hole in Cl19's 1s and its K edge, NaTi3Al3Br4Cl18 (F1-1070), 116 atoms, 450 eV, 2×2×2 k-points, then 2340 bands on 2×2×2: 185.8 min on 60 virtual CPU cores (AMD EPYC)
VASP, r²SCAN, ground state, a hole in Cl21's 1s and its K edge, NaTi3Al3Br4Cl18 (F1-1070), 116 atoms, 450 eV, 2×2×2 k-points, then 2340 bands on 2×2×2: 92.0 min on 60 virtual CPU cores (AMD EPYC)
VASP, r²SCAN, ground state, a hole in Cl31's 1s and its K edge, NaTi3Al3Br4Cl18 (F1-1070), 116 atoms, 450 eV, 2×2×2 k-points, then 2340 bands on 2×2×2: 72.5 min on 60 virtual CPU cores (AMD EPYC)
VASP, r²SCAN, ground state, a hole in Ti2's 1s and its K edge, NaTi3Al3Br4Cl18 (F1-1070), 116 atoms, 450 eV, 2×2×2 k-points, then 2340 bands on 2×2×2: 92.8 min on 60 virtual CPU cores (AMD EPYC)
VASP, r²SCAN, ground state, a hole in Ti3's 1s and its K edge, NaTi3Al3Br4Cl18 (F1-1070), 116 atoms, 450 eV, 2×2×2 k-points, then 2340 bands on 2×2×2: 225.6 min on 60 virtual CPU cores (AMD EPYC)
VASP, r²SCAN, ground state, a hole in Ti4's 1s and its K edge, NaTi3Al3Br4Cl18 (F1-1070), 116 atoms, 450 eV, 2×2×2 k-points, then 2340 bands on 2×2×2: 269.5 min on 60 virtual CPU cores (AMD EPYC)
VASP, r²SCAN, ground state, a hole in Br3's 1s and its K edge, NaTi3Al3Br4Cl18 (F1-1070), 116 atoms, 450 eV, 2×2×2 k-points, then 2340 bands on 2×2×2: 82.0 min on 60 virtual CPU cores (AMD EPYC)
VASP, r²SCAN, ground state, a hole in Br7's 1s and its K edge, NaTi3Al3Br4Cl18 (F1-1070), 116 atoms, 450 eV, 2×2×2 k-points, then 2340 bands on 2×2×2: 86.8 min on 60 virtual CPU cores (AMD EPYC)
VASP, r²SCAN, ground state, a hole in Cl1's 1s and its K edge, TiCl4, 40 atoms, 450 eV, 2×2×2 k-points, then 704 bands on 3×3×2: 13.8 min on 16 virtual CPU cores (AMD EPYC)
VASP, r²SCAN, ground state, a hole in Cl2's 1s and its K edge, TiCl4, 40 atoms, 450 eV, 2×2×2 k-points, then 704 bands on 3×3×2: 7.5 min on 16 virtual CPU cores (AMD EPYC)
VASP, r²SCAN, ground state, a hole in Ti1's 1s and its K edge, TiCl4, 40 atoms, 450 eV, 2×2×2 k-points, then 704 bands on 3×3×2: 16.9 min on 16 virtual CPU cores (AMD EPYC)
VASP, r²SCAN, ground state, a hole in Cl2's 1s and its K edge, AlCl3, 32 atoms, 450 eV, 2×2×2 k-points, then 496 bands on 4×4×3: 7.8 min on 16 virtual CPU cores (AMD EPYC)
VASP, r²SCAN, ground state, a hole in Ti1's 1s and its K edge, TiBr4, 40 atoms, 450 eV, 2×2×2 k-points, then 816 bands on 3×3×2: 20.1 min on 16 virtual CPU cores (AMD EPYC)
VASP, r²SCAN, ground state, a hole in Br1's 1s and its K edge, TiBr4, 40 atoms, 450 eV, 2×2×2 k-points, then 816 bands on 3×3×2: 21.6 min on 16 virtual CPU cores (AMD EPYC)
VASP, r²SCAN, ground state, a hole in Br2's 1s and its K edge, TiBr4, 40 atoms, 450 eV, 2×2×2 k-points, then 816 bands on 3×3×2: 15.3 min on 16 virtual CPU cores (AMD EPYC)
```

Further known sources of error: the limited number of empty bands.

